# Simulated properties of KTl2Zn12Ag6Au3F36, polymorph F2

The nominal charges in KTl2Zn12Ag6Au3F36 are K +1, Tl +1, Zn +2, Ag +1, Au +1 and F -1. A structure search gave the polymorphs and their orderings their names. “The learned potential” is the interatomic potential of that search. Our DFT code, like VASP, is a plane-wave DFT code. These logs supplement a report on the compound, whose other calculations supply the inputs that aren't derived here.

F2-1, one ordering of polymorph F2, as relaxed in r²SCAN+rVV10 with no U, in fractional coordinates:
Cm; a 25.137, b 8.088, c 7.838, α 90.0, β 107.6, γ 90.0
K 2a 0.500 0.000 0.333
Tl 2a 0.666 0.500 0.000
Tl 2a 0.834 0.000 0.668
Zn 4b 0.917 0.252 0.002
Zn 4b 0.582 0.748 0.674
Zn 4b 0.583 0.247 0.176
Zn 4b 0.750 0.252 0.325
Zn 4b 0.750 0.753 0.825
Zn 4b 0.917 0.251 0.500
Ag 2a 0.000 0.000 0.819
Ag 2a 0.833 0.500 0.652
Ag 2a 0.666 0.000 0.501
Ag 2a 0.500 0.500 0.349
Ag 2a 0.833 0.500 0.180
Ag 2a 0.666 0.000 0.998
Au 2a 0.500 0.000 0.833
Au 2a 0.666 0.500 0.500
Au 2a 0.833 0.000 0.166
F 4b 0.665 0.223 0.779
F 4b 0.500 0.290 0.124
F 4b 0.000 0.247 0.552
F 4b 0.833 0.297 0.883
F 2a 0.901 0.000 0.048
F 2a 0.914 0.500 0.527
F 4b 0.926 0.206 0.765
F 4b 0.590 0.800 0.433
F 4b 0.910 0.698 0.239
F 4b 0.574 0.296 0.920
F 2a 0.578 0.500 0.643
F 2a 0.580 0.000 0.146
F 4b 0.834 0.742 0.443
F 4b 0.668 0.218 0.221
F 2a 0.570 0.000 0.722
F 2a 0.599 0.500 0.255
F 4b 0.758 0.296 0.080
F 4b 0.741 0.795 0.566
F 2a 0.763 0.000 0.274
F 2a 0.733 0.500 0.746
F 2a 0.754 0.500 0.358
F 2a 0.750 0.000 0.856
F 2a 0.936 0.500 0.966
F 2a 0.921 0.000 0.479
K has 12 F at 2.67–3.03 Å; Tl has 12 F at 2.74–3.06 Å; Zn has 6 F at 1.96–2.14 Å; Ag has 7 to 10 F at 2.44–2.89 Å (uncounted ones from 2.93); Au has 2 F at 2.14–2.19 Å.
By those neighbours, no two K share an anion; no two Tl share an anion; the Zn polyhedra share corners with one another and form a three-dimensional network; the Ag polyhedra share edges and faces with one another and form isolated groups and chains; no two Au share an anion. All the bonds between cations and anions together form a three-dimensional network.

F2-128, an ordering of polymorph F2, as relaxed in r²SCAN+rVV10 with no U, in fractional coordinates:
P1; a 7.976, b 7.982, c 13.143, α 72.7, β 72.7, γ 89.5
K 0.833 0.667 0.334
Tl 0.162 0.998 0.669
Tl 0.505 0.337 0.998
Zn 0.670 0.005 0.168
Zn 0.834 0.667 0.833
Zn 0.334 0.167 0.834
Zn 0.834 0.167 0.834
Zn 0.334 0.667 0.833
Zn 0.490 0.333 0.502
Zn 0.999 0.827 0.499
Zn 0.497 0.827 0.499
Zn 0.996 0.329 0.499
Zn 0.177 0.001 0.165
Zn 0.667 0.508 0.168
Zn 0.168 0.506 0.168
Ag 0.996 0.828 0.998
Ag 0.506 0.832 0.998
Ag 0.671 0.506 0.669
Ag 0.160 0.502 0.669
Ag 0.989 0.344 0.001
Ag 0.678 0.991 0.666
Au 0.333 0.667 0.334
Au 0.333 0.167 0.334
Au 0.833 0.167 0.333
F 0.443 0.793 0.665
F 0.211 0.130 0.002
F 0.778 0.574 0.999
F 0.578 0.889 0.333
F 0.913 0.035 0.204
F 0.429 0.548 0.143
F 0.717 0.767 0.150
F 0.817 0.423 0.818
F 0.213 0.231 0.202
F 0.290 0.903 0.864
F 0.093 0.641 0.819
F 0.570 0.123 0.859
F 0.088 0.445 0.334
F 0.888 0.760 0.668
F 0.456 0.204 0.665
F 0.224 0.542 0.001
F 0.575 0.693 0.848
F 0.097 0.212 0.808
F 0.378 0.431 0.803
F 0.453 0.103 0.465
F 0.850 0.911 0.849
F 0.950 0.568 0.517
F 0.753 0.300 0.463
F 0.237 0.787 0.524
F 0.801 0.103 0.001
F 0.542 0.478 0.334
F 0.124 0.857 0.333
F 0.866 0.232 0.666
F 0.230 0.348 0.529
F 0.751 0.849 0.492
F 0.009 0.078 0.500
F 0.143 0.769 0.142
F 0.522 0.565 0.526
F 0.656 0.257 0.167
F 0.437 0.986 0.138
F 0.915 0.484 0.175
K has 12 F at 2.68–2.88 Å; Tl has 12 F at 2.75–3.00 Å; Zn has 6 F at 1.98–2.16 Å; Ag has 7 or 8 F at 2.43–2.92 Å (uncounted ones from 2.94); Au has 2 or 4 F at 2.14–2.65 Å (uncounted ones from 2.70).
By those neighbours, no two K share an anion; no two Tl share an anion; the Zn polyhedra share corners with one another and form a three-dimensional network; the Ag polyhedra share corners and edges with one another and form sheets; no two Au share an anion. All the bonds between cations and anions together form a three-dimensional network.

A calculation below may use another cell or other axes, or relax the structure again.

## Charges and bonding of KTl2Zn12Ag6Au3F36 in polymorph F2

Values are weighted means over 2 orderings of this polymorph, ordering F2-1 (Cm) (52%) and ordering F2-128 (P-1) (45%), which together stand for 98% of its weight at 300 K. Each one's share includes the orderings that it stands for, which have no DFT of their own.

Bader's analysis divides space at the surfaces across which the electron density has no gradient, so that each nucleus has a basin. The basins were found in the density of all electrons, rebuilt from the projector-augmented waves, with the weights of Yu and Trinkle in critic2. The smooth valence density was then added up in them, since a grid can't resolve the cusps at the nuclei.

### Ordering F2-1 (Cm)

The cell has 60 atoms, and these vectors in Å, which fix the axes x, y and z and all fractional coordinates: a₁ = (2.3785, 0.0000, -7.4685); a₂ = (0.0000, -8.0876, 0.0000); a₃ = (-12.5686, 4.0438, -0.0096). The density is that of r²SCAN+rVV10 in VASP at 600 eV, on a 3×2×2 mesh of k-points, and is tabulated on a grid of 144×144×240 points.

```
       N       E                     dE             d eps       ncg     rms          rms(c)
DAV:   1    -0.702377300282E+03   -0.70238E+03   -0.16701E+01  7072   0.336E+01    0.719E+00
DAV:   2    -0.701865839778E+03    0.51146E+00   -0.28840E+00  6584   0.306E+01    0.505E+00
DAV:   3    -0.701867261623E+03   -0.14218E-02   -0.49639E-01  7392   0.962E+00    0.279E+00
DAV:   4    -0.701861769599E+03    0.54920E-02   -0.87577E-02  6936   0.588E+00    0.409E-01
DAV:   5    -0.701860487115E+03    0.12825E-02   -0.15293E-02  7032   0.287E+00    0.125E-01
DAV:   6    -0.701861178507E+03   -0.69139E-03   -0.67379E-03  6968   0.618E-01    0.106E-01
DAV:   7    -0.701861330833E+03   -0.15233E-03   -0.18751E-03  5152   0.543E-01    0.636E-02
DAV:   8    -0.701861351501E+03   -0.20668E-04   -0.48618E-04  4072   0.735E-01    0.306E-02
DAV:   9    -0.701861355278E+03   -0.37770E-05   -0.17625E-04  5136   0.948E-02
   1 F= -.70186136E+03 E0= -.70186136E+03  d E =-.645950E-55
```

This is critic2's table, with the atoms in order of atomic number. Volumes are in bohr³, each of 0.14818 Å³. The last column has the valence electrons in each basin, and the columns cp, ncp and mult, which label the sites, aren't used. Nor are Pop and Lap, the sums of the whole density and its Laplacian, which the cusps spoil.

```
* Integrated atomic properties
# Integrable properties 1 to 4
# Id   cp   ncp   Name  Z   mult     Volume            Pop             Lap          electrons
  1    1    1      F    9   --   7.99126607E+01  9.81783823E+00  1.41394331E+00  7.77400890E+00
  2    2    2      F    9   --   8.48562824E+01  9.80944599E+00  4.41971017E-01  7.77292446E+00
  3    3    3      F    9   --   7.89966794E+01  9.74572925E+00 -2.84984274E+00  7.77307157E+00
  4    4    4      F    9   --   8.34471682E+01  9.80071999E+00  4.04994317E+00  7.77408358E+00
  5    5    5      F    9   --   7.97614541E+01  9.71865816E+00  2.09219470E+00  7.72652479E+00
  6    6    6      F    9   --   7.90383149E+01  9.75386028E+00  1.17931186E+01  7.77072512E+00
  7    7    7      F    9   --   7.94459515E+01  9.79563296E+00 -3.55644376E+00  7.76989381E+00
  8    8    8      F    9   --   8.05940753E+01  9.76024582E+00 -2.05183689E+00  7.77008280E+00
  9    9    9      F    9   --   8.08219788E+01  9.74213250E+00 -3.83743292E+00  7.76926037E+00
  10   10   10     F    9   --   7.93956588E+01  9.74526458E+00  3.53996326E+00  7.77049116E+00
  11   11   11     F    9   --   7.75859128E+01  9.74894684E+00  1.74363532E+00  7.77534025E+00
  12   12   12     F    9   --   8.03200193E+01  9.77311697E+00 -9.56449285E-01  7.77434392E+00
  13   13   13     F    9   --   7.73977520E+01  9.77614140E+00  3.02165164E+00  7.77388214E+00
  14   14   1      F    9   --   7.98856908E+01  9.76332164E+00  3.86467110E-01  7.77387660E+00
  15   15   14     F    9   --   8.05086620E+01  9.75698787E+00 -2.62125675E+00  7.77357234E+00
  16   16   3      F    9   --   7.90383624E+01  9.74769277E+00  1.32534471E+00  7.77341260E+00
  17   17   15     F    9   --   7.89507831E+01  9.76784632E+00 -5.12578978E+00  7.72756085E+00
  18   18   16     F    9   --   7.91246409E+01  9.69818179E+00  1.18716184E+00  7.71995824E+00
  19   19   8      F    9   --   8.06663012E+01  9.75350863E+00  2.15158651E-01  7.77060819E+00
  20   20   17     F    9   --   7.91632430E+01  9.76628432E+00 -1.15655933E+01  7.76998394E+00
  21   21   10     F    9   --   7.94219029E+01  9.75693806E+00 -5.70251942E+00  7.77063882E+00
  22   22   18     F    9   --   7.91842914E+01  9.75309436E+00  3.24483007E+00  7.77035390E+00
  23   23   19     F    9   --   7.80984158E+01  9.71094939E+00  6.10189034E+00  7.72554069E+00
  24   24   20     F    9   --   7.86676252E+01  9.69507979E+00 -2.16744770E-01  7.71989901E+00
  25   25   2      F    9   --   8.48884109E+01  9.80788914E+00  1.20849593E+00  7.77312423E+00
  26   26   13     F    9   --   7.73525496E+01  9.77206739E+00 -3.45524684E-01  7.77349232E+00
  27   27   4      F    9   --   8.34016340E+01  9.80064928E+00  3.04417166E+00  7.77376598E+00
  28   28   14     F    9   --   8.05387260E+01  9.77102950E+00  1.50076772E+00  7.77365368E+00
  29   29   21     F    9   --   7.77227577E+01  9.74785159E+00  2.41873724E+00  7.77539367E+00
  30   30   22     F    9   --   7.86299892E+01  9.80240951E+00  1.74352803E+00  7.77464837E+00
  31   31   17     F    9   --   7.91370947E+01  9.74258596E+00  3.09825651E+00  7.76982963E+00
  32   32   7      F    9   --   7.94593772E+01  9.75280031E+00  1.01332883E+00  7.76995424E+00
  33   33   18     F    9   --   7.91962158E+01  9.75390661E+00 -5.30701553E+00  7.77043032E+00
  34   34   9      F    9   --   8.08967902E+01  9.74005982E+00 -5.13515640E+00  7.76982200E+00
  35   35   23     F    9   --   8.11007655E+01  9.74991698E+00 -4.13004885E+00  7.72944338E+00
  36   36   24     F    9   --   7.80879162E+01  9.77655589E+00  1.03014246E+01  7.77381782E+00
  37   37   25     K    19  --   1.10169888E+02  2.03847162E+01 -1.43197306E+00  8.11329418E+00
  38   38   26     Zn   30  --   5.77080591E+01  2.88120247E+01 -3.16707524E+00  1.04947897E+01
  39   39   27     Zn   30  --   5.63847975E+01  2.77620216E+01  1.69226387E+00  1.04940259E+01
  40   40   28     Zn   30  --   5.73415940E+01  2.74547673E+01 -3.19771533E+00  1.04933189E+01
  41   41   28     Zn   30  --   5.72749102E+01  2.74554796E+01 -2.63232161E-01  1.04927207E+01
  42   42   27     Zn   30  --   5.64374127E+01  2.81575562E+01  8.29393473E-01  1.04944832E+01
  43   43   29     Zn   30  --   5.65756182E+01  2.83035850E+01  3.46836232E+00  1.04939767E+01
  44   44   30     Zn   30  --   5.74369086E+01  2.81007988E+01 -1.57830499E+00  1.04943559E+01
  45   45   30     Zn   30  --   5.73574635E+01  2.80970452E+01 -8.70101987E-01  1.04935300E+01
  46   46   29     Zn   30  --   5.66314337E+01  2.83462854E+01 -1.05210042E+00  1.04945869E+01
  47   47   26     Zn   30  --   5.77825977E+01  2.88311977E+01 -4.72877034E+00  1.04950566E+01
  48   48   31     Zn   30  --   5.62317009E+01  3.09416548E+01 -4.71102107E+00  1.04921125E+01
  49   49   31     Zn   30  --   5.60727857E+01  3.09722563E+01 -2.51790381E-01  1.04908129E+01
  50   50   32     Ag   47  --   1.21710634E+02  5.72168773E+01 -1.56106173E+00  1.82048333E+01
  51   51   33     Ag   47  --   1.20932834E+02  5.84357324E+01 -2.76596609E+00  1.82083234E+01
  52   52   34     Ag   47  --   1.21688832E+02  4.84681123E+01 -3.99479621E+00  1.82035915E+01
  53   53   35     Ag   47  --   1.20144976E+02  5.60054601E+01 -2.32599348E+00  1.82077413E+01
  54   54   36     Ag   47  --   1.20314457E+02  6.24303219E+01 -1.61334050E+01  1.82042196E+01
  55   55   37     Ag   47  --   1.20758715E+02  4.56893300E+01  2.76448926E+00  1.82037669E+01
  56   56   38     Au   79  --   1.41468725E+02  9.03858996E+01  1.02251988E+01  1.83294414E+01
  57   57   39     Au   79  --   1.44288413E+02  8.54831188E+01  7.63290245E+00  1.83462867E+01
  58   58   40     Au   79  --   1.43377031E+02  1.11169417E+02 -1.53584211E-01  1.83383221E+01
  59   59   41     Tl   81  --   1.50905263E+02  8.33217020E+01 -2.19843189E+00  1.40993963E+01
  60   60   42     Tl   81  --   1.50725294E+02  8.26626973E+01  1.22883843E+01  1.40996024E+01
------------------------------------------------------------------------------------------------
  Sum                            5.12441640E+03  1.49626340E+03 -9.44595513E-11  6.06000003E+02
```

critic2 took 19.7 s, reading the grids included, with 16 threads (AMD EPYC).

The basins hold 606.000 of the cell's 606 valence electrons, and fill 759.36 of its 759.36 Å³. An atom's charge is the valence count that the calculation gives it, less the electrons N in its basin. Its radius is that of a sphere of the basin's volume.

| Site | Atoms | Fractional position | Valence | N | Charge (e) | Volume (Å³) | Radius (Å) |
| --- | --- | --- | --- | --- | --- | --- | --- |
| K | 1 | 0.667 0.500 0.000 | 9 | 8.113 | +0.887 | 16.33 | 1.57 |
| Tl1 | 1 | 0.000 0.834 0.668 | 15 | 14.099 | +0.901 | 22.36 | 1.75 |
| Tl2 | 1 | 0.332 0.166 0.332 | 15 | 14.100 | +0.900 | 22.34 | 1.75 |
| Zn1 | 2 | 0.998 0.831 0.166 | 12 | 10.495 | +1.505 | 8.56 | 1.27 |
| Zn2 | 2 | 0.326 0.669 0.835 | 12 | 10.494 | +1.506 | 8.36 | 1.26 |
| Zn3 | 2 | 0.824 0.170 0.834 | 12 | 10.493 | +1.507 | 8.49 | 1.27 |
| Zn4 | 2 | 0.675 0.998 0.499 | 12 | 10.494 | +1.506 | 8.39 | 1.26 |
| Zn5 | 2 | 0.175 0.498 0.500 | 12 | 10.494 | +1.506 | 8.51 | 1.27 |
| Zn6 | 2 | 0.500 0.832 0.166 | 12 | 10.491 | +1.509 | 8.32 | 1.26 |
| Ag1 | 1 | 0.181 0.000 0.001 | 19 | 18.205 | +0.795 | 18.04 | 1.63 |
| Ag2 | 1 | 0.348 0.667 0.334 | 19 | 18.208 | +0.792 | 17.92 | 1.62 |
| Ag3 | 1 | 0.499 0.334 0.667 | 19 | 18.204 | +0.796 | 18.03 | 1.63 |
| Ag4 | 1 | 0.651 0.000 0.000 | 19 | 18.208 | +0.792 | 17.80 | 1.62 |
| Ag5 | 1 | 0.820 0.667 0.333 | 19 | 18.204 | +0.796 | 17.83 | 1.62 |
| Ag6 | 1 | 0.002 0.334 0.668 | 19 | 18.204 | +0.796 | 17.89 | 1.62 |
| Au1 | 1 | 0.167 0.500 0.999 | 19 | 18.329 | +0.671 | 20.96 | 1.71 |
| Au2 | 1 | 0.500 0.834 0.667 | 19 | 18.346 | +0.654 | 21.38 | 1.72 |
| Au3 | 1 | 0.834 0.167 0.333 | 19 | 18.338 | +0.662 | 21.25 | 1.72 |
| F1 | 2 | 0.221 0.112 0.670 | 7 | 7.774 | -0.774 | 11.84 | 1.41 |
| F2 | 2 | 0.876 0.209 0.000 | 7 | 7.773 | -0.773 | 12.58 | 1.44 |
| F3 | 2 | 0.448 0.753 0.001 | 7 | 7.773 | -0.773 | 11.71 | 1.41 |
| F4 | 2 | 0.117 0.870 0.333 | 7 | 7.774 | -0.774 | 12.36 | 1.43 |
| F5 | 1 | 0.952 0.099 0.199 | 7 | 7.726 | -0.726 | 11.82 | 1.41 |
| F6 | 1 | 0.473 0.586 0.173 | 7 | 7.771 | -0.771 | 11.71 | 1.41 |
| F7 | 2 | 0.235 0.868 0.149 | 7 | 7.770 | -0.770 | 11.77 | 1.41 |
| F8 | 2 | 0.567 0.610 0.819 | 7 | 7.770 | -0.770 | 11.95 | 1.42 |
| F9 | 2 | 0.761 0.392 0.180 | 7 | 7.770 | -0.770 | 11.98 | 1.42 |
| F10 | 2 | 0.080 0.130 0.851 | 7 | 7.771 | -0.771 | 11.77 | 1.41 |
| F11 | 1 | 0.357 0.922 0.843 | 7 | 7.775 | -0.775 | 11.50 | 1.40 |
| F12 | 1 | 0.854 0.420 0.841 | 7 | 7.774 | -0.774 | 11.90 | 1.42 |
| F13 | 2 | 0.557 0.425 0.333 | 7 | 7.774 | -0.774 | 11.47 | 1.40 |
| F14 | 2 | 0.779 0.114 0.664 | 7 | 7.774 | -0.774 | 11.93 | 1.42 |
| F15 | 1 | 0.278 0.430 0.859 | 7 | 7.728 | -0.728 | 11.70 | 1.41 |
| F16 | 1 | 0.745 0.901 0.801 | 7 | 7.720 | -0.720 | 11.73 | 1.41 |
| F17 | 2 | 0.920 0.946 0.484 | 7 | 7.770 | -0.770 | 11.73 | 1.41 |
| F18 | 2 | 0.434 0.463 0.517 | 7 | 7.770 | -0.770 | 11.73 | 1.41 |
| F19 | 1 | 0.726 0.237 0.473 | 7 | 7.726 | -0.726 | 11.57 | 1.40 |
| F20 | 1 | 0.254 0.767 0.533 | 7 | 7.720 | -0.720 | 11.66 | 1.41 |
| F21 | 1 | 0.642 0.746 0.493 | 7 | 7.775 | -0.775 | 11.52 | 1.40 |
| F22 | 1 | 0.144 0.250 0.501 | 7 | 7.775 | -0.775 | 11.65 | 1.41 |
| F23 | 1 | 0.034 0.564 0.129 | 7 | 7.729 | -0.729 | 12.02 | 1.42 |
| F24 | 1 | 0.521 0.079 0.159 | 7 | 7.774 | -0.774 | 11.57 | 1.40 |

For an error bar the charges were found again in r²SCAN with lighter settings: 500 eV, a 2×2×1 mesh, a grid of 108×120×192 points and no rVV10.

```
* Integrated atomic properties
# Integrable properties 1 to 4
# Id   cp   ncp   Name  Z   mult     Volume            Pop             Lap          electrons
  1    1    1      F    9   --   7.97950270E+01  9.74463593E+00  3.13994634E+00  7.77390883E+00
  2    2    2      F    9   --   8.47829308E+01  9.77706842E+00  9.06002179E+00  7.77361587E+00
  3    3    3      F    9   --   7.89081900E+01  9.73626022E+00 -4.00526672E-01  7.77262476E+00
  4    4    4      F    9   --   8.32790390E+01  9.72507466E+00  1.01484044E+01  7.77385809E+00
  5    5    5      F    9   --   7.98368091E+01  9.77536087E+00 -7.56248610E+00  7.72846500E+00
  6    6    6      F    9   --   7.90138273E+01  9.81837333E+00 -1.99742925E+01  7.77146471E+00
  7    7    7      F    9   --   7.92683400E+01  9.72114864E+00  8.88303860E+00  7.76940406E+00
  8    8    8      F    9   --   8.03613302E+01  9.83272630E+00 -2.13507809E+00  7.76935633E+00
  9    9    9      F    9   --   8.06065993E+01  9.75642754E+00 -2.08026872E+01  7.76859703E+00
  10   10   10     F    9   --   7.91633904E+01  9.69896200E+00  4.86422859E+00  7.76964572E+00
  11   11   11     F    9   --   7.74725578E+01  9.72026847E+00 -1.16786062E+00  7.77482210E+00
  12   12   12     F    9   --   8.02333421E+01  9.72538510E+00 -2.13993057E+00  7.77443475E+00
  13   13   13     F    9   --   7.72844939E+01  9.85143317E+00 -6.49567995E+00  7.77342806E+00
  14   14   1      F    9   --   7.97673473E+01  9.83248545E+00  3.31950636E+00  7.77386118E+00
  15   15   14     F    9   --   8.03916389E+01  9.74423599E+00  8.88478215E-01  7.77359747E+00
  16   16   3      F    9   --   7.89117476E+01  9.73885591E+00 -2.09570316E+00  7.77279352E+00
  17   17   15     F    9   --   7.91550517E+01  9.75228541E+00  1.99824973E+00  7.73060515E+00
  18   18   16     F    9   --   7.91017281E+01  9.69159115E+00  1.24183911E+00  7.72076384E+00
  19   19   8      F    9   --   8.04371499E+01  9.83333132E+00  2.71412214E+00  7.76987384E+00
  20   20   17     F    9   --   7.89049922E+01  9.70255985E+00  1.66547661E+01  7.76883436E+00
  21   21   10     F    9   --   7.91628113E+01  9.69723986E+00  8.69758674E+00  7.76951132E+00
  22   22   18     F    9   --   7.89834585E+01  9.74178710E+00  7.17500211E+00  7.76970511E+00
  23   23   19     F    9   --   7.82356156E+01  9.66028137E+00  5.60561713E+00  7.72811725E+00
  24   24   20     F    9   --   7.86631837E+01  9.69085085E+00  3.95228948E+00  7.72095919E+00
  25   25   2      F    9   --   8.47641693E+01  9.77582350E+00  3.89533833E+00  7.77351635E+00
  26   26   13     F    9   --   7.72564713E+01  9.85098049E+00  1.49435395E+00  7.77313221E+00
  27   27   4      F    9   --   8.32835275E+01  9.72553547E+00  2.33745064E+00  7.77400294E+00
  28   28   14     F    9   --   8.04021241E+01  9.77113132E+00 -4.36479499E-01  7.77350330E+00
  29   29   21     F    9   --   7.76168872E+01  9.70759336E+00 -9.76984277E+00  7.77498400E+00
  30   30   22     F    9   --   7.85089039E+01  9.75360528E+00 -1.49226205E+00  7.77412334E+00
  31   31   17     F    9   --   7.89123979E+01  9.70619390E+00  1.11644719E+01  7.76899976E+00
  32   32   7      F    9   --   7.92491234E+01  9.70427979E+00  1.05538139E+01  7.76919930E+00
  33   33   18     F    9   --   7.89654125E+01  9.74983148E+00  1.68818622E+01  7.76954965E+00
  34   34   9      F    9   --   8.06999007E+01  9.72884820E+00  7.96417278E+00  7.76928802E+00
  35   35   23     F    9   --   8.12764027E+01  9.71800023E+00  1.14761068E+01  7.73241781E+00
  36   36   24     F    9   --   7.79857846E+01  9.71012664E+00 -2.13014626E+01  7.77367428E+00
  37   37   25     K    19  --   1.10445092E+02  2.34431275E+01  6.68316806E+00  8.11512677E+00
  38   38   26     Zn   30  --   5.78475065E+01  3.05224137E+01 -3.84781983E+00  1.04935764E+01
  39   39   27     Zn   30  --   5.65302603E+01  2.80386455E+01 -3.54453951E+00  1.04928608E+01
  40   40   28     Zn   30  --   5.74409931E+01  2.84025463E+01 -6.76110086E+00  1.04914033E+01
  41   41   28     Zn   30  --   5.73946646E+01  2.84039759E+01 -2.44068883E+00  1.04911235E+01
  42   42   27     Zn   30  --   5.65694952E+01  2.80827908E+01 -6.79074449E-01  1.04932036E+01
  43   43   29     Zn   30  --   5.67102974E+01  3.09554138E+01 -1.45192817E+01  1.04925785E+01
  44   44   30     Zn   30  --   5.75241558E+01  2.96522200E+01  4.38686232E-01  1.04923089E+01
  45   45   30     Zn   30  --   5.74629070E+01  2.96479403E+01 -2.30297147E+00  1.04918331E+01
  46   46   29     Zn   30  --   5.67493216E+01  3.09619956E+01 -4.61416112E+00  1.04929628E+01
  47   47   26     Zn   30  --   5.79042166E+01  3.05256552E+01 -1.19198004E+00  1.04938112E+01
  48   48   31     Zn   30  --   5.63708968E+01  3.48592661E+01  1.33556164E+01  1.04906932E+01
  49   49   31     Zn   30  --   5.62297939E+01  3.48670459E+01  5.35087100E+00  1.04895554E+01
  50   50   32     Ag   47  --   1.22044481E+02  4.45723682E+01 -1.44859223E+01  1.82067404E+01
  51   51   33     Ag   47  --   1.20834648E+02  4.48494063E+01 -3.56607514E+00  1.82072560E+01
  52   52   34     Ag   47  --   1.21968601E+02  5.25391298E+01 -5.84589772E+00  1.82051649E+01
  53   53   35     Ag   47  --   1.20110617E+02  4.50526223E+01  9.52297924E-03  1.82072957E+01
  54   54   36     Ag   47  --   1.20700587E+02  4.48769093E+01 -3.29676632E+01  1.82068503E+01
  55   55   37     Ag   47  --   1.20764016E+02  4.68671910E+01 -4.80235082E+00  1.82040062E+01
  56   56   38     Au   79  --   1.41576100E+02  1.09141759E+02 -1.69188447E+01  1.83291214E+01
  57   57   39     Au   79  --   1.44473384E+02  9.90732815E+01 -1.31236516E+01  1.83474655E+01
  58   58   40     Au   79  --   1.43417726E+02  1.50902361E+02  7.88435156E+01  1.83378218E+01
  59   59   41     Tl   81  --   1.51479306E+02  9.28569838E+01 -9.95395654E+00  1.41044654E+01
  60   60   42     Tl   81  --   1.51225623E+02  9.19706056E+01 -2.14517762E+01  1.41041427E+01
------------------------------------------------------------------------------------------------
  Sum                            5.12441640E+03  1.56193623E+03 -4.88107332E-11  6.06000006E+02
```

critic2 took 10.5 s, reading the grids included, with 16 threads (AMD EPYC).

Then they were found with those settings in the hybrid HSE06.

```
       N       E                     dE             d eps       ncg     rms          rms(c)
DAV:   1    -0.255143217136E+03   -0.25514E+03   -0.46058E+00  4504   0.543E+01    0.850E+00
DAV:   2    -0.255348347930E+03   -0.20513E+00   -0.19553E+00  4368   0.644E+00    0.761E+00
DAV:   3    -0.255350212917E+03   -0.18650E-02   -0.11596E-01  4504   0.292E+00    0.564E+00
DAV:   4    -0.255346778043E+03    0.34349E-02   -0.19003E-02  3592   0.163E+00    0.407E+00
DAV:   5    -0.255345596384E+03    0.11817E-02   -0.33216E-03  1640   0.666E-01    0.293E+00
DAV:   6    -0.255345234043E+03    0.36234E-03   -0.21052E-03  1568   0.298E-01    0.225E+00
DAV:   7    -0.255345162544E+03    0.71499E-04   -0.15143E-03  1512   0.225E-01    0.162E+00
DAV:   8    -0.255345136402E+03    0.26142E-04   -0.90225E-04  1472   0.258E-01    0.132E+00
DAV:   9    -0.255345174011E+03   -0.37609E-04   -0.85890E-04  1472   0.172E-01    0.961E-01
DAV:  10    -0.255345204658E+03   -0.30647E-04   -0.54056E-04  1416   0.218E-01    0.779E-01
DAV:  11    -0.255345236580E+03   -0.31922E-04   -0.40409E-04  1400   0.141E-01    0.627E-01
DAV:  12    -0.255345267134E+03   -0.30554E-04   -0.30936E-04  1400   0.148E-01    0.449E-01
DAV:  13    -0.255345289616E+03   -0.22481E-04   -0.22878E-04  1400   0.127E-01    0.375E-01
DAV:  14    -0.255345309728E+03   -0.20113E-04   -0.18352E-04  1376   0.112E-01
   1 F= -.25534531E+03 E0= -.25534531E+03  d E =-.670522E-44
```

```
* Integrated atomic properties
# Integrable properties 1 to 4
# Id   cp   ncp   Name  Z   mult     Volume            Pop             Lap          electrons
  1    1    1      F    9   --   8.03211396E+01  9.75861889E+00  3.89570132E+00  7.78766329E+00
  2    2    2      F    9   --   8.52818396E+01  9.78910992E+00  9.30858592E+00  7.78541367E+00
  3    3    3      F    9   --   7.93286672E+01  9.74779051E+00 -5.93989326E-01  7.78383115E+00
  4    4    4      F    9   --   8.38542907E+01  9.73914986E+00  1.05029134E+01  7.78777446E+00
  5    5    5      F    9   --   8.04609042E+01  9.79272100E+00 -9.27897200E+00  7.74562895E+00
  6    6    6      F    9   --   7.94861904E+01  9.83140112E+00 -2.01525115E+01  7.78425092E+00
  7    7    7      F    9   --   7.97853147E+01  9.73483353E+00  8.64218434E+00  7.78282758E+00
  8    8    8      F    9   --   8.07703171E+01  9.84398162E+00  1.94430278E+00  7.78035968E+00
  9    9    9      F    9   --   8.10298579E+01  9.76766965E+00 -8.01172654E+00  7.77958449E+00
  10   10   10     F    9   --   7.96779001E+01  9.71271180E+00  4.20966324E+00  7.78309604E+00
  11   11   11     F    9   --   7.79899329E+01  9.73396316E+00 -8.62132853E-01  7.78824043E+00
  12   12   12     F    9   --   8.07083055E+01  9.73781335E+00 -2.29974866E+00  7.78656696E+00
  13   13   13     F    9   --   7.77851090E+01  9.86518898E+00 -6.47843016E+00  7.78700141E+00
  14   14   1      F    9   --   8.02956811E+01  9.84633506E+00  3.17143047E+00  7.78754894E+00
  15   15   14     F    9   --   8.09158107E+01  9.75790608E+00  1.71550051E+00  7.78706237E+00
  16   16   3      F    9   --   7.93183232E+01  9.75032489E+00 -1.58468928E+00  7.78394046E+00
  17   17   15     F    9   --   7.96743245E+01  9.76841362E+00  4.88036362E+00  7.74639894E+00
  18   18   16     F    9   --   7.97183450E+01  9.70924638E+00  8.18120221E-01  7.73814160E+00
  19   19   8      F    9   --   8.08639357E+01  9.84464695E+00  2.23900990E+00  7.78094792E+00
  20   20   17     F    9   --   7.93876458E+01  9.71589435E+00  2.27866239E+01  7.78196024E+00
  21   21   10     F    9   --   7.96545825E+01  9.71077531E+00  1.21779726E+01  7.78275144E+00
  22   22   18     F    9   --   7.94905635E+01  9.75527025E+00  6.98937188E+00  7.78300728E+00
  23   23   19     F    9   --   7.88107827E+01  9.67749327E+00  9.20102434E+00  7.74508358E+00
  24   24   20     F    9   --   7.92644670E+01  9.70846571E+00  3.99936188E+00  7.73834819E+00
  25   25   2      F    9   --   8.52729354E+01  9.78807587E+00  3.54188079E+00  7.78552266E+00
  26   26   13     F    9   --   7.77447723E+01  9.86454602E+00  3.41889935E-01  7.78654427E+00
  27   27   4      F    9   --   8.38682622E+01  9.73956980E+00  9.78444486E-01  7.78788175E+00
  28   28   14     F    9   --   8.09495840E+01  9.78503915E+00  2.99918261E-01  7.78721675E+00
  29   29   21     F    9   --   7.81334015E+01  9.72127805E+00 -1.02904861E+01  7.78846629E+00
  30   30   22     F    9   --   7.90470573E+01  9.76785609E+00 -8.83710294E-01  7.78820079E+00
  31   31   17     F    9   --   7.94152844E+01  9.71967775E+00  1.01918691E+01  7.78228242E+00
  32   32   7      F    9   --   7.97376840E+01  9.71768257E+00  7.13549731E+00  7.78234517E+00
  33   33   18     F    9   --   7.94514815E+01  9.76315459E+00  1.50559293E+01  7.78268331E+00
  34   34   9      F    9   --   8.11147712E+01  9.74007283E+00  1.55169870E+01  7.78025988E+00
  35   35   23     F    9   --   8.18134863E+01  9.73354994E+00  1.07157461E+01  7.74766584E+00
  36   36   24     F    9   --   7.85172670E+01  9.72443483E+00 -2.17913159E+01  7.78771057E+00
  37   37   25     K    19  --   1.10550373E+02  2.34380073E+01  4.76203081E+00  8.10963735E+00
  38   38   26     Zn   30  --   5.70820819E+01  3.05034691E+01 -3.65940014E+00  1.04749260E+01
  39   39   27     Zn   30  --   5.58446450E+01  2.80207886E+01 -4.28012809E+00  1.04752040E+01
  40   40   28     Zn   30  --   5.67156514E+01  2.83843060E+01 -6.58370449E+00  1.04733890E+01
  41   41   28     Zn   30  --   5.66741777E+01  2.83856686E+01 -2.13508081E+00  1.04730461E+01
  42   42   27     Zn   30  --   5.58881374E+01  2.80649445E+01 -7.12495506E-01  1.04755543E+01
  43   43   29     Zn   30  --   5.60245455E+01  3.09375276E+01 -1.48401791E+01  1.04750486E+01
  44   44   30     Zn   30  --   5.67940000E+01  2.96336246E+01  5.75227193E-01  1.04740386E+01
  45   45   30     Zn   30  --   5.67392937E+01  2.96292608E+01 -2.21935845E+00  1.04734831E+01
  46   46   29     Zn   30  --   5.60493491E+01  3.09439857E+01 -4.57901191E+00  1.04753056E+01
  47   47   26     Zn   30  --   5.71630217E+01  3.05069605E+01 -2.35223066E-01  1.04754114E+01
  48   48   31     Zn   30  --   5.57001515E+01  3.48417800E+01  1.33146938E+01  1.04735275E+01
  49   49   31     Zn   30  --   5.55733630E+01  3.48496587E+01  5.03276592E+00  1.04724861E+01
  50   50   32     Ag   47  --   1.21145360E+02  4.45522427E+01 -1.18824832E+01  1.81869463E+01
  51   51   33     Ag   47  --   1.19957677E+02  4.48293605E+01 -4.39787238E+00  1.81876182E+01
  52   52   34     Ag   47  --   1.21062886E+02  5.25187688E+01 -7.32192831E+00  1.81852062E+01
  53   53   35     Ag   47  --   1.19240086E+02  4.50326107E+01 -4.92214858E-01  1.81875283E+01
  54   54   36     Ag   47  --   1.19814517E+02  4.48567515E+01 -2.66119496E+01  1.81870872E+01
  55   55   37     Ag   47  --   1.19903585E+02  4.68471448E+01 -6.45268097E+00  1.81843810E+01
  56   56   38     Au   79  --   1.40385232E+02  1.09108207E+02 -1.58114331E+01  1.82965411E+01
  57   57   39     Au   79  --   1.43321290E+02  9.90408648E+01 -1.46622638E+01  1.83163795E+01
  58   58   40     Au   79  --   1.42243211E+02  1.50868922E+02  4.03320025E+01  1.83058405E+01
  59   59   41     Tl   81  --   1.50923439E+02  9.28305525E+01 -9.88193128E+00  1.40786814E+01
  60   60   42     Tl   81  --   1.50680105E+02  9.19443311E+01 -1.52899611E+01  1.40785296E+01
------------------------------------------------------------------------------------------------
  Sum                            5.12441640E+03  1.56193440E+03  1.84014581E-10  6.06000006E+02
```

The error bar is the root of the sum of the squares of the two changes in each element's mean. It covers the settings and the choice between these two functionals, and not the choice of how to divide space.

| Element | First run (e) | Lighter settings (e) | HSE06 (e) | ± |
| --- | --- | --- | --- | --- |
| K | +0.887 | +0.885 | +0.890 | 0.006 |
| Tl | +0.901 | +0.896 | +0.921 | 0.026 |
| Zn | +1.506 | +1.508 | +1.526 | 0.018 |
| Ag | +0.795 | +0.794 | +0.814 | 0.020 |
| Au | +0.662 | +0.662 | +0.694 | 0.032 |
| F | -0.764 | -0.764 | -0.778 | 0.013 |

Hirshfeld's rule divides space otherwise. It shares the density at each point among the atoms in proportion to their free, neutral densities, and usually gives smaller charges. Here it was applied to the smooth valence density of the first run.

```
* Integrated atomic properties
# Integrable properties 1 to 4
# Id   cp   ncp   Name  Z   mult     Volume            Pop             Lap          electrons
  1    1    1      F    9   --   5.60770934E+01  9.29101979E+00 -2.06904577E+00  7.24541236E+00
  2    2    2      F    9   --   5.87151582E+01  9.28794534E+00 -2.04333408E+00  7.24991464E+00
  3    3    3      F    9   --   5.61158690E+01  9.22200479E+00 -2.05675329E+00  7.24767126E+00
  4    4    4      F    9   --   5.78549183E+01  9.27825370E+00 -2.04368753E+00  7.25000284E+00
  5    5    5      F    9   --   5.58880024E+01  9.19757835E+00 -2.08733605E+00  7.20346654E+00
  6    6    6      F    9   --   5.57301239E+01  9.22759264E+00 -2.06828735E+00  7.24286046E+00
  7    7    7      F    9   --   5.55346460E+01  9.26272235E+00 -2.08699690E+00  7.23501213E+00
  8    8    8      F    9   --   5.66449442E+01  9.23465652E+00 -2.05654221E+00  7.24280245E+00
  9    9    9      F    9   --   5.67476586E+01  9.21638149E+00 -2.05259214E+00  7.24182282E+00
  10   10   10     F    9   --   5.55658142E+01  9.21340132E+00 -2.08739719E+00  7.23664353E+00
  11   11   11     F    9   --   5.47445523E+01  9.21725698E+00 -2.08497221E+00  7.24188786E+00
  12   12   12     F    9   --   5.65698078E+01  9.25015634E+00 -2.05121595E+00  7.24968363E+00
  13   13   13     F    9   --   5.48103504E+01  9.24550449E+00 -2.08926670E+00  7.24128862E+00
  14   14   1      F    9   --   5.60771237E+01  9.23663451E+00 -2.06752713E+00  7.24541273E+00
  15   15   14     F    9   --   5.63438600E+01  9.22979226E+00 -2.06589734E+00  7.24463319E+00
  16   16   3      F    9   --   5.61158828E+01  9.22362696E+00 -2.05638792E+00  7.24767166E+00
  17   17   15     F    9   --   5.55478248E+01  9.24534767E+00 -2.10067493E+00  7.20325966E+00
  18   18   16     F    9   --   5.57170685E+01  9.18121227E+00 -2.08833434E+00  7.20103245E+00
  19   19   8      F    9   --   5.66449457E+01  9.22739542E+00 -2.05607000E+00  7.24280268E+00
  20   20   17     F    9   --   5.55511419E+01  9.23616905E+00 -2.07824421E+00  7.23787889E+00
  21   21   10     F    9   --   5.55658712E+01  9.22492739E+00 -2.08823377E+00  7.23664475E+00
  22   22   18     F    9   --   5.55320689E+01  9.22226767E+00 -2.07860904E+00  7.23754974E+00
  23   23   19     F    9   --   5.52391329E+01  9.19421253E+00 -2.07263541E+00  7.20692490E+00
  24   24   20     F    9   --   5.56673747E+01  9.18154369E+00 -2.07422104E+00  7.20441562E+00
  25   25   2      F    9   --   5.87151391E+01  9.28618849E+00 -2.04303930E+00  7.24991417E+00
  26   26   13     F    9   --   5.48104400E+01  9.24182379E+00 -2.08898046E+00  7.24129085E+00
  27   27   4      F    9   --   5.78548392E+01  9.27849921E+00 -2.04361940E+00  7.25000139E+00
  28   28   14     F    9   --   5.63438735E+01  9.24375329E+00 -2.06643350E+00  7.24463295E+00
  29   29   21     F    9   --   5.49721714E+01  9.21989356E+00 -2.06838956E+00  7.24569615E+00
  30   30   22     F    9   --   5.56289583E+01  9.27913321E+00 -2.05006415E+00  7.24955512E+00
  31   31   17     F    9   --   5.55511790E+01  9.21262726E+00 -2.07738072E+00  7.23788020E+00
  32   32   7      F    9   --   5.55345472E+01  9.21982692E+00 -2.08544245E+00  7.23501053E+00
  33   33   18     F    9   --   5.55320786E+01  9.22300350E+00 -2.07867799E+00  7.23755045E+00
  34   34   9      F    9   --   5.67476568E+01  9.21374864E+00 -2.05228902E+00  7.24182285E+00
  35   35   23     F    9   --   5.67260785E+01  9.22942005E+00 -2.08664357E+00  7.20709459E+00
  36   36   24     F    9   --   5.51411529E+01  9.24972928E+00 -2.06863204E+00  7.24530351E+00
  37   37   25     K    19  --   1.48265617E+02  2.11213348E+01  3.45050429E+00  8.84266206E+00
  38   38   26     Zn   30  --   1.05606546E+02  2.98829489E+01  3.96156993E+00  1.15711789E+01
  39   39   27     Zn   30  --   1.01685019E+02  2.88448320E+01  3.99324011E+00  1.15825382E+01
  40   40   28     Zn   30  --   1.04232197E+02  2.85303265E+01  3.98232153E+00  1.15745360E+01
  41   41   28     Zn   30  --   1.04232117E+02  2.85316407E+01  3.98264920E+00  1.15745328E+01
  42   42   27     Zn   30  --   1.01684863E+02  2.92399000E+01  3.99126192E+00  1.15825332E+01
  43   43   29     Zn   30  --   1.01583274E+02  2.93900123E+01  4.00744590E+00  1.15853417E+01
  44   44   30     Zn   30  --   1.03361485E+02  2.91797240E+01  3.98759700E+00  1.15780051E+01
  45   45   30     Zn   30  --   1.03361291E+02  2.91767936E+01  3.98842848E+00  1.15779965E+01
  46   46   29     Zn   30  --   1.01583476E+02  2.94321066E+01  4.00690867E+00  1.15853497E+01
  47   47   26     Zn   30  --   1.05606280E+02  2.99018552E+01  3.96068489E+00  1.15711705E+01
  48   48   31     Zn   30  --   1.01037803E+02  3.20266361E+01  3.98926307E+00  1.15829273E+01
  49   49   31     Zn   30  --   1.01037639E+02  3.20585353E+01  3.98796475E+00  1.15829221E+01
  50   50   32     Ag   47  --   1.47653008E+02  5.76973434E+01  2.04684250E+00  1.86839849E+01
  51   51   33     Ag   47  --   1.47038105E+02  5.89218404E+01  2.07790821E+00  1.86931180E+01
  52   52   34     Ag   47  --   1.48027929E+02  4.89466645E+01  2.04097117E+00  1.86810632E+01
  53   53   35     Ag   47  --   1.46343099E+02  5.64823080E+01  2.04331988E+00  1.86837212E+01
  54   54   36     Ag   47  --   1.46678257E+02  6.29140484E+01  2.07668455E+00  1.86868384E+01
  55   55   37     Ag   47  --   1.47121219E+02  4.61747279E+01  2.07403950E+00  1.86878499E+01
  56   56   38     Au   79  --   1.57245715E+02  9.07577379E+01  1.66849071E+00  1.87037730E+01
  57   57   39     Au   79  --   1.58606218E+02  8.58583869E+01  1.68699777E+00  1.87234676E+01
  58   58   40     Au   79  --   1.58278913E+02  1.11548320E+02  1.66699396E+00  1.87190361E+01
  59   59   41     Tl   81  --   1.82983890E+02  8.39290047E+01  2.91486609E+00  1.47108002E+01
  60   60   42     Tl   81  --   1.82603089E+02  8.32711186E+01  2.92690058E+00  1.47122079E+01
------------------------------------------------------------------------------------------------
  Sum                            5.12441640E+03  1.49626340E+03  9.72124115E-09  6.06000003E+02
```

critic2 took 38.1 s, reading the grids included, with 16 threads (AMD EPYC).

| Element | Valence | Mean N | Hirshfeld charge (e) | Bader charge (e) |
| --- | --- | --- | --- | --- |
| K | 9 | 8.843 | +0.157 | +0.887 |
| Tl | 15 | 14.712 | +0.288 | +0.901 |
| Zn | 12 | 11.579 | +0.421 | +1.506 |
| Ag | 19 | 18.686 | +0.314 | +0.795 |
| Au | 19 | 18.715 | +0.285 | +0.662 |
| F | 7 | 7.237 | -0.237 | -0.764 |

The nominal charges are oxidation states that were assumed with the composition, and not calculated, so they need not be this structure's. Against them the mean Bader charges are K +0.89 for +1 (89%), Tl +0.90 for +1 (90%), Zn +1.51 for +2 (75%), Ag +0.79 for +1 (79%), Au +0.66 for +1 (66%) and F -0.76 for -1 (76%).

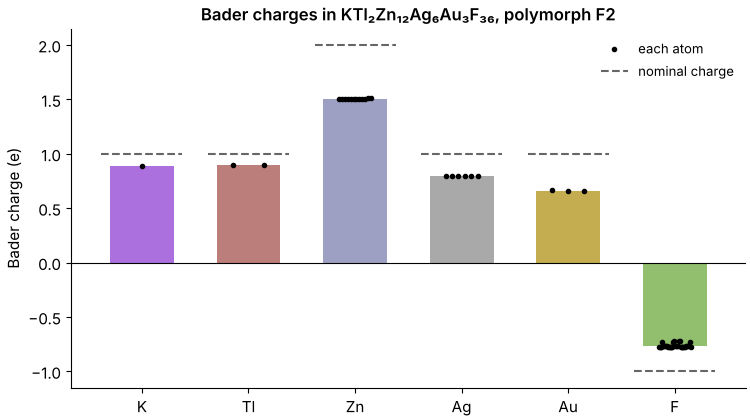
Ordering F2-1 (Cm). The Bader charge of each atom (dots) and each element's mean (bars), with the assumed nominal charges (dashed).

Neighbours are pairs with no third atom in the sphere that they span, and within 1.2 times either atom's nearest distance, with each distance scaled by the two covalent radii. A contact with under a fifth of the density of the densest one between the same elements is left out, as is one whose line dips twice. Along each pair's straight line the density of all electrons was interpolated, and its least value found. That lies close to the bond critical point of an unbent bond. It is low where closed shells touch, and higher where electrons are shared. Its place divides the distance into two radii.

| Pair | Distance (Å) | In the cell | Least density (e/Å³) | First radius (Å) | Second radius (Å) |
| --- | --- | --- | --- | --- | --- |
| Au2–F16 | 2.140 | 1 | 0.537 | 1.13 | 1.01 |
| Au2–F20 | 2.144 | 1 | 0.532 | 1.14 | 1.01 |
| Au3–F5 | 2.155 | 1 | 0.519 | 1.16 | 0.99 |
| Au3–F19 | 2.170 | 1 | 0.500 | 1.15 | 1.02 |
| Au1–F23 | 2.178 | 1 | 0.492 | 1.18 | 1.00 |
| Au1–F15 | 2.186 | 1 | 0.482 | 1.18 | 1.01 |
| Zn1–F9 | 1.960 | 2 | 0.534 | 0.96 | 1.00 |
| Zn1–F7 | 1.967 | 2 | 0.525 | 0.96 | 1.00 |
| Zn5–F17 | 1.984 | 2 | 0.501 | 0.97 | 1.01 |
| Zn3–F10 | 1.990 | 2 | 0.495 | 0.98 | 1.01 |
| Zn6–F3 | 1.990 | 2 | 0.492 | 0.98 | 1.01 |
| Zn2–F1 | 2.001 | 2 | 0.481 | 0.98 | 1.02 |
| Zn2–F8 | 2.001 | 2 | 0.480 | 0.98 | 1.02 |
| Zn3–F8 | 2.002 | 2 | 0.479 | 0.98 | 1.02 |
| Zn4–F18 | 2.004 | 2 | 0.476 | 0.98 | 1.02 |
| Zn5–F18 | 2.004 | 2 | 0.475 | 0.98 | 1.02 |
| Zn4–F14 | 2.005 | 2 | 0.477 | 0.98 | 1.02 |
| Zn6–F13 | 2.006 | 2 | 0.473 | 0.98 | 1.02 |
| Zn2–F3 | 2.008 | 2 | 0.470 | 0.98 | 1.02 |
| Zn3–F12 | 2.008 | 2 | 0.470 | 0.98 | 1.02 |
| Zn5–F22 | 2.016 | 2 | 0.462 | 0.99 | 1.03 |
| Zn4–F13 | 2.019 | 2 | 0.458 | 0.99 | 1.03 |
| Zn4–F21 | 2.021 | 2 | 0.456 | 0.99 | 1.03 |
| Zn2–F11 | 2.023 | 2 | 0.454 | 0.99 | 1.03 |
| Zn4–F17 | 2.024 | 2 | 0.453 | 0.99 | 1.03 |
| Zn6–F6 | 2.029 | 2 | 0.447 | 0.99 | 1.03 |
| Zn3–F2 | 2.032 | 2 | 0.446 | 1.00 | 1.04 |
| Zn2–F10 | 2.036 | 2 | 0.440 | 1.00 | 1.04 |
| Zn6–F9 | 2.041 | 2 | 0.433 | 1.00 | 1.04 |
| Zn6–F24 | 2.042 | 2 | 0.434 | 1.00 | 1.04 |
| Zn5–F4 | 2.047 | 2 | 0.430 | 1.00 | 1.04 |
| Zn1–F2 | 2.048 | 2 | 0.429 | 1.00 | 1.04 |
| Zn6–F7 | 2.058 | 2 | 0.414 | 1.01 | 1.05 |
| Zn1–F4 | 2.059 | 2 | 0.418 | 1.01 | 1.05 |
| Zn3–F14 | 2.061 | 2 | 0.413 | 1.01 | 1.05 |
| Zn5–F1 | 2.065 | 2 | 0.408 | 1.01 | 1.05 |
| Zn1–F23 | 2.102 | 2 | 0.374 | 1.03 | 1.07 |
| Zn2–F15 | 2.108 | 2 | 0.369 | 1.03 | 1.08 |
| Zn4–F19 | 2.122 | 2 | 0.357 | 1.04 | 1.08 |
| Zn1–F5 | 2.129 | 2 | 0.351 | 1.04 | 1.09 |
| Zn5–F20 | 2.137 | 2 | 0.343 | 1.05 | 1.09 |
| Zn3–F16 | 2.142 | 2 | 0.340 | 1.05 | 1.09 |
| Ag3–F8 | 2.435 | 2 | 0.239 | 1.29 | 1.14 |
| Ag5–F9 | 2.436 | 2 | 0.238 | 1.29 | 1.14 |
| Ag1–F7 | 2.437 | 2 | 0.238 | 1.29 | 1.15 |
| Ag4–F2 | 2.445 | 2 | 0.234 | 1.30 | 1.15 |
| Ag1–F10 | 2.447 | 2 | 0.233 | 1.30 | 1.15 |
| Ag2–F4 | 2.447 | 2 | 0.233 | 1.30 | 1.15 |
| Ag3–F18 | 2.447 | 2 | 0.233 | 1.30 | 1.15 |
| Ag5–F17 | 2.453 | 2 | 0.230 | 1.30 | 1.15 |
| Ag6–F14 | 2.474 | 2 | 0.220 | 1.31 | 1.16 |
| Ag6–F1 | 2.485 | 2 | 0.215 | 1.32 | 1.17 |
| Ag2–F6 | 2.498 | 1 | 0.208 | 1.32 | 1.17 |
| Ag4–F24 | 2.504 | 1 | 0.206 | 1.33 | 1.18 |
| Ag4–F11 | 2.537 | 1 | 0.190 | 1.34 | 1.19 |
| Ag2–F21 | 2.550 | 1 | 0.185 | 1.35 | 1.20 |
| Ag2–F13 | 2.554 | 2 | 0.186 | 1.35 | 1.20 |
| Ag4–F3 | 2.561 | 2 | 0.183 | 1.36 | 1.20 |
| Ag6–F22 | 2.663 | 1 | 0.144 | 1.41 | 1.25 |
| Ag6–F15 | 2.699 | 1 | 0.134 | 1.43 | 1.27 |
| Ag6–F19 | 2.733 | 1 | 0.124 | 1.45 | 1.28 |
| Ag1–F11 | 2.736 | 1 | 0.125 | 1.45 | 1.29 |
| Ag6–F12 | 2.753 | 1 | 0.119 | 1.46 | 1.29 |
| Ag5–F21 | 2.770 | 1 | 0.117 | 1.47 | 1.30 |
| Ag1–F24 | 2.803 | 1 | 0.109 | 1.49 | 1.32 |
| Ag4–F16 | 2.806 | 1 | 0.107 | 1.49 | 1.32 |
| Ag2–F20 | 2.819 | 1 | 0.104 | 1.49 | 1.32 |
| Ag3–F14 | 2.828 | 2 | 0.103 | 1.50 | 1.33 |
| Ag3–F1 | 2.837 | 2 | 0.101 | 1.50 | 1.33 |
| Ag5–F13 | 2.838 | 2 | 0.102 | 1.50 | 1.33 |
| Ag5–F4 | 2.847 | 2 | 0.099 | 1.51 | 1.34 |
| Ag5–F6 | 2.856 | 1 | 0.098 | 1.51 | 1.34 |
| Ag4–F5 | 2.873 | 1 | 0.093 | 1.52 | 1.35 |
| Ag1–F3 | 2.893 | 2 | 0.091 | 1.53 | 1.36 |
| Tl2–F13 | 2.736 | 2 | 0.155 | 1.48 | 1.26 |
| Tl1–F10 | 2.751 | 2 | 0.152 | 1.51 | 1.24 |
| Tl1–F17 | 2.755 | 2 | 0.151 | 1.52 | 1.24 |
| Tl2–F7 | 2.759 | 2 | 0.149 | 1.52 | 1.24 |
| Tl2–F18 | 2.768 | 2 | 0.147 | 1.52 | 1.25 |
| Tl1–F1 | 2.824 | 2 | 0.131 | 1.55 | 1.27 |
| Tl1–F14 | 2.854 | 2 | 0.124 | 1.57 | 1.28 |
| Tl2–F22 | 2.922 | 1 | 0.110 | 1.61 | 1.31 |
| Tl2–F4 | 2.936 | 2 | 0.107 | 1.61 | 1.32 |
| Tl2–F5 | 2.942 | 1 | 0.104 | 1.62 | 1.32 |
| Tl1–F16 | 2.969 | 1 | 0.097 | 1.63 | 1.34 |
| Tl1–F20 | 2.978 | 1 | 0.095 | 1.64 | 1.34 |
| Tl2–F24 | 2.987 | 1 | 0.094 | 1.64 | 1.34 |
| Tl1–F11 | 2.994 | 1 | 0.094 | 1.65 | 1.35 |
| Tl1–F21 | 2.997 | 1 | 0.094 | 1.65 | 1.35 |
| Tl2–F19 | 3.062 | 1 | 0.080 | 1.68 | 1.38 |
| K–F3 | 2.673 | 2 | 0.110 | 1.39 | 1.28 |
| K–F9 | 2.696 | 2 | 0.105 | 1.40 | 1.29 |
| K–F8 | 2.702 | 2 | 0.103 | 1.41 | 1.30 |
| K–F12 | 2.813 | 1 | 0.081 | 1.46 | 1.35 |
| K–F23 | 2.844 | 1 | 0.074 | 1.48 | 1.37 |
| K–F2 | 2.865 | 2 | 0.072 | 1.49 | 1.38 |
| K–F6 | 3.009 | 1 | 0.052 | 1.53 | 1.47 |
| K–F15 | 3.028 | 1 | 0.049 | 1.54 | 1.48 |
| Tl2–Zn5 | 3.398 | 2 | 0.064 | 1.83 | 1.56 |
| Ag1–Ag4 | 3.692 | 1 | 0.041 | 1.85 | 1.85 |
| Ag2–Ag5 | 3.701 | 1 | 0.040 | 1.85 | 1.85 |

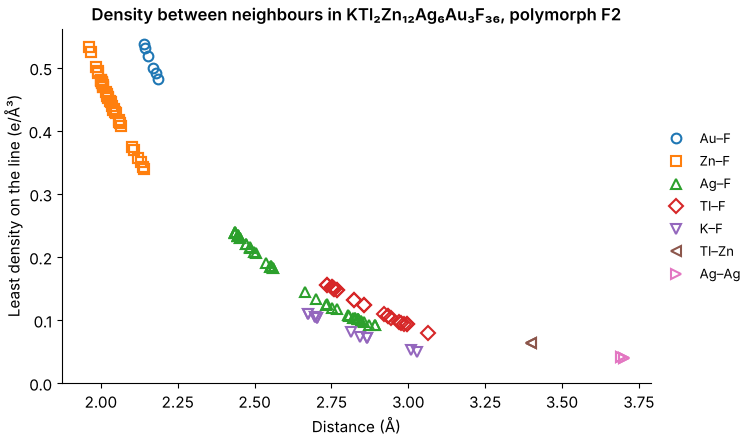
Ordering F2-1 (Cm). The least electron density on the straight line between each pair of neighbours, against their distance.

This is the density in e/Å³ along the densest contact of each pair of elements, against the share of the way from the first atom to the second.

| Share | Au–F, 2.14 Å | Zn–F, 1.96 Å | Ag–F, 2.44 Å | Tl–F, 2.74 Å | K–F, 2.67 Å | Tl–Zn, 3.40 Å | Ag–Ag, 3.69 Å |
| --- | --- | --- | --- | --- | --- | --- | --- |
| 0.15 | 60.3 | 43.5 | 19.2 | 23.5 | 4.93 | 12.8 | 8.38 |
| 0.20 | 20.1 | 20.5 | 12 | 10.2 | 3.49 | 4.52 | 2.73 |
| 0.25 | 10.3 | 8.62 | 6.13 | 4.39 | 2.17 | 1.65 | 0.91 |
| 0.30 | 5.35 | 3.65 | 2.85 | 1.93 | 1.17 | 0.685 | 0.339 |
| 0.35 | 2.72 | 1.68 | 1.33 | 0.913 | 0.596 | 0.321 | 0.147 |
| 0.40 | 1.42 | 0.891 | 0.662 | 0.474 | 0.3 | 0.166 | 0.0745 |
| 0.45 | 0.819 | 0.597 | 0.367 | 0.27 | 0.164 | 0.0976 | 0.0477 |
| 0.50 | 0.578 | 0.534 | 0.254 | 0.178 | 0.114 | 0.0696 | 0.0412 |
| 0.55 | 0.544 | 0.622 | 0.246 | 0.155 | 0.121 | 0.065 | 0.0478 |
| 0.60 | 0.674 | 0.874 | 0.328 | 0.194 | 0.186 | 0.0792 | 0.0724 |
| 0.65 | 1.01 | 1.37 | 0.538 | 0.318 | 0.336 | 0.12 | 0.138 |
| 0.70 | 1.68 | 2.23 | 0.998 | 0.608 | 0.665 | 0.229 | 0.317 |
| 0.75 | 2.89 | 3.71 | 1.94 | 1.27 | 1.39 | 0.548 | 0.868 |
| 0.80 | 5.04 | 6.11 | 3.79 | 2.73 | 2.94 | 1.74 | 2.67 |
| 0.85 | 8.39 | 9.5 | 7.18 | 5.76 | 6.07 | 7.18 | 8.38 |

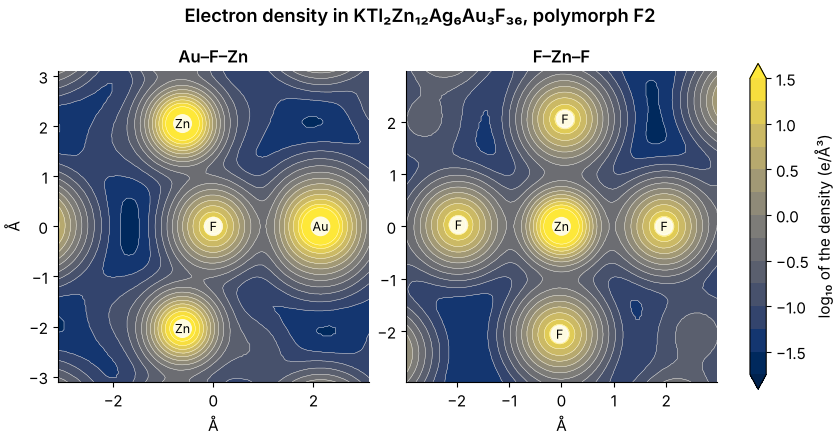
Ordering F2-1 (Cm). The density of all electrons in planes through Au–F–Zn and F–Zn–F, with contours a quarter of a decade apart. Atoms within 0.35 Å of a plane are labelled.

The electron localisation function, ELF, is near 1 where electrons pair, 0.5 in a uniform gas, and near 0 between closed shells. It was found from the smooth valence orbitals on a grid of 48×48×80 points, so it is only qualitative near a nucleus, and means nothing inside the cores. These are its values along the same lines.

| Share | Au–F | Zn–F | Ag–F | Tl–F | K–F | Tl–Zn | Ag–Ag |
| --- | --- | --- | --- | --- | --- | --- | --- |
| 0.25 | 0.61 | 0.03 | 0.61 | 0.17 | 0.87 | 0.33 | 0.38 |
| 0.30 | 0.55 | 0.08 | 0.54 | 0.29 | 0.85 | 0.42 | 0.24 |
| 0.35 | 0.43 | 0.12 | 0.41 | 0.38 | 0.76 | 0.37 | 0.13 |
| 0.40 | 0.28 | 0.14 | 0.25 | 0.35 | 0.45 | 0.25 | 0.06 |
| 0.45 | 0.16 | 0.12 | 0.12 | 0.22 | 0.12 | 0.11 | 0.03 |
| 0.50 | 0.11 | 0.13 | 0.06 | 0.10 | 0.03 | 0.04 | 0.01 |
| 0.55 | 0.15 | 0.30 | 0.07 | 0.06 | 0.04 | 0.03 | 0.02 |
| 0.60 | 0.36 | 0.57 | 0.24 | 0.13 | 0.21 | 0.04 | 0.04 |
| 0.65 | 0.65 | 0.75 | 0.54 | 0.38 | 0.54 | 0.06 | 0.09 |
| 0.70 | 0.79 | 0.81 | 0.76 | 0.67 | 0.75 | 0.10 | 0.19 |
| 0.75 | 0.82 | 0.81 | 0.83 | 0.81 | 0.83 | 0.15 | 0.34 |

| Pair | Mean ELF where the density is least |
| --- | --- |
| Au–F | 0.12 |
| Zn–F | 0.10 |
| Ag–F | 0.05 |
| Tl–F | 0.05 |
| K–F | 0.02 |
| Tl–Zn | 0.03 |
| Ag–Ag | 0.01 |

Its maxima above 0.6 that lie over 0.45 Å from every nucleus mark bonding pairs, lone pairs, or the closed outer shell of an anion or a cation. One this close to a heavy atom can lie inside its core. In a void with almost no density the function is unreliable. Those over 0.5 Å beyond the nearest atom's covalent radius aren't listed. This is the highest beside each site.

| Nearest site | ELF | Fractional position | Distance (Å) | Next nearest | Its distance (Å) |
| --- | --- | --- | --- | --- | --- |
| K | 0.88 | 0.583 0.479 0.962 | 0.68 | F15 | 2.36 |
| F5 | 0.85 | 0.896 0.083 0.162 | 0.53 | Zn1 | 2.17 |
| F20 | 0.85 | 0.292 0.750 0.500 | 0.58 | Zn5 | 2.24 |
| F16 | 0.85 | 0.729 0.917 0.838 | 0.51 | Zn3 | 2.17 |
| F19 | 0.85 | 0.792 0.250 0.500 | 0.52 | Au3 | 2.22 |
| F15 | 0.85 | 0.208 0.417 0.825 | 0.58 | Ag6 | 2.14 |
| F23 | 0.85 | 0.104 0.583 0.162 | 0.58 | Zn1 | 2.16 |
| F3 | 0.85 | 0.500 0.292 0.000 | 0.55 | Zn6 | 2.11 |
| F8 | 0.85 | 0.583 0.271 0.850 | 0.52 | Zn3 | 2.09 |
| F9 | 0.85 | 0.729 0.729 0.150 | 0.53 | Zn6 | 2.02 |
| F4 | 0.85 | 0.062 0.833 0.338 | 0.54 | Zn5 | 2.09 |
| F7 | 0.85 | 0.250 0.938 0.175 | 0.55 | Zn1 | 2.11 |
| F18 | 0.85 | 0.417 0.396 0.488 | 0.56 | Zn5 | 2.09 |
| F10 | 0.85 | 0.062 0.062 0.825 | 0.54 | Zn3 | 2.08 |
| F17 | 0.85 | 0.938 0.604 0.512 | 0.54 | Zn5 | 2.08 |
| F2 | 0.85 | 0.896 0.146 0.000 | 0.54 | Zn1 | 2.17 |
| F12 | 0.85 | 0.896 0.417 0.812 | 0.56 | Zn3 | 2.03 |
| F14 | 0.85 | 0.729 0.500 0.662 | 0.56 | Zn4 | 2.08 |
| F22 | 0.84 | 0.083 0.250 0.512 | 0.54 | Zn5 | 2.10 |
| F1 | 0.84 | 0.271 0.167 0.675 | 0.57 | Zn2 | 2.04 |
| F13 | 0.84 | 0.500 0.396 0.338 | 0.54 | Zn4 | 2.09 |
| F24 | 0.84 | 0.458 0.062 0.125 | 0.55 | Zn6 | 2.10 |
| F6 | 0.84 | 0.417 0.583 0.188 | 0.53 | Ag2 | 2.07 |
| F11 | 0.84 | 0.396 0.917 0.812 | 0.56 | Zn2 | 2.04 |
| F21 | 0.84 | 0.646 0.729 0.450 | 0.55 | Zn4 | 2.06 |
| Au2 | 0.64 | 0.458 0.875 0.650 | 0.52 | F20 | 1.86 |
| Au3 | 0.64 | 0.792 0.146 0.350 | 0.50 | F19 | 1.79 |
| Au1 | 0.64 | 0.146 0.479 0.025 | 0.49 | F23 | 1.79 |
| Ag3 | 0.63 | 0.500 0.271 0.638 | 0.54 | F18 | 1.92 |
| Ag6 | 0.63 | 0.958 0.292 0.675 | 0.53 | F14 | 1.95 |
| Ag5 | 0.63 | 0.833 0.729 0.362 | 0.52 | F17 | 1.94 |
| Ag4 | 0.63 | 0.688 0.042 0.988 | 0.53 | F2 | 1.95 |
| Ag2 | 0.63 | 0.292 0.625 0.325 | 0.52 | F4 | 1.94 |
| Ag1 | 0.63 | 0.208 0.979 0.038 | 0.55 | F7 | 1.91 |

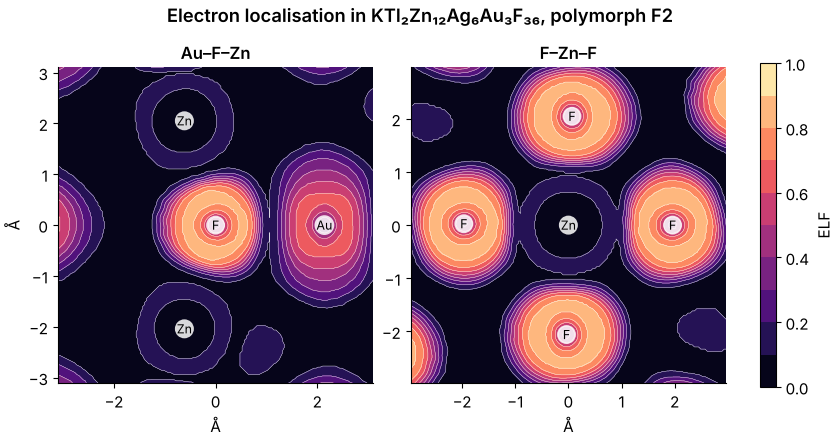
Ordering F2-1 (Cm). The electron localisation function of the valence electrons in planes through Au–F–Zn and F–Zn–F. Atoms within 0.35 Å of a plane are labelled, and values inside their cores mean nothing. Any specks or ragged edges where the density is low are numerical noise.

VASP averages an electron's electrostatic energy in the smooth density over a small sphere round each nucleus. Between atoms of one element, a lower energy tends to bind the core electrons more tightly. It isn't a core level, which also feels exchange and correlation, and the true shape of the atom's own shells inside its sphere. So calculated core levels can split by more or less. These are VASP's values in eV, with the atoms in order of atomic number.

```
 average (electrostatic) potential at core
       1-118.9788       2-118.8770       3-118.8638       4-118.9664       5-119.6905
       6-118.7884       7-119.1007       8-118.9667       9-118.9900      10-119.0632
      11-118.9424      12-118.7662      13-118.9885      14-118.9788      15-119.0058
      16-118.8638      17-119.5127      18-119.7081      19-118.9667      20-119.0867
      21-119.0632      22-119.1097      23-119.6049      24-119.6866      25-118.8770
      26-118.9885      27-118.9664      28-119.0058      29-118.9363      30-118.8593
      31-119.0867      32-119.1007      33-119.1097      34-118.9900      35-119.5509
      36-118.8538      37 -81.6016      38 -69.4086      39 -69.2558      40 -69.3077
      41 -69.3078      42 -69.2559      43 -69.3256      44 -69.3874      45 -69.3875
      46 -69.3256      47 -69.4087      48 -69.1738      49 -69.1739      50 -94.0595
      51 -94.0480      52 -94.0424      53 -93.9747      54 -93.9847      55 -94.0646
      56 -94.2771      57 -94.5706      58 -94.4787      59 -54.5647      60 -54.5500
```

| Site | Energy at the core (eV) | Below the element's mean (eV) | Madelung potential of the Bader charges (V) | Of the nominal charges (V) |
| --- | --- | --- | --- | --- |
| K | -81.602 | 0.00 | -8.50 | -10.16 |
| Tl1 | -54.565 | +0.01 | -7.79 | -9.17 |
| Tl2 | -54.550 | -0.01 | -7.77 | -9.12 |
| Zn1 | -69.409 | +0.10 | -16.37 | -21.76 |
| Zn2 | -69.256 | -0.05 | -16.56 | -21.84 |
| Zn3 | -69.308 | 0.00 | -16.53 | -21.84 |
| Zn4 | -69.326 | +0.02 | -16.43 | -21.69 |
| Zn5 | -69.387 | +0.08 | -16.34 | -21.61 |
| Zn6 | -69.174 | -0.14 | -16.66 | -21.85 |
| Ag1 | -94.059 | +0.03 | -8.31 | -10.54 |
| Ag2 | -94.048 | +0.02 | -8.31 | -10.59 |
| Ag3 | -94.042 | +0.01 | -8.39 | -10.63 |
| Ag4 | -93.975 | -0.05 | -8.45 | -10.76 |
| Ag5 | -93.985 | -0.04 | -8.42 | -10.67 |
| Ag6 | -94.065 | +0.04 | -8.38 | -10.67 |
| Au1 | -94.277 | -0.17 | -7.51 | -10.54 |
| Au2 | -94.571 | +0.13 | -7.11 | -10.20 |
| Au3 | -94.479 | +0.04 | -7.17 | -10.19 |
| F1 | -118.979 | -0.10 | +8.98 | +11.63 |
| F2 | -118.877 | -0.20 | +8.75 | +11.30 |
| F3 | -118.864 | -0.22 | +8.90 | +11.61 |
| F4 | -118.966 | -0.11 | +8.97 | +11.59 |
| F5 | -119.691 | +0.61 | +8.38 | +11.52 |
| F6 | -118.788 | -0.29 | +8.68 | +11.44 |
| F7 | -119.101 | +0.02 | +9.09 | +11.84 |
| F8 | -118.967 | -0.11 | +8.92 | +11.63 |
| F9 | -118.990 | -0.09 | +8.95 | +11.67 |
| F10 | -119.063 | -0.02 | +9.04 | +11.76 |
| F11 | -118.942 | -0.14 | +9.07 | +11.90 |
| F12 | -118.766 | -0.31 | +8.80 | +11.52 |
| F13 | -118.989 | -0.09 | +9.03 | +11.77 |
| F14 | -119.006 | -0.07 | +9.01 | +11.67 |
| F15 | -119.513 | +0.43 | +8.04 | +11.08 |
| F16 | -119.708 | +0.63 | +8.14 | +11.29 |
| F17 | -119.087 | +0.01 | +9.10 | +11.84 |
| F18 | -119.110 | +0.03 | +9.14 | +11.91 |
| F19 | -119.605 | +0.52 | +8.11 | +11.21 |
| F20 | -119.687 | +0.61 | +8.10 | +11.25 |
| F21 | -118.936 | -0.14 | +9.09 | +11.92 |
| F22 | -118.859 | -0.22 | +9.04 | +11.82 |
| F23 | -119.551 | +0.47 | +8.19 | +11.23 |
| F24 | -118.854 | -0.23 | +8.85 | +11.63 |

The Madelung potentials are Ewald sums over point charges at the other nuclei. A higher one binds electrons more tightly, but it leaves out the atom's own charge and the shapes of its neighbours, so it need not follow small shifts. Their energy, E = ½ Σ qV, is -5.14 eV per atom with the Bader charges and -8.87 with the nominal ones.

### Ordering F2-128 (P-1)

The cell has 60 atoms, and these vectors in Å, which fix the axes x, y and z and all fractional coordinates: a₁ = (7.9816, 0.0054, -0.0005); a₂ = (0.0688, 7.9755, -0.0017); a₃ = (3.9118, 3.8849, 11.9303). The density is that of r²SCAN+rVV10 in VASP at 600 eV, on a 3×3×2 mesh of k-points, and is tabulated on a grid of 144×144×240 points.

```
       N       E                     dE             d eps       ncg     rms          rms(c)
DAV:   1    -0.702262428767E+03   -0.70226E+03   -0.16042E+01 11936   0.306E+01    0.749E+00
DAV:   2    -0.701764001703E+03    0.49843E+00   -0.25836E+00 10976   0.270E+01    0.504E+00
DAV:   3    -0.701766444323E+03   -0.24426E-02   -0.42231E-01 13176   0.682E+00    0.262E+00
DAV:   4    -0.701760326752E+03    0.61176E-02   -0.70774E-02 11984   0.515E+00    0.302E-01
DAV:   5    -0.701759326789E+03    0.99996E-03   -0.10431E-02 10744   0.245E+00    0.110E-01
DAV:   6    -0.701759871189E+03   -0.54440E-03   -0.45802E-03 10840   0.452E-01    0.109E-01
DAV:   7    -0.701759937632E+03   -0.66443E-04   -0.61356E-04  7760   0.202E-01    0.730E-02
DAV:   8    -0.701759988902E+03   -0.51270E-04   -0.32842E-04  7040   0.591E-01    0.355E-02
DAV:   9    -0.701760003377E+03   -0.14475E-04   -0.14162E-04  7648   0.103E-01
   1 F= -.70176000E+03 E0= -.70176000E+03  d E =-.668502E-36
```

This is critic2's table, with the atoms in order of atomic number. Volumes are in bohr³, each of 0.14818 Å³. The last column has the valence electrons in each basin, and the columns cp, ncp and mult, which label the sites, aren't used. Nor are Pop and Lap, the sums of the whole density and its Laplacian, which the cusps spoil.

```
* Integrated atomic properties
# Integrable properties 1 to 4
# Id   cp   ncp   Name  Z   mult     Volume            Pop             Lap          electrons
  1    1    1      F    9   --   8.07403468E+01  9.77323572E+00 -3.60953221E-01  7.77434570E+00
  2    2    2      F    9   --   8.36611318E+01  9.74912280E+00  2.22402082E-01  7.77299770E+00
  3    3    3      F    9   --   7.64765888E+01  9.76425145E+00 -1.78897531E+00  7.77293142E+00
  4    4    4      F    9   --   7.89659129E+01  9.82350648E+00 -3.80004063E+00  7.76621628E+00
  5    5    5      F    9   --   8.10445643E+01  9.72962359E+00  3.75416084E+00  7.72857104E+00
  6    6    6      F    9   --   7.87257334E+01  9.79021164E+00  1.00271950E+01  7.76906941E+00
  7    7    7      F    9   --   8.07517992E+01  9.75868825E+00  6.57443916E-01  7.77283121E+00
  8    8    8      F    9   --   7.84482205E+01  9.77262986E+00  1.81895624E+01  7.77735260E+00
  9    9    9      F    9   --   7.77791682E+01  9.69734500E+00  8.72228689E+00  7.71997615E+00
  10   10   10     F    9   --   8.14668227E+01  9.77892094E+00 -4.44623194E+00  7.77357623E+00
  11   11   11     F    9   --   7.90442163E+01  9.75140972E+00  1.96463955E+01  7.77578844E+00
  12   12   12     F    9   --   8.10121210E+01  9.79862472E+00  6.07323423E+00  7.77475086E+00
  13   13   13     F    9   --   7.88933129E+01  9.77985076E+00 -6.26837955E+00  7.76625561E+00
  14   14   14     F    9   --   7.64280256E+01  9.75833388E+00 -2.15834718E+00  7.77273602E+00
  15   15   15     F    9   --   8.36671312E+01  9.74752019E+00  1.79332540E-01  7.77289007E+00
  16   16   16     F    9   --   8.07266708E+01  9.76468586E+00  1.54256665E-01  7.77446150E+00
  17   17   17     F    9   --   7.89156787E+01  9.76618346E+00  1.86661200E+01  7.77569548E+00
  18   18   18     F    9   --   8.10328404E+01  9.77643023E+00  7.42057343E+00  7.77473776E+00
  19   19   19     F    9   --   8.15708261E+01  9.77821730E+00 -9.56566027E-02  7.77352812E+00
  20   20   20     F    9   --   7.78272052E+01  9.70437003E+00  9.22987118E+00  7.72013690E+00
  21   21   21     F    9   --   7.84545125E+01  9.76479986E+00  1.09790072E+01  7.77734272E+00
  22   22   22     F    9   --   8.06830701E+01  9.79784231E+00  9.69123325E-01  7.77295528E+00
  23   23   23     F    9   --   8.10351540E+01  9.71613505E+00  4.95976619E+00  7.72874901E+00
  24   24   24     F    9   --   7.86796524E+01  9.79131138E+00  8.27221341E+00  7.76904071E+00
  25   25   25     F    9   --   8.05054322E+01  9.76157182E+00 -9.89665572E-04  7.77150820E+00
  26   26   26     F    9   --   7.88776462E+01  9.76788568E+00  5.07479440E-01  7.73261573E+00
  27   27   27     F    9   --   7.87925250E+01  9.73492599E+00 -7.45423550E+00  7.73230799E+00
  28   28   28     F    9   --   8.04773019E+01  9.75381720E+00  1.14743057E+00  7.77161130E+00
  29   29   29     F    9   --   7.96702618E+01  9.88723652E+00  3.07190710E-01  7.77187339E+00
  30   30   30     F    9   --   8.02498981E+01  9.79602587E+00  4.85057783E+00  7.77362424E+00
  31   31   31     F    9   --   7.79603019E+01  9.78610115E+00 -8.94212395E+00  7.77320526E+00
  32   32   32     F    9   --   8.29378881E+01  9.77060311E+00  3.31260772E+00  7.77413816E+00
  33   33   33     F    9   --   8.29567066E+01  9.76801136E+00  2.55275898E+00  7.77405964E+00
  34   34   34     F    9   --   7.80691298E+01  9.76944572E+00 -1.81164860E+00  7.77336589E+00
  35   35   35     F    9   --   7.97565252E+01  9.91088243E+00  2.00653740E+00  7.77169320E+00
  36   36   36     F    9   --   8.01895136E+01  9.77528266E+00  5.11577217E+00  7.77339061E+00
  37   37   37     K    19  --   1.10724863E+02  2.02781277E+01 -1.07744673E+01  8.11200115E+00
  38   38   38     Zn   30  --   5.71391330E+01  2.76288429E+01 -2.80924775E+00  1.04929175E+01
  39   39   39     Zn   30  --   5.49149120E+01  3.62133195E+01 -2.79513838E+01  1.04968956E+01
  40   40   40     Zn   30  --   5.73201375E+01  3.59348852E+01 -1.50121799E+01  1.04932718E+01
  41   41   41     Zn   30  --   5.62680267E+01  3.46923073E+01 -1.48819937E+01  1.04956585E+01
  42   42   42     Zn   30  --   5.64572690E+01  3.66727783E+01 -1.61207791E+01  1.04954519E+01
  43   43   43     Zn   30  --   5.72215173E+01  2.76527593E+01 -1.29822303E+00  1.04940143E+01
  44   44   44     Zn   30  --   5.65936491E+01  2.92069657E+01 -9.37572674E+00  1.04915882E+01
  45   45   45     Zn   30  --   5.71720648E+01  2.81150894E+01 -1.33059727E+00  1.04913812E+01
  46   46   46     Zn   30  --   5.71120843E+01  2.77062775E+01 -3.22355596E-01  1.04929131E+01
  47   47   47     Zn   30  --   5.72247180E+01  2.76122129E+01 -1.98627406E+00  1.04939749E+01
  48   48   48     Zn   30  --   5.66118235E+01  2.86356130E+01 -4.38772112E+00  1.04914696E+01
  49   49   49     Zn   30  --   5.71694160E+01  2.91580851E+01 -3.15343392E+00  1.04914319E+01
  50   50   50     Ag   47  --   1.21182497E+02  4.46840791E+01 -1.29040521E-01  1.82064472E+01
  51   51   51     Ag   47  --   1.21941400E+02  4.49331961E+01  1.82087393E+00  1.82054478E+01
  52   52   52     Ag   47  --   1.21194154E+02  4.47753839E+01  5.25998809E-01  1.82064076E+01
  53   53   53     Ag   47  --   1.21911701E+02  4.48130890E+01  1.61429991E+00  1.82052554E+01
  54   54   54     Ag   47  --   1.22041240E+02  4.45944934E+01  1.47946015E+00  1.82052324E+01
  55   55   55     Ag   47  --   1.21990893E+02  4.46429579E+01  9.42140668E-01  1.82053017E+01
  56   56   56     Au   79  --   1.40370742E+02  1.20000113E+02 -1.64299774E+01  1.83197983E+01
  57   57   57     Au   79  --   1.44900521E+02  1.23990730E+02 -5.78620711E-01  1.83394386E+01
  58   58   58     Au   79  --   1.41837699E+02  2.03375809E+02  1.08063038E+01  1.83248363E+01
  59   59   59     Tl   81  --   1.49805410E+02  7.59473671E+01  2.01475733E-02  1.40992294E+01
  60   60   60     Tl   81  --   1.49852637E+02  7.58562194E+01 -1.46292044E+00  1.40993080E+01
------------------------------------------------------------------------------------------------
  Sum                            5.12543234E+03  1.60893574E+03  6.20419272E-11  6.06000002E+02
```

critic2 took 22.4 s, reading the grids included, with 16 threads (AMD EPYC).

The basins hold 606.000 of the cell's 606 valence electrons, and fill 759.51 of its 759.51 Å³. An atom's charge is the valence count that the calculation gives it, less the electrons N in its basin. Its radius is that of a sphere of the basin's volume.

| Site | Atoms | Fractional position | Valence | N | Charge (e) | Volume (Å³) | Radius (Å) |
| --- | --- | --- | --- | --- | --- | --- | --- |
| K | 1 | 0.333 0.167 0.666 | 9 | 8.112 | +0.888 | 16.41 | 1.58 |
| Tl1 | 1 | 0.002 0.838 0.331 | 15 | 14.099 | +0.901 | 22.20 | 1.74 |
| Tl2 | 1 | 0.663 0.495 0.002 | 15 | 14.099 | +0.901 | 22.21 | 1.74 |
| Zn1 | 1 | 0.995 0.330 0.832 | 12 | 10.493 | +1.507 | 8.47 | 1.26 |
| Zn2 | 1 | 0.333 0.166 0.167 | 12 | 10.497 | +1.503 | 8.14 | 1.25 |
| Zn3 | 1 | 0.833 0.666 0.166 | 12 | 10.493 | +1.507 | 8.49 | 1.27 |
| Zn4 | 1 | 0.833 0.166 0.166 | 12 | 10.496 | +1.504 | 8.34 | 1.26 |
| Zn5 | 1 | 0.333 0.666 0.167 | 12 | 10.495 | +1.505 | 8.37 | 1.26 |
| Zn6 | 1 | 0.667 0.510 0.498 | 12 | 10.494 | +1.506 | 8.48 | 1.27 |
| Zn7 | 1 | 0.173 0.001 0.501 | 12 | 10.492 | +1.508 | 8.39 | 1.26 |
| Zn8 | 1 | 0.173 0.503 0.501 | 12 | 10.491 | +1.509 | 8.47 | 1.26 |
| Zn9 | 1 | 0.671 0.004 0.501 | 12 | 10.493 | +1.507 | 8.46 | 1.26 |
| Zn10 | 1 | 0.999 0.823 0.835 | 12 | 10.494 | +1.506 | 8.48 | 1.27 |
| Zn11 | 1 | 0.492 0.333 0.832 | 12 | 10.492 | +1.508 | 8.39 | 1.26 |
| Zn12 | 1 | 0.494 0.832 0.832 | 12 | 10.491 | +1.509 | 8.47 | 1.26 |
| Ag1 | 1 | 0.172 0.004 0.002 | 19 | 18.206 | +0.794 | 17.96 | 1.62 |
| Ag2 | 1 | 0.168 0.494 0.002 | 19 | 18.205 | +0.795 | 18.07 | 1.63 |
| Ag3 | 1 | 0.494 0.329 0.331 | 19 | 18.206 | +0.794 | 17.96 | 1.62 |
| Ag4 | 1 | 0.498 0.840 0.331 | 19 | 18.205 | +0.795 | 18.07 | 1.63 |
| Ag5 | 1 | 0.656 0.011 0.999 | 19 | 18.205 | +0.795 | 18.08 | 1.63 |
| Ag6 | 1 | 0.009 0.322 0.334 | 19 | 18.205 | +0.795 | 18.08 | 1.63 |
| Au1 | 1 | 0.333 0.667 0.666 | 19 | 18.320 | +0.680 | 20.80 | 1.71 |
| Au2 | 1 | 0.833 0.667 0.666 | 19 | 18.339 | +0.661 | 21.47 | 1.72 |
| Au3 | 1 | 0.833 0.167 0.667 | 19 | 18.325 | +0.675 | 21.02 | 1.71 |
| F1 | 1 | 0.207 0.557 0.335 | 7 | 7.774 | -0.774 | 11.96 | 1.42 |
| F2 | 1 | 0.870 0.789 0.998 | 7 | 7.773 | -0.773 | 12.40 | 1.44 |
| F3 | 1 | 0.426 0.222 0.001 | 7 | 7.773 | -0.773 | 11.33 | 1.39 |
| F4 | 1 | 0.111 0.422 0.667 | 7 | 7.766 | -0.766 | 11.70 | 1.41 |
| F5 | 1 | 0.965 0.087 0.796 | 7 | 7.729 | -0.729 | 12.01 | 1.42 |
| F6 | 1 | 0.452 0.571 0.857 | 7 | 7.769 | -0.769 | 11.67 | 1.41 |
| F7 | 1 | 0.233 0.283 0.850 | 7 | 7.773 | -0.773 | 11.97 | 1.42 |
| F8 | 1 | 0.577 0.183 0.182 | 7 | 7.777 | -0.777 | 11.62 | 1.41 |
| F9 | 1 | 0.769 0.787 0.798 | 7 | 7.720 | -0.720 | 11.53 | 1.40 |
| F10 | 1 | 0.097 0.710 0.136 | 7 | 7.774 | -0.774 | 12.07 | 1.42 |
| F11 | 1 | 0.359 0.907 0.181 | 7 | 7.776 | -0.776 | 11.71 | 1.41 |
| F12 | 1 | 0.877 0.430 0.141 | 7 | 7.775 | -0.775 | 12.00 | 1.42 |
| F13 | 1 | 0.555 0.912 0.666 | 7 | 7.766 | -0.766 | 11.69 | 1.41 |
| F14 | 1 | 0.240 0.112 0.332 | 7 | 7.773 | -0.773 | 11.33 | 1.39 |
| F15 | 1 | 0.796 0.544 0.335 | 7 | 7.773 | -0.773 | 12.40 | 1.44 |
| F16 | 1 | 0.458 0.776 0.999 | 7 | 7.774 | -0.774 | 11.96 | 1.42 |
| F17 | 1 | 0.307 0.425 0.152 | 7 | 7.776 | -0.776 | 11.69 | 1.41 |
| F18 | 1 | 0.788 0.903 0.192 | 7 | 7.775 | -0.775 | 12.01 | 1.42 |
| F19 | 1 | 0.569 0.622 0.197 | 7 | 7.774 | -0.774 | 12.09 | 1.42 |
| F20 | 1 | 0.897 0.547 0.535 | 7 | 7.720 | -0.720 | 11.53 | 1.40 |
| F21 | 1 | 0.089 0.150 0.151 | 7 | 7.777 | -0.777 | 11.63 | 1.41 |
| F22 | 1 | 0.432 0.050 0.483 | 7 | 7.773 | -0.773 | 11.96 | 1.42 |
| F23 | 1 | 0.700 0.247 0.537 | 7 | 7.729 | -0.729 | 12.01 | 1.42 |
| F24 | 1 | 0.213 0.763 0.476 | 7 | 7.769 | -0.769 | 11.66 | 1.41 |
| F25 | 1 | 0.897 0.199 0.999 | 7 | 7.771 | -0.771 | 11.93 | 1.42 |
| F26 | 1 | 0.522 0.458 0.666 | 7 | 7.733 | -0.733 | 11.69 | 1.41 |
| F27 | 1 | 0.143 0.876 0.667 | 7 | 7.732 | -0.732 | 11.68 | 1.41 |
| F28 | 1 | 0.768 0.134 0.334 | 7 | 7.772 | -0.772 | 11.93 | 1.42 |
| F29 | 1 | 0.652 0.770 0.471 | 7 | 7.772 | -0.772 | 11.81 | 1.41 |
| F30 | 1 | 0.151 0.249 0.508 | 7 | 7.774 | -0.774 | 11.89 | 1.42 |
| F31 | 1 | 0.922 0.991 0.500 | 7 | 7.773 | -0.773 | 11.55 | 1.40 |
| F32 | 1 | 0.231 0.857 0.858 | 7 | 7.774 | -0.774 | 12.29 | 1.43 |
| F33 | 1 | 0.435 0.478 0.474 | 7 | 7.774 | -0.774 | 12.29 | 1.43 |
| F34 | 1 | 0.743 0.344 0.833 | 7 | 7.773 | -0.773 | 11.57 | 1.40 |
| F35 | 1 | 0.014 0.563 0.862 | 7 | 7.772 | -0.772 | 11.82 | 1.41 |
| F36 | 1 | 0.516 0.085 0.825 | 7 | 7.773 | -0.773 | 11.88 | 1.42 |

For an error bar the charges were found again in r²SCAN with lighter settings: 500 eV, a 2×2×1 mesh, a grid of 120×120×192 points and no rVV10.

```
* Integrated atomic properties
# Integrable properties 1 to 4
# Id   cp   ncp   Name  Z   mult     Volume            Pop             Lap          electrons
  1    1    1      F    9   --   8.05619184E+01  9.89109237E+00 -3.08205823E+00  7.77379527E+00
  2    2    2      F    9   --   8.34753835E+01  9.72052500E+00 -8.52180540E-01  7.77271342E+00
  3    3    3      F    9   --   7.62394247E+01  9.78980146E+00 -2.64881963E+00  7.77169941E+00
  4    4    4      F    9   --   7.87825486E+01  9.74289761E+00  5.68421507E+00  7.76532271E+00
  5    5    5      F    9   --   8.10940326E+01  9.72527498E+00  8.74699507E+00  7.73074497E+00
  6    6    6      F    9   --   7.86156148E+01  9.71627117E+00  1.47624158E+00  7.76923031E+00
  7    7    7      F    9   --   8.07011598E+01  1.00029369E+01 -6.07065943E+00  7.77366604E+00
  8    8    8      F    9   --   7.83522868E+01  9.91043206E+00 -3.01388112E+01  7.77731157E+00
  9    9    9      F    9   --   7.77789806E+01  9.68404961E+00  6.17286758E+00  7.72148079E+00
  10   10   10     F    9   --   8.13966471E+01  9.75081951E+00 -4.50388412E+00  7.77404586E+00
  11   11   11     F    9   --   7.89452882E+01  9.84444312E+00 -3.47428861E+01  7.77580671E+00
  12   12   12     F    9   --   8.10029079E+01  9.74456068E+00 -1.42353508E+01  7.77588509E+00
  13   13   13     F    9   --   7.87092217E+01  9.71766810E+00  6.23095248E+00  7.76536966E+00
  14   14   14     F    9   --   7.61898040E+01  9.72862167E+00 -1.59694413E+00  7.77150497E+00
  15   15   15     F    9   --   8.34876728E+01  9.72269302E+00 -1.06342921E+00  7.77267790E+00
  16   16   16     F    9   --   8.05472257E+01  9.84891495E+00 -6.51038338E-01  7.77392493E+00
  17   17   17     F    9   --   7.88147622E+01  9.87791860E+00 -3.35918086E+01  7.77570931E+00
  18   18   18     F    9   --   8.10216148E+01  9.73176697E+00 -1.62801475E+01  7.77587070E+00
  19   19   19     F    9   --   8.14989887E+01  9.75971223E+00 -9.55275759E+00  7.77397817E+00
  20   20   20     F    9   --   7.78229425E+01  9.66721253E+00  9.62658471E+00  7.72162390E+00
  21   21   21     F    9   --   7.83611140E+01  9.83033930E+00 -2.04053492E+01  7.77731762E+00
  22   22   22     F    9   --   8.06245184E+01  9.88035290E+00 -5.44412610E+00  7.77370976E+00
  23   23   23     F    9   --   8.10832845E+01  9.75643523E+00 -1.51361028E+00  7.73089999E+00
  24   24   24     F    9   --   7.85705889E+01  9.71672175E+00  1.24766899E+01  7.76918634E+00
  25   25   25     F    9   --   8.03088131E+01  9.74585303E+00 -8.18073475E+00  7.77095073E+00
  26   26   26     F    9   --   7.87492792E+01  9.73630748E+00 -2.42272263E+01  7.73364519E+00
  27   27   27     F    9   --   7.86658889E+01  9.82348810E+00 -3.24856862E+01  7.73334630E+00
  28   28   28     F    9   --   8.02774120E+01  9.82996992E+00 -3.44537516E+00  7.77098573E+00
  29   29   29     F    9   --   7.95872420E+01  9.71932018E+00 -1.78181865E+00  7.77233494E+00
  30   30   30     F    9   --   8.01548363E+01  9.76368158E+00  9.39761422E+00  7.77331248E+00
  31   31   31     F    9   --   7.78228923E+01  9.81864033E+00 -5.23965593E+00  7.77232721E+00
  32   32   32     F    9   --   8.28872367E+01  9.75794752E+00  2.11388567E+00  7.77490636E+00
  33   33   33     F    9   --   8.29091344E+01  9.76093585E+00  3.16586789E+00  7.77477324E+00
  34   34   34     F    9   --   7.79328067E+01  9.83154785E+00 -2.16937726E+01  7.77257099E+00
  35   35   35     F    9   --   7.96773303E+01  9.71524553E+00 -5.97977928E-01  7.77220966E+00
  36   36   36     F    9   --   8.00941281E+01  9.74702385E+00  5.86177547E+00  7.77313189E+00
  37   37   37     K    19  --   1.10921796E+02  2.26165452E+01 -4.02520654E+01  8.11348522E+00
  38   38   38     Zn   30  --   5.72564284E+01  2.71979537E+01  9.63614948E+00  1.04911996E+01
  39   39   39     Zn   30  --   5.49959151E+01  4.35854452E+01  6.79317113E+01  1.04949111E+01
  40   40   40     Zn   30  --   5.74533493E+01  4.30843837E+01  3.21641262E+01  1.04913897E+01
  41   41   41     Zn   30  --   5.63677090E+01  4.08336915E+01  3.43438462E+01  1.04935309E+01
  42   42   42     Zn   30  --   5.66233518E+01  4.44203084E+01  4.51568082E+01  1.04943477E+01
  43   43   43     Zn   30  --   5.73702856E+01  2.77323071E+01  1.34067091E+00  1.04925055E+01
  44   44   44     Zn   30  --   5.67063543E+01  2.94193482E+01  1.17964374E+01  1.04896312E+01
  45   45   45     Zn   30  --   5.72629917E+01  2.78537203E+01 -7.84835413E-01  1.04894406E+01
  46   46   46     Zn   30  --   5.72341504E+01  2.71348658E+01  7.70716690E+00  1.04912979E+01
  47   47   47     Zn   30  --   5.73762091E+01  2.82041740E+01  2.20230484E+00  1.04925047E+01
  48   48   48     Zn   30  --   5.67202013E+01  3.21960441E+01  1.97012384E+01  1.04893873E+01
  49   49   49     Zn   30  --   5.72590474E+01  2.93541660E+01  3.49365918E+00  1.04893873E+01
  50   50   50     Ag   47  --   1.21340555E+02  4.44519343E+01 -3.34901535E-01  1.82072632E+01
  51   51   51     Ag   47  --   1.22040599E+02  4.45977320E+01 -1.76425037E+00  1.82056072E+01
  52   52   52     Ag   47  --   1.21354810E+02  4.45322156E+01 -6.72994023E-01  1.82072525E+01
  53   53   53     Ag   47  --   1.22015350E+02  4.45726639E+01  1.43458753E-01  1.82054656E+01
  54   54   54     Ag   47  --   1.22211038E+02  4.47665537E+01 -9.92145309E+00  1.82063702E+01
  55   55   55     Ag   47  --   1.22158881E+02  4.62160802E+01 -1.13243800E+01  1.82063860E+01
  56   56   56     Au   79  --   1.40480820E+02  1.58927875E+02 -2.98476968E-01  1.83191572E+01
  57   57   57     Au   79  --   1.44935711E+02  1.66087052E+02 -2.34562045E+01  1.83388614E+01
  58   58   58     Au   79  --   1.41910051E+02  3.09093425E+02  6.25478738E+01  1.83246233E+01
  59   59   59     Tl   81  --   1.50323466E+02  7.40761992E+01  1.78864377E+00  1.41039689E+01
  60   60   60     Tl   81  --   1.50368343E+02  7.35341970E+01  1.92788482E+00  1.41040569E+01
------------------------------------------------------------------------------------------------
  Sum                            5.12543234E+03  1.82650030E+03 -2.19346541E-10  6.06000001E+02
```

critic2 took 10.6 s, reading the grids included, with 16 threads (AMD EPYC).

Then they were found with those settings in the hybrid HSE06.

```
       N       E                     dE             d eps       ncg     rms          rms(c)
DAV:   1    -0.255056899776E+03   -0.25506E+03   -0.47328E+00  4584   0.543E+01    0.929E+00
DAV:   2    -0.255248169980E+03   -0.19127E+00   -0.18003E+00  4320   0.591E+00    0.733E+00
DAV:   3    -0.255248937182E+03   -0.76720E-03   -0.10673E-01  4528   0.289E+00    0.547E+00
DAV:   4    -0.255245464840E+03    0.34723E-02   -0.17812E-02  3600   0.162E+00    0.397E+00
DAV:   5    -0.255244270072E+03    0.11948E-02   -0.31792E-03  1648   0.653E-01    0.288E+00
DAV:   6    -0.255243871014E+03    0.39906E-03   -0.19790E-03  1536   0.292E-01    0.220E+00
DAV:   7    -0.255243769690E+03    0.10132E-03   -0.14888E-03  1512   0.228E-01    0.162E+00
DAV:   8    -0.255243727414E+03    0.42276E-04   -0.88908E-04  1472   0.261E-01    0.128E+00
DAV:   9    -0.255243752830E+03   -0.25416E-04   -0.83341E-04  1472   0.176E-01    0.965E-01
DAV:  10    -0.255243781815E+03   -0.28984E-04   -0.56552E-04  1472   0.220E-01    0.754E-01
DAV:  11    -0.255243811045E+03   -0.29231E-04   -0.40776E-04  1464   0.152E-01    0.601E-01
DAV:  12    -0.255243843917E+03   -0.32872E-04   -0.35517E-04  1440   0.148E-01    0.450E-01
DAV:  13    -0.255243866697E+03   -0.22780E-04   -0.23817E-04  1400   0.143E-01    0.361E-01
DAV:  14    -0.255243888206E+03   -0.21508E-04   -0.20175E-04  1376   0.111E-01
   1 F= -.25524389E+03 E0= -.25524389E+03  d E =-.339204E-55
```

```
* Integrated atomic properties
# Integrable properties 1 to 4
# Id   cp   ncp   Name  Z   mult     Volume            Pop             Lap          electrons
  1    1    1      F    9   --   8.10696262E+01  9.90466761E+00 -1.16225632E+00  7.78720034E+00
  2    2    2      F    9   --   8.40191165E+01  9.73410559E+00 -8.19984263E-01  7.78604069E+00
  3    3    3      F    9   --   7.66824581E+01  9.80259439E+00 -3.07909162E+00  7.78420426E+00
  4    4    4      F    9   --   7.92928423E+01  9.75623111E+00  3.17103511E+00  7.77841031E+00
  5    5    5      F    9   --   8.16309858E+01  9.74137990E+00  1.02778530E+01  7.74650758E+00
  6    6    6      F    9   --   7.91505821E+01  9.73059977E+00 -4.45115173E+00  7.78330155E+00
  7    7    7      F    9   --   8.11195122E+01  1.00145259E+01 -5.93030989E+00  7.78505214E+00
  8    8    8      F    9   --   7.88277120E+01  9.92340178E+00 -3.09812382E+01  7.79009658E+00
  9    9    9      F    9   --   7.84049059E+01  9.70189495E+00  4.92542689E+00  7.73904788E+00
  10   10   10     F    9   --   8.19015994E+01  9.76421959E+00 -5.82918547E+00  7.78721302E+00
  11   11   11     F    9   --   7.94270305E+01  9.85733937E+00 -3.56765153E+01  7.78850344E+00
  12   12   12     F    9   --   8.15127071E+01  9.75804971E+00 -1.54689805E+01  7.78913361E+00
  13   13   13     F    9   --   7.92177308E+01  9.73103564E+00  4.92076660E+00  7.77847601E+00
  14   14   14     F    9   --   7.66336317E+01  9.74144891E+00 -1.89593050E+00  7.78405388E+00
  15   15   15     F    9   --   8.40319757E+01  9.73624841E+00 -1.28830957E+00  7.78600928E+00
  16   16   16     F    9   --   8.10539300E+01  9.86251612E+00  7.20803541E-01  7.78730386E+00
  17   17   17     F    9   --   7.92941801E+01  9.89082088E+00 -3.35749971E+01  7.78841994E+00
  18   18   18     F    9   --   8.15318655E+01  9.74523947E+00 -1.71623805E+01  7.78910636E+00
  19   19   19     F    9   --   8.20053767E+01  9.77310769E+00 -1.07788687E+01  7.78715181E+00
  20   20   20     F    9   --   7.84496985E+01  9.68507709E+00  8.48919166E+00  7.73921190E+00
  21   21   21     F    9   --   7.88374303E+01  9.84337192E+00 -2.08893620E+01  7.79012991E+00
  22   22   22     F    9   --   8.10448743E+01  9.89206251E+00 -4.96475215E+00  7.78520413E+00
  23   23   23     F    9   --   8.16200063E+01  9.77245520E+00  2.35587277E+00  7.74660509E+00
  24   24   24     F    9   --   7.91069900E+01  9.73105491E+00  1.04959228E+01  7.78330571E+00
  25   25   25     F    9   --   8.08090359E+01  9.75928924E+00 -8.28043600E+00  7.78410952E+00
  26   26   26     F    9   --   7.92951267E+01  9.75245959E+00 -2.96980885E+01  7.74953227E+00
  27   27   27     F    9   --   7.92118643E+01  9.83958849E+00 -3.34874532E+01  7.74924683E+00
  28   28   28     F    9   --   8.07781947E+01  9.84335782E+00 -2.57950832E+00  7.78416640E+00
  29   29   29     F    9   --   8.01265164E+01  9.73316608E+00  1.02118732E+00  7.78597567E+00
  30   30   30     F    9   --   8.06322660E+01  9.77627366E+00  8.76295045E+00  7.78563683E+00
  31   31   31     F    9   --   7.84040058E+01  9.83360443E+00  2.44448163E-01  7.78710366E+00
  32   32   32     F    9   --   8.33329174E+01  9.76926980E+00 -1.41797375E-01  7.78596835E+00
  33   33   33     F    9   --   8.33561831E+01  9.77228092E+00  1.49102915E+00  7.78589396E+00
  34   34   34     F    9   --   7.85140376E+01  9.84659975E+00 -1.71907668E+01  7.78740403E+00
  35   35   35     F    9   --   8.02155519E+01  9.72902740E+00  1.65092041E+00  7.78576541E+00
  36   36   36     F    9   --   8.05694944E+01  9.75959786E+00  5.24666278E+00  7.78538694E+00
  37   37   37     K    19  --   1.11023710E+02  2.26114346E+01 -3.64710516E+01  8.10807727E+00
  38   38   38     Zn   30  --   5.65436125E+01  2.71796129E+01  8.55659120E+00  1.04731680E+01
  39   39   39     Zn   30  --   5.43831348E+01  4.35688957E+01  7.00184840E+01  1.04789316E+01
  40   40   40     Zn   30  --   5.67373090E+01  4.30657372E+01  3.37780565E+01  1.04732779E+01
  41   41   41     Zn   30  --   5.56959117E+01  4.08159974E+01  3.41468011E+01  1.04762851E+01
  42   42   42     Zn   30  --   5.59427853E+01  4.44021083E+01  4.78757898E+01  1.04767143E+01
  43   43   43     Zn   30  --   5.66366698E+01  2.77138343E+01  7.11636724E-01  1.04743727E+01
  44   44   44     Zn   30  --   5.60148983E+01  2.94014257E+01  1.19172930E+01  1.04719516E+01
  45   45   45     Zn   30  --   5.65394374E+01  2.78352874E+01 -6.88132177E-01  1.04713428E+01
  46   46   46     Zn   30  --   5.65220744E+01  2.71165135E+01  7.42864120E+00  1.04732738E+01
  47   47   47     Zn   30  --   5.66405187E+01  2.81857034E+01  1.65177985E+00  1.04743165E+01
  48   48   48     Zn   30  --   5.60324923E+01  3.21780851E+01  2.03325394E+01  1.04718422E+01
  49   49   49     Zn   30  --   5.65383286E+01  2.93357657E+01  3.59121795E+00  1.04713549E+01
  50   50   50     Ag   47  --   1.20438297E+02  4.44316052E+01 -1.67351569E-01  1.81872372E+01
  51   51   51     Ag   47  --   1.21152216E+02  4.45773466E+01 -1.87729435E+00  1.81856373E+01
  52   52   52     Ag   47  --   1.20452557E+02  4.45118680E+01 -5.54460060E-01  1.81872306E+01
  53   53   53     Ag   47  --   1.21126558E+02  4.45522739E+01 -8.44563044E-01  1.81855084E+01
  54   54   54     Ag   47  --   1.21306733E+02  4.47459036E+01 -9.63439300E+00  1.81860686E+01
  55   55   55     Ag   47  --   1.21255633E+02  4.61954433E+01 -1.23077268E+01  1.81861519E+01
  56   56   56     Au   79  --   1.39271686E+02  1.58890880E+02  3.99350243E+00  1.82837065E+01
  57   57   57     Au   79  --   1.43816136E+02  1.66055373E+02 -2.19147984E+01  1.83087431E+01
  58   58   58     Au   79  --   1.40715263E+02  3.09058685E+02  5.62596989E+01  1.82922604E+01
  59   59   59     Tl   81  --   1.49745021E+02  7.40499772E+01  3.02278947E+00  1.40783029E+01
  60   60   60     Tl   81  --   1.49789399E+02  7.35079849E+01  2.73224298E+00  1.40783666E+01
------------------------------------------------------------------------------------------------
  Sum                            5.12543234E+03  1.82649570E+03  3.22102345E-11  6.06000001E+02
```

The error bar is the root of the sum of the squares of the two changes in each element's mean. It covers the settings and the choice between these two functionals, and not the choice of how to divide space.

| Element | First run (e) | Lighter settings (e) | HSE06 (e) | ± |
| --- | --- | --- | --- | --- |
| K | +0.888 | +0.886 | +0.892 | 0.006 |
| Tl | +0.901 | +0.896 | +0.922 | 0.026 |
| Zn | +1.507 | +1.508 | +1.526 | 0.018 |
| Ag | +0.794 | +0.794 | +0.814 | 0.020 |
| Au | +0.672 | +0.672 | +0.705 | 0.033 |
| F | -0.765 | -0.765 | -0.779 | 0.014 |

Hirshfeld's rule divides space otherwise. It shares the density at each point among the atoms in proportion to their free, neutral densities, and usually gives smaller charges. Here it was applied to the smooth valence density of the first run.

```
* Integrated atomic properties
# Integrable properties 1 to 4
# Id   cp   ncp   Name  Z   mult     Volume            Pop             Lap          electrons
  1    1    1      F    9   --   5.62002618E+01  9.24302553E+00 -2.08070063E+00  7.24230995E+00
  2    2    2      F    9   --   5.77376908E+01  9.22369698E+00 -2.05412404E+00  7.24585823E+00
  3    3    3      F    9   --   5.41209401E+01  9.22867567E+00 -2.10185040E+00  7.23557075E+00
  4    4    4      F    9   --   5.65925829E+01  9.31085827E+00 -2.01391279E+00  7.25177322E+00
  5    5    5      F    9   --   5.68080336E+01  9.21298484E+00 -2.05036167E+00  7.21014721E+00
  6    6    6      F    9   --   5.54607493E+01  9.26197081E+00 -2.07362433E+00  7.23896834E+00
  7    7    7      F    9   --   5.67716822E+01  9.23536540E+00 -2.05261540E+00  7.24794333E+00
  8    8    8      F    9   --   5.49280435E+01  9.23441637E+00 -2.09909659E+00  7.23725063E+00
  9    9    9      F    9   --   5.51761656E+01  9.18173238E+00 -2.07103581E+00  7.20225917E+00
  10   10   10     F    9   --   5.65972161E+01  9.25006629E+00 -2.06333866E+00  7.24305503E+00
  11   11   11     F    9   --   5.52327677E+01  9.21494796E+00 -2.08899053E+00  7.23753908E+00
  12   12   12     F    9   --   5.63369042E+01  9.26803042E+00 -2.07250445E+00  7.24234951E+00
  13   13   13     F    9   --   5.65594673E+01  9.26733432E+00 -2.01210651E+00  7.25193764E+00
  14   14   14     F    9   --   5.40933508E+01  9.22279234E+00 -2.10097606E+00  7.23542114E+00
  15   15   15     F    9   --   5.77403295E+01  9.22218055E+00 -2.05374090E+00  7.24583806E+00
  16   16   16     F    9   --   5.62000967E+01  9.23450448E+00 -2.07966438E+00  7.24245859E+00
  17   17   17     F    9   --   5.51710229E+01  9.22975941E+00 -2.09051059E+00  7.23748907E+00
  18   18   18     F    9   --   5.63403918E+01  9.24571700E+00 -2.07219317E+00  7.24221587E+00
  19   19   19     F    9   --   5.66548004E+01  9.24954114E+00 -2.06235901E+00  7.24318317E+00
  20   20   20     F    9   --   5.52045234E+01  9.18893459E+00 -2.07106501E+00  7.20260593E+00
  21   21   21     F    9   --   5.49276787E+01  9.22648442E+00 -2.09942787E+00  7.23713816E+00
  22   22   22     F    9   --   5.67423696E+01  9.27463222E+00 -2.05329453E+00  7.24818216E+00
  23   23   23     F    9   --   5.67880932E+01  9.19914528E+00 -2.05175528E+00  7.20996076E+00
  24   24   24     F    9   --   5.54332157E+01  9.26294480E+00 -2.07482911E+00  7.23881189E+00
  25   25   25     F    9   --   5.62251308E+01  9.23436553E+00 -2.06763818E+00  7.24269295E+00
  26   26   26     F    9   --   5.61748465E+01  9.25253357E+00 -2.06059794E+00  7.21541136E+00
  27   27   27     F    9   --   5.61262775E+01  9.21941224E+00 -2.06068655E+00  7.21493981E+00
  28   28   28     F    9   --   5.62155580E+01  9.22670312E+00 -2.06680475E+00  7.24288413E+00
  29   29   29     F    9   --   5.58429635E+01  9.35726244E+00 -2.08072854E+00  7.23999689E+00
  30   30   30     F    9   --   5.66635199E+01  9.27516716E+00 -2.03667187E+00  7.25109646E+00
  31   31   31     F    9   --   5.53740012E+01  9.26123650E+00 -2.05699159E+00  7.24630055E+00
  32   32   32     F    9   --   5.74913107E+01  9.24122340E+00 -2.06232402E+00  7.24315334E+00
  33   33   33     F    9   --   5.74848635E+01  9.23837876E+00 -2.06355575E+00  7.24281933E+00
  34   34   34     F    9   --   5.54484391E+01  9.24531965E+00 -2.05490348E+00  7.24721497E+00
  35   35   35     F    9   --   5.58754758E+01  9.38072556E+00 -2.08151863E+00  7.23964241E+00
  36   36   36     F    9   --   5.66092366E+01  9.25400235E+00 -2.03724175E+00  7.25043663E+00
  37   37   37     K    19  --   1.49046205E+02  2.10182844E+01  3.51150834E+00  8.84448263E+00
  38   38   38     Zn   30  --   1.03220623E+02  2.87091041E+01  4.00303892E+00  1.15786309E+01
  39   39   39     Zn   30  --   9.78855334E+01  3.73093986E+01  3.98369718E+00  1.15984636E+01
  40   40   40     Zn   30  --   1.04531813E+02  3.70131203E+01  3.95787138E+00  1.15764562E+01
  41   41   41     Zn   30  --   1.01284885E+02  3.57777247E+01  3.96604551E+00  1.15861974E+01
  42   42   42     Zn   30  --   1.01852684E+02  3.77563080E+01  3.95536457E+00  1.15840849E+01
  43   43   43     Zn   30  --   1.04926065E+02  2.87301100E+01  4.00959153E+00  1.15767339E+01
  44   44   44     Zn   30  --   1.01687420E+02  3.02915627E+01  4.01020336E+00  1.15818707E+01
  45   45   45     Zn   30  --   1.03532091E+02  2.91947392E+01  3.99845006E+00  1.15765297E+01
  46   46   46     Zn   30  --   1.03117587E+02  2.87867417E+01  4.00233990E+00  1.15788358E+01
  47   47   47     Zn   30  --   1.04921028E+02  2.86894732E+01  4.00989622E+00  1.15766013E+01
  48   48   48     Zn   30  --   1.01753965E+02  2.97201196E+01  4.01264070E+00  1.15816534E+01
  49   49   49     Zn   30  --   1.03497269E+02  3.02377062E+01  3.99231754E+00  1.15765578E+01
  50   50   50     Ag   47  --   1.47346126E+02  4.51608712E+01  2.03432050E+00  1.86821820E+01
  51   51   51     Ag   47  --   1.48011844E+02  4.54100769E+01  2.02175926E+00  1.86810011E+01
  52   52   52     Ag   47  --   1.47353966E+02  4.52520795E+01  2.03448621E+00  1.86820483E+01
  53   53   53     Ag   47  --   1.48005502E+02  4.52900666E+01  2.02221590E+00  1.86809068E+01
  54   54   54     Ag   47  --   1.48171904E+02  4.50740009E+01  2.04561630E+00  1.86834223E+01
  55   55   55     Ag   47  --   1.48110018E+02  4.51227576E+01  2.04731035E+00  1.86837853E+01
  56   56   56     Au   79  --   1.56918789E+02  1.20371061E+02  1.63235179E+00  1.86928420E+01
  57   57   57     Au   79  --   1.59464936E+02  1.24369964E+02  1.65411413E+00  1.87204502E+01
  58   58   58     Au   79  --   1.58095882E+02  2.03755655E+02  1.58411802E+00  1.87069233E+01
  59   59   59     Tl   81  --   1.81646907E+02  7.65550099E+01  2.94235434E+00  1.47112723E+01
  60   60   60     Tl   81  --   1.81699300E+02  7.64637344E+01  2.94212877E+00  1.47112145E+01
------------------------------------------------------------------------------------------------
  Sum                            5.12543234E+03  1.60893574E+03  2.37852404E-10  6.06000002E+02
```

critic2 took 40.0 s, reading the grids included, with 16 threads (AMD EPYC).

| Element | Valence | Mean N | Hirshfeld charge (e) | Bader charge (e) |
| --- | --- | --- | --- | --- |
| K | 9 | 8.845 | +0.155 | +0.888 |
| Tl | 15 | 14.711 | +0.289 | +0.901 |
| Zn | 12 | 11.581 | +0.419 | +1.507 |
| Ag | 19 | 18.682 | +0.318 | +0.794 |
| Au | 19 | 18.707 | +0.293 | +0.672 |
| F | 7 | 7.237 | -0.237 | -0.765 |

The nominal charges are oxidation states that were assumed with the composition, and not calculated, so they need not be this structure's. Against them the mean Bader charges are K +0.89 for +1 (89%), Tl +0.90 for +1 (90%), Zn +1.51 for +2 (75%), Ag +0.79 for +1 (79%), Au +0.67 for +1 (67%) and F -0.77 for -1 (77%).

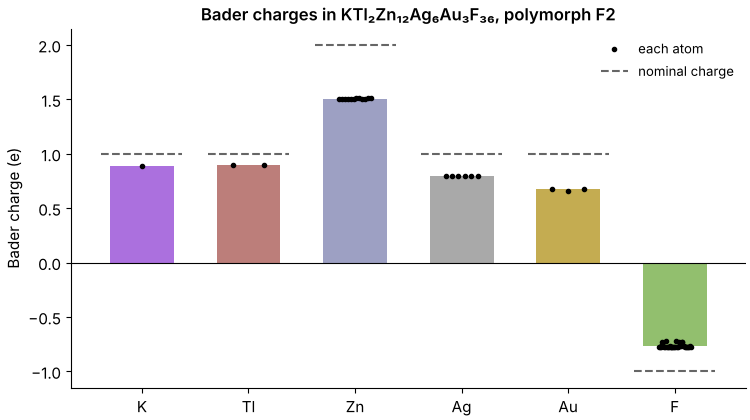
Ordering F2-128 (P-1). The Bader charge of each atom (dots) and each element's mean (bars), with the assumed nominal charges (dashed).

Neighbours are pairs with no third atom in the sphere that they span, and within 1.2 times either atom's nearest distance, with each distance scaled by the two covalent radii. A contact with under a fifth of the density of the densest one between the same elements is left out, as is one whose line dips twice. Along each pair's straight line the density of all electrons was interpolated, and its least value found. That lies close to the bond critical point of an unbent bond. It is low where closed shells touch, and higher where electrons are shared. Its place divides the distance into two radii.

| Pair | Distance (Å) | In the cell | Least density (e/Å³) | First radius (Å) | Second radius (Å) |
| --- | --- | --- | --- | --- | --- |
| Zn2–F3 | 1.984 | 1 | 0.502 | 0.97 | 1.01 |
| Zn2–F14 | 1.984 | 1 | 0.500 | 0.97 | 1.01 |
| Zn12–F13 | 1.988 | 1 | 0.494 | 0.97 | 1.01 |
| Zn8–F4 | 1.989 | 1 | 0.494 | 0.97 | 1.01 |
| Zn6–F33 | 1.991 | 1 | 0.494 | 0.98 | 1.02 |
| Zn10–F32 | 1.991 | 1 | 0.493 | 0.98 | 1.02 |
| Zn1–F4 | 1.993 | 1 | 0.487 | 0.98 | 1.02 |
| Zn9–F13 | 1.995 | 1 | 0.485 | 0.98 | 1.02 |
| Zn4–F21 | 2.001 | 1 | 0.480 | 0.98 | 1.02 |
| Zn4–F8 | 2.001 | 1 | 0.479 | 0.98 | 1.02 |
| Zn9–F31 | 2.002 | 1 | 0.477 | 0.98 | 1.02 |
| Zn12–F36 | 2.002 | 1 | 0.479 | 0.98 | 1.02 |
| Zn1–F7 | 2.003 | 1 | 0.478 | 0.98 | 1.02 |
| Zn5–F17 | 2.004 | 1 | 0.476 | 0.98 | 1.02 |
| Zn8–F30 | 2.004 | 1 | 0.475 | 0.98 | 1.02 |
| Zn9–F22 | 2.004 | 1 | 0.477 | 0.98 | 1.02 |
| Zn1–F34 | 2.005 | 1 | 0.474 | 0.98 | 1.02 |
| Zn5–F11 | 2.005 | 1 | 0.475 | 0.98 | 1.02 |
| Zn10–F35 | 2.006 | 1 | 0.476 | 0.98 | 1.02 |
| Zn6–F29 | 2.007 | 1 | 0.475 | 0.98 | 1.02 |
| Zn7–F31 | 2.008 | 1 | 0.470 | 0.98 | 1.02 |
| Zn7–F30 | 2.008 | 1 | 0.470 | 0.98 | 1.02 |
| Zn11–F36 | 2.010 | 1 | 0.467 | 0.98 | 1.03 |
| Zn10–F2 | 2.012 | 1 | 0.469 | 0.99 | 1.03 |
| Zn11–F34 | 2.012 | 1 | 0.465 | 0.99 | 1.03 |
| Zn6–F15 | 2.013 | 1 | 0.470 | 0.99 | 1.03 |
| Zn8–F24 | 2.018 | 1 | 0.460 | 0.99 | 1.03 |
| Zn3–F12 | 2.020 | 1 | 0.459 | 0.99 | 1.03 |
| Zn3–F18 | 2.020 | 1 | 0.458 | 0.99 | 1.03 |
| Zn12–F6 | 2.021 | 1 | 0.457 | 0.99 | 1.03 |
| Zn2–F8 | 2.024 | 1 | 0.452 | 0.99 | 1.03 |
| Zn2–F21 | 2.025 | 1 | 0.451 | 0.99 | 1.03 |
| Zn8–F1 | 2.025 | 1 | 0.453 | 0.99 | 1.03 |
| Zn12–F16 | 2.025 | 1 | 0.453 | 0.99 | 1.03 |
| Zn11–F6 | 2.028 | 1 | 0.449 | 0.99 | 1.03 |
| Zn7–F24 | 2.029 | 1 | 0.447 | 0.99 | 1.03 |
| Zn2–F11 | 2.031 | 1 | 0.445 | 1.00 | 1.04 |
| Zn1–F35 | 2.032 | 1 | 0.443 | 1.00 | 1.04 |
| Zn2–F17 | 2.034 | 1 | 0.442 | 1.00 | 1.04 |
| Zn9–F29 | 2.034 | 1 | 0.442 | 1.00 | 1.04 |
| Zn11–F3 | 2.034 | 1 | 0.438 | 1.00 | 1.04 |
| Zn3–F19 | 2.036 | 1 | 0.440 | 1.00 | 1.04 |
| Zn3–F10 | 2.036 | 1 | 0.441 | 1.00 | 1.04 |
| Zn7–F14 | 2.036 | 1 | 0.437 | 1.00 | 1.04 |
| Zn9–F28 | 2.036 | 1 | 0.441 | 1.00 | 1.04 |
| Zn1–F25 | 2.037 | 1 | 0.440 | 1.00 | 1.04 |
| Zn8–F33 | 2.038 | 1 | 0.436 | 1.00 | 1.04 |
| Zn11–F7 | 2.039 | 1 | 0.436 | 1.00 | 1.04 |
| Zn12–F32 | 2.040 | 1 | 0.434 | 1.00 | 1.04 |
| Zn4–F25 | 2.041 | 1 | 0.435 | 1.00 | 1.04 |
| Zn7–F22 | 2.041 | 1 | 0.434 | 1.00 | 1.04 |
| Zn4–F28 | 2.043 | 1 | 0.433 | 1.00 | 1.04 |
| Zn6–F23 | 2.043 | 1 | 0.435 | 1.00 | 1.04 |
| Zn4–F18 | 2.044 | 1 | 0.431 | 1.00 | 1.04 |
| Zn5–F1 | 2.045 | 1 | 0.430 | 1.00 | 1.04 |
| Zn4–F12 | 2.046 | 1 | 0.429 | 1.00 | 1.04 |
| Zn10–F5 | 2.046 | 1 | 0.432 | 1.00 | 1.04 |
| Zn5–F10 | 2.047 | 1 | 0.430 | 1.00 | 1.04 |
| Zn5–F19 | 2.047 | 1 | 0.429 | 1.00 | 1.04 |
| Zn5–F16 | 2.047 | 1 | 0.428 | 1.00 | 1.04 |
| Zn7–F27 | 2.054 | 1 | 0.420 | 1.01 | 1.05 |
| Zn11–F26 | 2.054 | 1 | 0.421 | 1.01 | 1.05 |
| Zn3–F2 | 2.067 | 1 | 0.407 | 1.01 | 1.05 |
| Zn3–F15 | 2.068 | 1 | 0.407 | 1.01 | 1.05 |
| Zn10–F27 | 2.081 | 1 | 0.394 | 1.02 | 1.06 |
| Zn6–F26 | 2.082 | 1 | 0.393 | 1.02 | 1.06 |
| Zn6–F20 | 2.087 | 1 | 0.390 | 1.02 | 1.06 |
| Zn10–F9 | 2.087 | 1 | 0.390 | 1.02 | 1.06 |
| Zn12–F9 | 2.156 | 1 | 0.327 | 1.06 | 1.10 |
| Zn8–F20 | 2.157 | 1 | 0.326 | 1.06 | 1.10 |
| Zn9–F23 | 2.157 | 1 | 0.326 | 1.06 | 1.10 |
| Zn1–F5 | 2.159 | 1 | 0.324 | 1.06 | 1.10 |
| Au2–F9 | 2.144 | 1 | 0.531 | 1.14 | 1.01 |
| Au2–F20 | 2.146 | 1 | 0.528 | 1.14 | 1.01 |
| Au3–F5 | 2.198 | 1 | 0.469 | 1.19 | 1.01 |
| Au3–F23 | 2.200 | 1 | 0.468 | 1.19 | 1.01 |
| Au1–F27 | 2.241 | 1 | 0.427 | 1.21 | 1.03 |
| Au1–F26 | 2.243 | 1 | 0.425 | 1.21 | 1.03 |
| Au1–F4 | 2.650 | 1 | 0.186 | 1.46 | 1.19 |
| Au1–F13 | 2.651 | 1 | 0.186 | 1.46 | 1.19 |
| Ag3–F19 | 2.425 | 1 | 0.245 | 1.29 | 1.14 |
| Ag1–F10 | 2.426 | 1 | 0.245 | 1.29 | 1.14 |
| Ag2–F6 | 2.430 | 1 | 0.243 | 1.29 | 1.14 |
| Ag4–F24 | 2.430 | 1 | 0.242 | 1.29 | 1.14 |
| Ag2–F35 | 2.431 | 1 | 0.242 | 1.29 | 1.14 |
| Ag4–F29 | 2.434 | 1 | 0.240 | 1.29 | 1.14 |
| Ag1–F32 | 2.436 | 1 | 0.239 | 1.29 | 1.14 |
| Ag4–F18 | 2.437 | 1 | 0.239 | 1.29 | 1.15 |
| Ag2–F12 | 2.438 | 1 | 0.238 | 1.29 | 1.15 |
| Ag3–F33 | 2.439 | 1 | 0.237 | 1.29 | 1.15 |
| Ag6–F15 | 2.441 | 1 | 0.236 | 1.29 | 1.15 |
| Ag5–F2 | 2.444 | 1 | 0.234 | 1.30 | 1.15 |
| Ag1–F7 | 2.447 | 1 | 0.234 | 1.30 | 1.15 |
| Ag3–F22 | 2.447 | 1 | 0.233 | 1.30 | 1.15 |
| Ag5–F25 | 2.447 | 1 | 0.233 | 1.30 | 1.15 |
| Ag6–F28 | 2.448 | 1 | 0.232 | 1.30 | 1.15 |
| Ag2–F17 | 2.462 | 1 | 0.226 | 1.30 | 1.16 |
| Ag4–F11 | 2.465 | 1 | 0.225 | 1.31 | 1.16 |
| Ag5–F16 | 2.468 | 1 | 0.222 | 1.31 | 1.16 |
| Ag6–F1 | 2.468 | 1 | 0.222 | 1.31 | 1.16 |
| Ag6–F14 | 2.479 | 1 | 0.218 | 1.31 | 1.17 |
| Ag5–F3 | 2.485 | 1 | 0.215 | 1.32 | 1.17 |
| Ag1–F21 | 2.494 | 1 | 0.211 | 1.32 | 1.17 |
| Ag3–F8 | 2.498 | 1 | 0.209 | 1.32 | 1.17 |
| Ag3–F28 | 2.678 | 1 | 0.140 | 1.42 | 1.26 |
| Ag3–F14 | 2.678 | 1 | 0.140 | 1.42 | 1.26 |
| Ag1–F25 | 2.680 | 1 | 0.139 | 1.42 | 1.26 |
| Ag1–F3 | 2.685 | 1 | 0.138 | 1.42 | 1.26 |
| Ag5–F36 | 2.740 | 1 | 0.123 | 1.45 | 1.29 |
| Ag6–F17 | 2.741 | 1 | 0.123 | 1.45 | 1.29 |
| Ag5–F11 | 2.748 | 1 | 0.121 | 1.46 | 1.29 |
| Ag6–F30 | 2.757 | 1 | 0.119 | 1.46 | 1.30 |
| Ag2–F10 | 2.761 | 1 | 0.118 | 1.46 | 1.30 |
| Ag4–F19 | 2.768 | 1 | 0.116 | 1.47 | 1.30 |
| Ag4–F8 | 2.798 | 1 | 0.109 | 1.48 | 1.32 |
| Ag2–F21 | 2.804 | 1 | 0.108 | 1.49 | 1.32 |
| Ag6–F31 | 2.817 | 1 | 0.105 | 1.49 | 1.32 |
| Ag5–F34 | 2.824 | 1 | 0.104 | 1.50 | 1.33 |
| Ag4–F33 | 2.889 | 1 | 0.091 | 1.53 | 1.36 |
| Ag2–F32 | 2.899 | 1 | 0.089 | 1.54 | 1.36 |
| Ag4–F22 | 2.902 | 1 | 0.089 | 1.54 | 1.36 |
| Ag1–F16 | 2.904 | 1 | 0.089 | 1.54 | 1.36 |
| Ag3–F1 | 2.906 | 1 | 0.088 | 1.54 | 1.37 |
| Ag2–F7 | 2.909 | 1 | 0.088 | 1.54 | 1.37 |
| Ag6–F12 | 2.919 | 1 | 0.085 | 1.55 | 1.37 |
| Ag5–F18 | 2.923 | 1 | 0.084 | 1.55 | 1.37 |
| Tl2–F34 | 2.754 | 1 | 0.151 | 1.49 | 1.27 |
| Tl1–F31 | 2.757 | 1 | 0.150 | 1.49 | 1.27 |
| Tl1–F1 | 2.758 | 1 | 0.150 | 1.49 | 1.27 |
| Tl2–F16 | 2.759 | 1 | 0.149 | 1.49 | 1.27 |
| Tl1–F21 | 2.791 | 1 | 0.141 | 1.54 | 1.26 |
| Tl2–F8 | 2.793 | 1 | 0.140 | 1.54 | 1.26 |
| Tl2–F12 | 2.796 | 1 | 0.140 | 1.54 | 1.26 |
| Tl1–F18 | 2.797 | 1 | 0.139 | 1.54 | 1.26 |
| Tl1–F29 | 2.804 | 1 | 0.136 | 1.54 | 1.26 |
| Tl2–F35 | 2.809 | 1 | 0.135 | 1.54 | 1.26 |
| Tl1–F24 | 2.831 | 1 | 0.129 | 1.56 | 1.27 |
| Tl2–F6 | 2.836 | 1 | 0.128 | 1.56 | 1.28 |
| Tl1–F15 | 2.856 | 1 | 0.123 | 1.57 | 1.29 |
| Tl2–F2 | 2.858 | 1 | 0.123 | 1.57 | 1.29 |
| Tl1–F20 | 2.880 | 1 | 0.115 | 1.58 | 1.30 |
| Tl2–F9 | 2.880 | 1 | 0.115 | 1.58 | 1.30 |
| Tl2–F17 | 2.883 | 1 | 0.117 | 1.59 | 1.30 |
| Tl1–F11 | 2.884 | 1 | 0.117 | 1.59 | 1.30 |
| Tl2–F3 | 2.902 | 1 | 0.112 | 1.60 | 1.31 |
| Tl1–F14 | 2.909 | 1 | 0.111 | 1.60 | 1.31 |
| Tl2–F19 | 2.921 | 1 | 0.109 | 1.61 | 1.31 |
| Tl1–F10 | 2.922 | 1 | 0.109 | 1.61 | 1.31 |
| Tl2–F25 | 3.000 | 1 | 0.094 | 1.65 | 1.35 |
| Tl1–F28 | 3.002 | 1 | 0.094 | 1.65 | 1.35 |
| K–F13 | 2.684 | 1 | 0.108 | 1.40 | 1.29 |
| K–F4 | 2.685 | 1 | 0.108 | 1.40 | 1.29 |
| K–F7 | 2.733 | 1 | 0.097 | 1.42 | 1.31 |
| K–F22 | 2.735 | 1 | 0.096 | 1.42 | 1.31 |
| K–F26 | 2.777 | 1 | 0.086 | 1.44 | 1.33 |
| K–F27 | 2.778 | 1 | 0.086 | 1.44 | 1.33 |
| K–F30 | 2.799 | 1 | 0.084 | 1.46 | 1.34 |
| K–F36 | 2.811 | 1 | 0.081 | 1.46 | 1.35 |
| K–F32 | 2.871 | 1 | 0.070 | 1.49 | 1.38 |
| K–F23 | 2.881 | 1 | 0.067 | 1.50 | 1.38 |
| K–F33 | 2.881 | 1 | 0.069 | 1.50 | 1.38 |
| K–F5 | 2.885 | 1 | 0.067 | 1.50 | 1.38 |
| Tl1–Zn4 | 3.415 | 1 | 0.064 | 1.84 | 1.57 |
| Tl2–Zn4 | 3.417 | 1 | 0.064 | 1.85 | 1.57 |
| Tl2–Zn5 | 3.432 | 1 | 0.062 | 1.82 | 1.61 |
| Tl1–Zn2 | 3.442 | 1 | 0.062 | 1.82 | 1.62 |
| Tl2–Zn2 | 3.444 | 1 | 0.062 | 1.83 | 1.62 |
| Tl2–Zn3 | 3.448 | 1 | 0.061 | 1.83 | 1.62 |
| K–Zn7 | 3.390 | 1 | 0.043 | 1.66 | 1.73 |
| K–Zn11 | 3.393 | 1 | 0.043 | 1.66 | 1.73 |

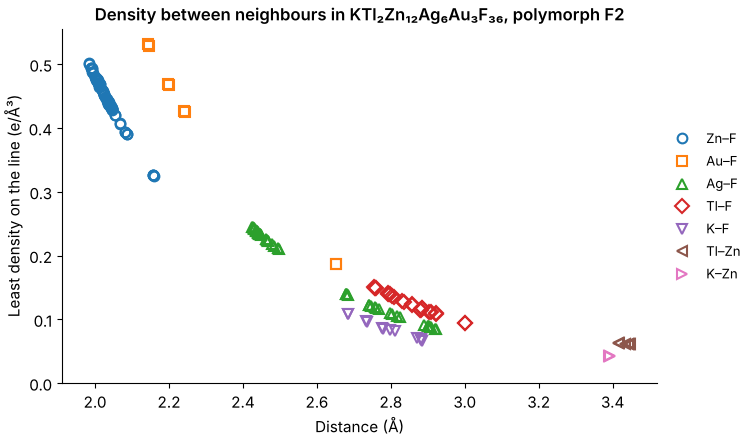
Ordering F2-128 (P-1). The least electron density on the straight line between each pair of neighbours, against their distance.

This is the density in e/Å³ along the densest contact of each pair of elements, against the share of the way from the first atom to the second.

| Share | Zn–F, 1.98 Å | Au–F, 2.14 Å | Ag–F, 2.43 Å | Tl–F, 2.75 Å | K–F, 2.68 Å | Tl–Zn, 3.41 Å | K–Zn, 3.39 Å |
| --- | --- | --- | --- | --- | --- | --- | --- |
| 0.15 | 42.4 | 59.8 | 19.4 | 23.1 | 4.91 | 12.6 | 3.75 |
| 0.20 | 19.7 | 19.9 | 12.2 | 10 | 3.48 | 4.42 | 2.09 |
| 0.25 | 8.2 | 10.3 | 6.22 | 4.27 | 2.15 | 1.61 | 0.939 |
| 0.30 | 3.46 | 5.31 | 2.9 | 1.87 | 1.16 | 0.666 | 0.391 |
| 0.35 | 1.59 | 2.69 | 1.36 | 0.887 | 0.587 | 0.311 | 0.162 |
| 0.40 | 0.845 | 1.41 | 0.675 | 0.462 | 0.295 | 0.16 | 0.076 |
| 0.45 | 0.564 | 0.81 | 0.374 | 0.263 | 0.161 | 0.0949 | 0.0474 |
| 0.50 | 0.503 | 0.572 | 0.26 | 0.174 | 0.112 | 0.0684 | 0.0438 |
| 0.55 | 0.584 | 0.538 | 0.253 | 0.151 | 0.119 | 0.0644 | 0.0529 |
| 0.60 | 0.824 | 0.667 | 0.336 | 0.188 | 0.183 | 0.0786 | 0.0747 |
| 0.65 | 1.3 | 1 | 0.55 | 0.308 | 0.331 | 0.118 | 0.119 |
| 0.70 | 2.14 | 1.66 | 1.01 | 0.59 | 0.655 | 0.224 | 0.23 |
| 0.75 | 3.59 | 2.87 | 1.96 | 1.24 | 1.37 | 0.535 | 0.551 |
| 0.80 | 5.98 | 5.02 | 3.83 | 2.67 | 2.9 | 1.7 | 1.76 |
| 0.85 | 9.4 | 8.37 | 7.22 | 5.68 | 6.02 | 7.02 | 7.25 |

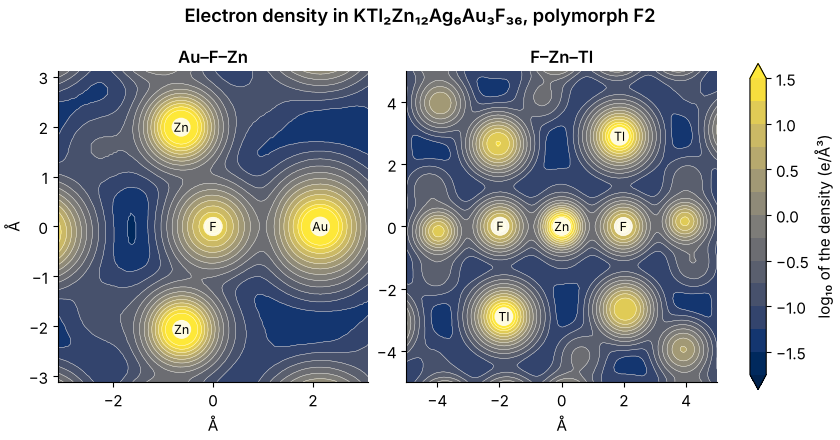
Ordering F2-128 (P-1). The density of all electrons in planes through Au–F–Zn and F–Zn–Tl, with contours a quarter of a decade apart. Atoms within 0.35 Å of a plane are labelled.

The electron localisation function, ELF, is near 1 where electrons pair, 0.5 in a uniform gas, and near 0 between closed shells. It was found from the smooth valence orbitals on a grid of 48×48×80 points, so it is only qualitative near a nucleus, and means nothing inside the cores. These are its values along the same lines.

| Share | Zn–F | Au–F | Ag–F | Tl–F | K–F | Tl–Zn | K–Zn |
| --- | --- | --- | --- | --- | --- | --- | --- |
| 0.25 | 0.04 | 0.61 | 0.61 | 0.18 | 0.88 | 0.33 | 0.84 |
| 0.30 | 0.08 | 0.54 | 0.54 | 0.30 | 0.85 | 0.41 | 0.70 |
| 0.35 | 0.13 | 0.43 | 0.41 | 0.39 | 0.76 | 0.36 | 0.32 |
| 0.40 | 0.14 | 0.28 | 0.25 | 0.36 | 0.45 | 0.24 | 0.05 |
| 0.45 | 0.12 | 0.16 | 0.12 | 0.23 | 0.12 | 0.10 | 0.01 |
| 0.50 | 0.13 | 0.10 | 0.06 | 0.10 | 0.03 | 0.04 | 0.01 |
| 0.55 | 0.27 | 0.15 | 0.07 | 0.06 | 0.04 | 0.03 | 0.02 |
| 0.60 | 0.54 | 0.37 | 0.23 | 0.12 | 0.22 | 0.04 | 0.04 |
| 0.65 | 0.75 | 0.64 | 0.55 | 0.38 | 0.54 | 0.06 | 0.06 |
| 0.70 | 0.81 | 0.79 | 0.77 | 0.67 | 0.75 | 0.10 | 0.10 |
| 0.75 | 0.82 | 0.82 | 0.83 | 0.81 | 0.83 | 0.15 | 0.14 |

| Pair | Mean ELF where the density is least |
| --- | --- |
| Zn–F | 0.10 |
| Au–F | 0.10 |
| Ag–F | 0.05 |
| Tl–F | 0.05 |
| K–F | 0.02 |
| Tl–Zn | 0.03 |
| K–Zn | 0.01 |

Its maxima above 0.6 that lie over 0.45 Å from every nucleus mark bonding pairs, lone pairs, or the closed outer shell of an anion or a cation. One this close to a heavy atom can lie inside its core. In a void with almost no density the function is unreliable. Those over 0.5 Å beyond the nearest atom's covalent radius aren't listed. This is the highest beside each site.

| Nearest site | ELF | Fractional position | Distance (Å) | Next nearest | Its distance (Å) |
| --- | --- | --- | --- | --- | --- |
| K | 0.88 | 0.250 0.167 0.700 | 0.68 | F5 | 2.24 |
| F20 | 0.85 | 0.917 0.604 0.500 | 0.53 | Zn6 | 2.15 |
| F27 | 0.85 | 0.188 0.917 0.675 | 0.53 | Zn10 | 2.11 |
| F9 | 0.85 | 0.771 0.854 0.775 | 0.53 | Zn12 | 2.10 |
| F26 | 0.85 | 0.479 0.396 0.675 | 0.56 | Zn11 | 2.01 |
| F23 | 0.85 | 0.625 0.229 0.562 | 0.59 | Zn6 | 2.14 |
| F5 | 0.85 | 0.917 0.083 0.838 | 0.56 | Zn1 | 2.04 |
| F13 | 0.85 | 0.500 0.958 0.662 | 0.57 | Zn9 | 2.08 |
| F4 | 0.85 | 0.167 0.375 0.662 | 0.58 | Zn8 | 2.05 |
| F18 | 0.85 | 0.750 0.917 0.162 | 0.54 | Zn3 | 2.09 |
| F25 | 0.85 | 0.938 0.146 0.000 | 0.53 | Zn4 | 2.15 |
| F10 | 0.85 | 0.125 0.688 0.100 | 0.55 | Zn5 | 2.08 |
| F32 | 0.85 | 0.250 0.917 0.825 | 0.53 | Zn12 | 2.07 |
| F28 | 0.85 | 0.729 0.188 0.338 | 0.53 | Zn9 | 2.13 |
| F22 | 0.85 | 0.417 0.062 0.525 | 0.56 | Zn9 | 2.03 |
| F15 | 0.85 | 0.771 0.479 0.338 | 0.54 | Zn6 | 2.11 |
| F33 | 0.85 | 0.417 0.417 0.512 | 0.57 | Zn6 | 2.07 |
| F2 | 0.85 | 0.812 0.750 0.000 | 0.55 | Zn10 | 2.14 |
| F36 | 0.85 | 0.562 0.083 0.850 | 0.56 | Zn11 | 2.03 |
| F19 | 0.84 | 0.562 0.667 0.225 | 0.57 | Zn3 | 2.06 |
| F35 | 0.84 | 0.958 0.542 0.900 | 0.54 | Zn1 | 2.12 |
| F24 | 0.84 | 0.167 0.771 0.450 | 0.56 | Zn8 | 2.05 |
| F16 | 0.84 | 0.521 0.750 0.000 | 0.55 | Zn5 | 2.17 |
| F7 | 0.84 | 0.271 0.271 0.812 | 0.53 | Zn11 | 1.95 |
| F30 | 0.84 | 0.188 0.250 0.538 | 0.55 | Zn8 | 1.94 |
| F21 | 0.84 | 0.104 0.208 0.112 | 0.56 | Zn4 | 2.06 |
| F17 | 0.84 | 0.250 0.417 0.188 | 0.53 | Zn5 | 2.02 |
| F14 | 0.84 | 0.271 0.167 0.338 | 0.54 | Zn7 | 2.07 |
| F1 | 0.84 | 0.146 0.583 0.338 | 0.53 | Zn8 | 2.12 |
| F29 | 0.84 | 0.688 0.792 0.425 | 0.56 | Zn6 | 2.15 |
| F6 | 0.84 | 0.417 0.583 0.825 | 0.56 | Zn11 | 2.06 |
| F34 | 0.84 | 0.729 0.396 0.850 | 0.53 | Zn11 | 2.06 |
| F12 | 0.84 | 0.875 0.458 0.100 | 0.53 | Zn3 | 2.07 |
| F8 | 0.84 | 0.562 0.146 0.225 | 0.54 | Zn4 | 2.05 |
| F3 | 0.84 | 0.396 0.167 0.000 | 0.51 | Zn2 | 2.09 |
| F11 | 0.84 | 0.417 0.938 0.150 | 0.52 | Zn2 | 1.99 |
| F31 | 0.84 | 0.938 0.062 0.475 | 0.56 | Zn7 | 2.04 |
| Au2 | 0.64 | 0.771 0.688 0.688 | 0.54 | F9 | 1.84 |
| Au3 | 0.64 | 0.792 0.208 0.650 | 0.51 | F23 | 1.79 |
| Au1 | 0.64 | 0.312 0.708 0.638 | 0.49 | F27 | 1.93 |
| Ag4 | 0.63 | 0.438 0.812 0.362 | 0.53 | F24 | 1.91 |
| Ag2 | 0.63 | 0.229 0.521 0.975 | 0.51 | F6 | 1.93 |
| Ag3 | 0.63 | 0.458 0.271 0.362 | 0.53 | F22 | 1.96 |
| Ag5 | 0.63 | 0.708 0.062 0.988 | 0.54 | F25 | 1.93 |
| Ag1 | 0.62 | 0.167 0.938 0.025 | 0.52 | F10 | 1.92 |
| Ag6 | 0.62 | 0.958 0.292 0.325 | 0.53 | F28 | 1.93 |

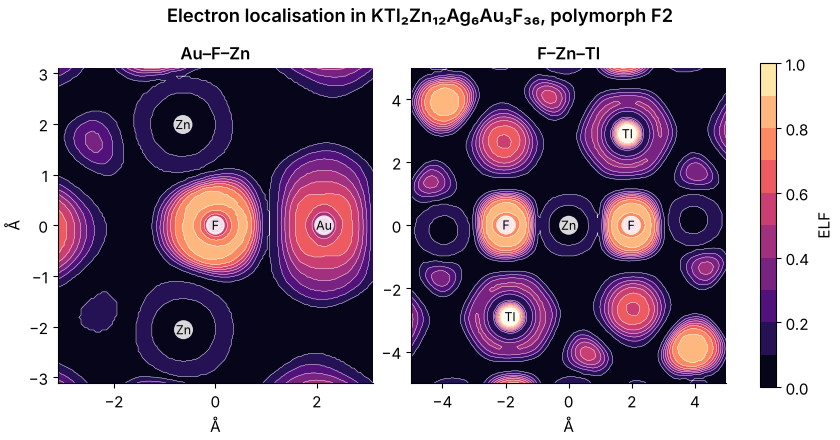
Ordering F2-128 (P-1). The electron localisation function of the valence electrons in planes through Au–F–Zn and F–Zn–Tl. Atoms within 0.35 Å of a plane are labelled, and values inside their cores mean nothing. Any specks or ragged edges where the density is low are numerical noise.

VASP averages an electron's electrostatic energy in the smooth density over a small sphere round each nucleus. Between atoms of one element, a lower energy tends to bind the core electrons more tightly. It isn't a core level, which also feels exchange and correlation, and the true shape of the atom's own shells inside its sphere. So calculated core levels can split by more or less. These are VASP's values in eV, with the atoms in order of atomic number.

```
 average (electrostatic) potential at core
       1-118.9880       2-118.9613       3-119.0198       4-118.8739       5-119.5145
       6-119.0734       7-118.8659       8-119.0749       9-119.7336      10-118.9602
      11-119.0732      12-118.9721      13-118.8733      14-119.0216      15-118.9600
      16-118.9877      17-119.0726      18-118.9748      19-118.9571      20-119.7263
      21-119.0784      22-118.8638      23-119.5214      24-119.0765      25-118.9328
      26-119.5179      27-119.5250      28-118.9307      29-119.0730      30-118.7704
      31-118.9326      32-118.9514      33-118.9541      34-118.9144      35-119.0778
      36-118.7757      37 -81.6819      38 -69.2684      39 -69.2038      40 -69.2551
      41 -69.2447      42 -69.2636      43 -69.4214      44 -69.2745      45 -69.3080
      46 -69.2792      47 -69.4230      48 -69.2748      49 -69.3133      50 -94.0123
      51 -94.1098      52 -94.0124      53 -94.1084      54 -94.0900      55 -94.0879
      56 -94.1985      57 -94.6343      58 -94.3096      59 -54.5162      60 -54.5156
```

| Site | Energy at the core (eV) | Below the element's mean (eV) | Madelung potential of the Bader charges (V) | Of the nominal charges (V) |
| --- | --- | --- | --- | --- |
| K | -81.682 | 0.00 | -8.48 | -10.10 |
| Tl1 | -54.516 | 0.00 | -7.84 | -9.25 |
| Tl2 | -54.516 | 0.00 | -7.84 | -9.26 |
| Zn1 | -69.268 | -0.03 | -16.53 | -21.71 |
| Zn2 | -69.204 | -0.09 | -16.51 | -21.89 |
| Zn3 | -69.255 | -0.04 | -16.56 | -21.97 |
| Zn4 | -69.245 | -0.05 | -16.50 | -21.89 |
| Zn5 | -69.264 | -0.03 | -16.49 | -21.88 |
| Zn6 | -69.421 | +0.13 | -16.40 | -21.78 |
| Zn7 | -69.275 | -0.02 | -16.54 | -21.71 |
| Zn8 | -69.308 | +0.01 | -16.53 | -21.72 |
| Zn9 | -69.279 | -0.01 | -16.52 | -21.70 |
| Zn10 | -69.423 | +0.13 | -16.40 | -21.78 |
| Zn11 | -69.275 | -0.02 | -16.55 | -21.72 |
| Zn12 | -69.313 | +0.02 | -16.53 | -21.72 |
| Ag1 | -94.012 | -0.06 | -8.44 | -10.80 |
| Ag2 | -94.110 | +0.04 | -8.23 | -10.44 |
| Ag3 | -94.012 | -0.06 | -8.44 | -10.79 |
| Ag4 | -94.108 | +0.04 | -8.23 | -10.44 |
| Ag5 | -94.090 | +0.02 | -8.36 | -10.70 |
| Ag6 | -94.088 | +0.02 | -8.36 | -10.70 |
| Au1 | -94.198 | -0.18 | -7.30 | -9.97 |
| Au2 | -94.634 | +0.25 | -7.02 | -9.84 |
| Au3 | -94.310 | -0.07 | -7.53 | -10.52 |
| F1 | -118.988 | -0.08 | +8.91 | +11.43 |
| F2 | -118.961 | -0.11 | +8.82 | +11.27 |
| F3 | -119.020 | -0.05 | +9.04 | +11.69 |
| F4 | -118.874 | -0.20 | +8.97 | +12.07 |
| F5 | -119.514 | +0.44 | +8.07 | +11.04 |
| F6 | -119.073 | 0.00 | +9.09 | +12.01 |
| F7 | -118.866 | -0.21 | +8.77 | +11.40 |
| F8 | -119.075 | 0.00 | +9.20 | +11.79 |
| F9 | -119.734 | +0.66 | +8.26 | +11.56 |
| F10 | -118.960 | -0.11 | +8.88 | +11.40 |
| F11 | -119.073 | 0.00 | +9.13 | +11.73 |
| F12 | -118.972 | -0.10 | +8.93 | +11.44 |
| F13 | -118.873 | -0.20 | +8.97 | +12.06 |
| F14 | -119.022 | -0.05 | +9.04 | +11.69 |
| F15 | -118.960 | -0.11 | +8.81 | +11.26 |
| F16 | -118.988 | -0.08 | +8.91 | +11.43 |
| F17 | -119.073 | 0.00 | +9.12 | +11.72 |
| F18 | -118.975 | -0.10 | +8.94 | +11.45 |
| F19 | -118.957 | -0.11 | +8.87 | +11.39 |
| F20 | -119.726 | +0.65 | +8.25 | +11.55 |
| F21 | -119.078 | +0.01 | +9.20 | +11.80 |
| F22 | -118.864 | -0.21 | +8.77 | +11.40 |
| F23 | -119.521 | +0.45 | +8.08 | +11.06 |
| F24 | -119.076 | 0.00 | +9.10 | +12.02 |
| F25 | -118.933 | -0.14 | +8.80 | +11.35 |
| F26 | -119.518 | +0.45 | +8.52 | +11.82 |
| F27 | -119.525 | +0.45 | +8.53 | +11.84 |
| F28 | -118.931 | -0.14 | +8.80 | +11.36 |
| F29 | -119.073 | 0.00 | +9.18 | +12.07 |
| F30 | -118.770 | -0.30 | +8.75 | +11.45 |
| F31 | -118.933 | -0.14 | +9.12 | +12.06 |
| F32 | -118.951 | -0.12 | +8.87 | +11.52 |
| F33 | -118.954 | -0.12 | +8.88 | +11.53 |
| F34 | -118.914 | -0.16 | +9.08 | +12.01 |
| F35 | -119.078 | +0.01 | +9.18 | +12.07 |
| F36 | -118.776 | -0.30 | +8.74 | +11.44 |

The Madelung potentials are Ewald sums over point charges at the other nuclei. A higher one binds electrons more tightly, but it leaves out the atom's own charge and the shapes of its neighbours, so it need not follow small shifts. Their energy, E = ½ Σ qV, is -5.15 eV per atom with the Bader charges and -8.87 with the nominal ones.

### Means over the orderings

The weights are scaled to add to one: 0.535 and 0.465. The spread is the weighted standard deviation.

| Element | Bader charge (e) | Spread between orderings (e) | Volume (Å³) |
| --- | --- | --- | --- |
| K | +0.887 | 0.001 | 16.36 |
| Tl | +0.901 | 0.000 | 22.28 |
| Zn | +1.506 | 0.000 | 8.43 |
| Ag | +0.794 | 0.000 | 17.97 |
| Au | +0.667 | 0.005 | 21.15 |
| F | -0.765 | 0.000 | 11.84 |

| Pair | Distance (Å) | Least density (e/Å³) | Orderings that have it |
| --- | --- | --- | --- |
| Au–F | 2.230 | 0.460 | F2-1 (Cm) and F2-128 (P-1) |
| Zn–F | 2.035 | 0.444 | F2-1 (Cm) and F2-128 (P-1) |
| Ag–F | 2.620 | 0.172 | F2-1 (Cm) and F2-128 (P-1) |
| Tl–F | 2.855 | 0.126 | F2-1 (Cm) and F2-128 (P-1) |
| K–F | 2.795 | 0.086 | F2-1 (Cm) and F2-128 (P-1) |
| Tl–Zn | 3.414 | 0.063 | F2-1 (Cm) and F2-128 (P-1) |
| Ag–Ag | 3.697 | 0.041 | F2-1 (Cm) |
| K–Zn | 3.392 | 0.043 | F2-128 (P-1) |

## Thermal expansion and heat capacity of polymorph F2

The phonons here are calculated in the learned interatomic potential that was used for the structure search.

A harmonic crystal doesn't expand. A real one does because its frequencies change with strain, so that straining it can lower the phonons' free energy at the cost of some elastic energy. Two routes are taken. The first expands to first order about the static structure, which gives every direction. The second finds the least of the free energy over several volumes, which also gives the bulk modulus against temperature, but it keeps the static shape of the cell at each volume. Neither includes the change of frequency that the phonons' own amplitudes bring.

Polymorph F2 is an ensemble of orderings. The values are for ordering F2-1 (Cm, 60 atoms) and ordering F2-128 (P-1, 60 atoms), which stand for 52% and 45% of its weight at 300 K, each for itself and for any uncalculated orderings that are assigned to it. Its values are their averages with those weights, scaled to add up to one, at every temperature, and a spread is their weighted standard deviation. Each is a periodic ordering, so disorder within a crystal isn't included.

### Ordering F2-1

The ordering (Cm, 60 atoms) was taken from DFT and relaxed again in the learned potential, since phonons need a structure at rest in the forces that are used. Its volume went from 12.656 to 12.675 Å³ per atom, a change of 0.2%, and the furthest that an atom moved within the cell was 0.054 Å. The conventional cell is then a = 25.091, b = 8.098 and c = 7.855 Å, with α = 90.0°, β = 107.6° and γ = 90.0°.

The force constants come from moving each of the 60 atoms of the primitive cell by ±0.02 Å along three axes, in a supercell of 3420 atoms whose shortest repeat is 37.4 Å. On a mesh of 8×8×4 wave vectors, which avoids Γ, the frequencies reach 16.03 THz and average 6.34 THz. The lowest is 0.20 THz, so none is imaginary.

The mesh's modes are spread as follows, per atom of the crystal. Each mode is divided among the elements by their shares of its kinetic energy.

| Frequency (THz) | All | F | K | Zn | Ag | Au | Tl |
| --- | --- | --- | --- | --- | --- | --- | --- |
| 0.00 to 0.53 | 0.0013 | 0.0003 | 0.0000 | 0.0003 | 0.0003 | 0.0002 | 0.0002 |
| 0.53 to 1.07 | 0.0187 | 0.0030 | 0.0002 | 0.0033 | 0.0060 | 0.0036 | 0.0027 |
| 1.07 to 1.60 | 0.1635 | 0.0106 | 0.0004 | 0.0101 | 0.0833 | 0.0352 | 0.0240 |
| 1.60 to 2.14 | 0.2638 | 0.0247 | 0.0006 | 0.0165 | 0.0850 | 0.0785 | 0.0585 |
| 2.14 to 2.67 | 0.1070 | 0.0166 | 0.0007 | 0.0102 | 0.0633 | 0.0112 | 0.0051 |
| 2.67 to 3.21 | 0.1194 | 0.0468 | 0.0072 | 0.0433 | 0.0152 | 0.0038 | 0.0031 |
| 3.21 to 3.74 | 0.1517 | 0.0746 | 0.0056 | 0.0557 | 0.0098 | 0.0034 | 0.0025 |
| 3.74 to 4.28 | 0.1654 | 0.0993 | 0.0085 | 0.0447 | 0.0099 | 0.0020 | 0.0010 |
| 4.28 to 4.81 | 0.1704 | 0.1094 | 0.0077 | 0.0429 | 0.0077 | 0.0019 | 0.0008 |
| 4.81 to 5.34 | 0.2121 | 0.1468 | 0.0073 | 0.0507 | 0.0058 | 0.0011 | 0.0005 |
| 5.34 to 5.88 | 0.2535 | 0.1738 | 0.0059 | 0.0673 | 0.0048 | 0.0012 | 0.0005 |
| 5.88 to 6.41 | 0.2001 | 0.1235 | 0.0029 | 0.0687 | 0.0040 | 0.0007 | 0.0003 |
| 6.41 to 6.95 | 0.1477 | 0.0871 | 0.0017 | 0.0560 | 0.0022 | 0.0004 | 0.0003 |
| 6.95 to 7.48 | 0.1203 | 0.0812 | 0.0005 | 0.0374 | 0.0009 | 0.0002 | 0.0001 |
| 7.48 to 8.02 | 0.0612 | 0.0437 | 0.0002 | 0.0170 | 0.0003 | 0.0001 | 0.0001 |
| 8.02 to 8.55 | 0.0743 | 0.0665 | 0.0000 | 0.0073 | 0.0003 | 0.0002 | 0.0000 |
| 8.55 to 9.09 | 0.0793 | 0.0701 | 0.0001 | 0.0084 | 0.0004 | 0.0003 | 0.0001 |
| 9.09 to 9.62 | 0.0930 | 0.0811 | 0.0002 | 0.0110 | 0.0003 | 0.0003 | 0.0001 |
| 9.62 to 10.16 | 0.0457 | 0.0399 | 0.0001 | 0.0056 | 0.0001 | 0.0001 | 0.0000 |
| 10.16 to 10.69 | 0.0832 | 0.0761 | 0.0001 | 0.0064 | 0.0001 | 0.0004 | 0.0000 |
| 10.69 to 11.22 | 0.0638 | 0.0573 | 0.0000 | 0.0050 | 0.0000 | 0.0014 | 0.0000 |
| 11.22 to 11.76 | 0.0737 | 0.0664 | 0.0000 | 0.0052 | 0.0000 | 0.0020 | 0.0000 |
| 11.76 to 12.29 | 0.0510 | 0.0455 | 0.0000 | 0.0044 | 0.0000 | 0.0012 | 0.0000 |
| 12.29 to 12.83 | 0.0286 | 0.0252 | 0.0000 | 0.0034 | 0.0000 | 0.0001 | 0.0000 |
| 12.83 to 13.36 | 0.0510 | 0.0448 | 0.0000 | 0.0062 | 0.0000 | 0.0000 | 0.0000 |
| 13.36 to 13.90 | 0.0152 | 0.0138 | 0.0000 | 0.0014 | 0.0000 | 0.0000 | 0.0000 |
| 13.90 to 14.43 | 0.0475 | 0.0438 | 0.0000 | 0.0035 | 0.0001 | 0.0001 | 0.0000 |
| 14.43 to 14.97 | 0.0480 | 0.0443 | 0.0000 | 0.0036 | 0.0001 | 0.0001 | 0.0000 |
| 14.97 to 15.50 | 0.0447 | 0.0417 | 0.0000 | 0.0028 | 0.0000 | 0.0000 | 0.0000 |
| 15.50 to 16.03 | 0.0445 | 0.0424 | 0.0000 | 0.0020 | 0.0000 | 0.0000 | 0.0000 |

#### Heat capacity and entropy

With x = hν/kT, a mode adds k·x²eˣ/(eˣ − 1)² to the heat capacity, k[x/(eˣ − 1) − ln(1 − e⁻ˣ)] to the entropy, and hν/2 + kT ln(1 − e⁻ˣ) to the free energy. These are averaged over the mesh, and given per atom. The mean square frequency is 54.48 THz², which corresponds to a Debye temperature of (h/k)·√(5⟨ν²⟩/3) = 457 K.

| T (K) | Free energy (meV) | Energy (meV) | Entropy (k) | Cv (k) | Cv (J/(g K)) |
| --- | --- | --- | --- | --- | --- |
| 0 | 39.33 | 39.33 | 0.0000 | 0.0000 | 0.0000 |
| 30 | 39.21 | 39.64 | 0.1652 | 0.3663 | 0.0579 |
| 40 | 39.01 | 40.04 | 0.2984 | 0.5698 | 0.0901 |
| 50 | 38.69 | 40.62 | 0.4476 | 0.7751 | 0.1226 |
| 75 | 37.29 | 42.81 | 0.8539 | 1.2468 | 0.1972 |
| 100 | 35.01 | 45.92 | 1.2664 | 1.6223 | 0.2566 |
| 125 | 31.85 | 49.74 | 1.6606 | 1.9083 | 0.3018 |
| 150 | 27.87 | 54.09 | 2.0286 | 2.1247 | 0.3360 |
| 200 | 17.68 | 63.93 | 2.6833 | 2.4148 | 0.3819 |
| 250 | 4.89 | 74.74 | 3.2424 | 2.5886 | 0.4094 |
| 300 | −10.15 | 86.14 | 3.7247 | 2.6979 | 0.4267 |
| 350 | −27.12 | 97.93 | 4.1463 | 2.7700 | 0.4381 |
| 400 | −45.81 | 109.98 | 4.5197 | 2.8196 | 0.4459 |
| 450 | −66.02 | 122.21 | 4.8539 | 2.8551 | 0.4515 |
| 500 | −87.59 | 134.57 | 5.1561 | 2.8811 | 0.4556 |
| 600 | −134.37 | 159.56 | 5.6848 | 2.9161 | 0.4612 |
| 700 | −185.35 | 184.79 | 6.1361 | 2.9378 | 0.4646 |
| 800 | −239.95 | 210.17 | 6.5293 | 2.9520 | 0.4669 |
| 900 | −297.75 | 235.65 | 6.8777 | 2.9619 | 0.4684 |
| 1000 | −358.38 | 261.21 | 7.1901 | 2.9691 | 0.4695 |

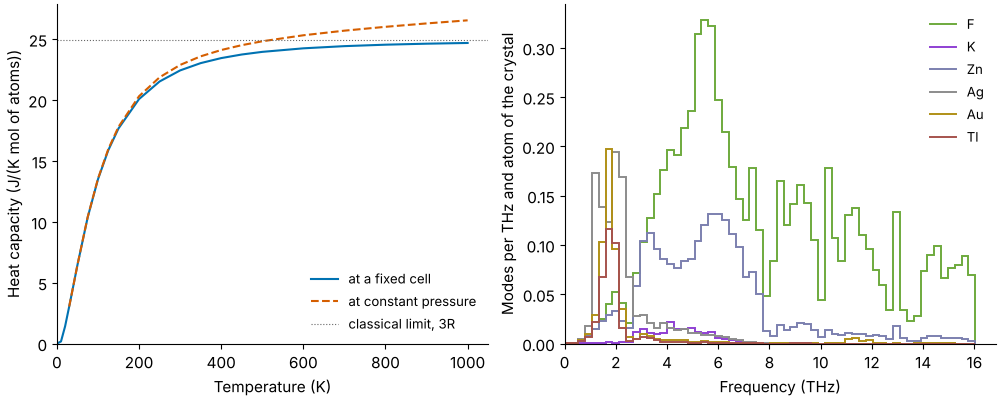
The lattice's heat capacity in ordering F2-1 (left), and the density of the phonons from which it comes, divided among the elements by their shares of each mode's kinetic energy (right).

#### Stiffness

The cell was strained by ±0.6% in each of the six Voigt directions, with shears as engineering strains, and its atoms were relaxed each time. x, y and z are the Cartesian axes in which the conventional cell's unit vectors are a = (1.000, 0.000, 0.000), b = (0.000, 1.000, 0.000), c = (−0.303, 0.000, 0.953). Stresses are in GPa, and positive in tension.

| Strain | xx | yy | zz | yz | xz | xy | Energy (meV/atom) | Largest shift (Å) |
| --- | --- | --- | --- | --- | --- | --- | --- | --- |
| +xx | 0.884 | 0.446 | 0.453 | 0.000 | −0.001 | 0.000 | 0.213 | 0.010 |
| −xx | −0.921 | −0.462 | −0.470 | 0.000 | −0.003 | 0.000 | 0.218 | 0.011 |
| +yy | 0.446 | 0.687 | 0.402 | 0.000 | 0.005 | 0.000 | 0.166 | 0.014 |
| −yy | −0.463 | −0.727 | −0.412 | 0.000 | −0.005 | 0.000 | 0.172 | 0.015 |
| +zz | 0.451 | 0.403 | 0.857 | 0.000 | −0.002 | 0.000 | 0.206 | 0.017 |
| −zz | −0.470 | −0.413 | −0.894 | 0.000 | 0.009 | 0.000 | 0.212 | 0.013 |
| +yz | −0.001 | −0.001 | −0.001 | 0.186 | 0.000 | 0.007 | 0.044 | 0.004 |
| −yz | −0.001 | −0.001 | −0.002 | −0.186 | 0.000 | −0.007 | 0.044 | 0.004 |
| +xz | 0.001 | 0.006 | −0.007 | 0.000 | 0.208 | 0.000 | 0.049 | 0.009 |
| −xz | −0.003 | −0.004 | 0.003 | 0.000 | −0.204 | 0.000 | 0.050 | 0.014 |
| +xy | −0.001 | −0.001 | −0.002 | 0.006 | 0.001 | 0.220 | 0.053 | 0.003 |
| −xy | −0.001 | −0.001 | −0.001 | −0.006 | 0.000 | −0.220 | 0.053 | 0.003 |

Each column of the stiffness is the difference between two such stresses over 0.012. So C₁₁ = (0.884 − (−0.921))/0.012 = 150.4 GPa. Making the matrix symmetric and giving it the relaxed structure's symmetry changes no entry by more than 0.1 GPa.

| C (GPa) | xx | yy | zz | yz | xz | xy |
| --- | --- | --- | --- | --- | --- | --- |
| xx | 150.4 | 75.7 | 76.9 | 0.0 | 0.2 | 0.0 |
| yy | 75.7 | 117.8 | 67.9 | 0.0 | 0.8 | 0.0 |
| zz | 76.9 | 67.9 | 145.9 | 0.0 | −0.9 | 0.0 |
| yz | 0.0 | 0.0 | 0.0 | 31.0 | 0.0 | 1.1 |
| xz | 0.2 | 0.8 | −0.9 | 0.0 | 34.3 | 0.0 |
| xy | 0.0 | 0.0 | 0.0 | 1.1 | 0.0 | 36.7 |

Its least eigenvalue is 30.8 GPa, so it resists every strain. Its inverse is the compliance S, and one over the sum of S's upper left nine entries is the static bulk modulus under even pressure, 93.2 GPa.

#### Grüneisen parameters

The force constants were calculated again in each of the twelve strained cells. A mode with eigenvector e and angular frequency ω then has γᵢ = −⟨e|∂D/∂εᵢ|e⟩/(2ω²) = −∂ln ω/∂εᵢ, where D is the dynamical matrix, and its volume parameter is the mean of γ along x, y and z. The optical modes at Γ are these. Each tensor is given the relaxed structure's symmetry, since a supercell can have less. Modes within 0.005 THz share their mean. No separate long-range electric term is added to the phonons, so the splitting of longitudinal from transverse optical modes is missing at Γ and rough near it.

| Mode | THz | Mostly | γ xx | γ yy | γ zz | γ volume |
| --- | --- | --- | --- | --- | --- | --- |
| 4 | 1.10 | Ag 88% | 6.33 | −0.49 | 0.58 | 2.14 |
| 5 | 1.17 | Ag 94% | 2.90 | 1.42 | 2.51 | 2.28 |
| 6 | 1.27 | Ag 89% | 1.84 | 1.90 | 2.28 | 2.01 |
| 7 | 1.42 | Ag 87% | 7.38 | −0.92 | 9.84 | 5.43 |
| 8 | 1.47 | Tl 41% | 2.29 | 0.25 | 1.04 | 1.19 |
| 9 | 1.53 | Au 48% | 1.35 | 0.03 | 1.20 | 0.86 |
| 10 | 1.55 | Ag 39% | 2.22 | −0.09 | 2.06 | 1.40 |
| 11 | 1.55 | Au 62% | 2.22 | −0.09 | 2.06 | 1.40 |
| 12 | 1.60 | Ag 40% | 2.61 | 1.00 | 2.84 | 2.15 |
| 13 | 1.72 | Au 44% | 1.93 | 0.30 | 1.68 | 1.31 |
| 14 | 1.72 | Au 43% | 2.33 | 0.83 | 2.83 | 2.00 |
| 15 | 1.76 | Au 53% | 1.92 | 0.82 | 2.66 | 1.80 |
| 16 | 1.76 | Ag 53% | 1.92 | 0.82 | 2.66 | 1.80 |
| 17 | 1.83 | Au 44% | 1.65 | −0.30 | 1.61 | 0.99 |
| 18 | 1.89 | Tl 61% | 1.35 | 1.52 | 1.64 | 1.50 |
| 19 | 1.93 | Tl 47% | 2.31 | 0.98 | 2.10 | 1.79 |
| 20 | 1.94 | Ag 64% | 1.14 | 1.27 | 1.31 | 1.24 |
| 21 | 1.98 | Tl 62% | 1.64 | 2.02 | 1.81 | 1.82 |
| 22 | 2.01 | Au 37% | 2.35 | 1.57 | 1.79 | 1.90 |
| 23 | 2.02 | Ag 58% | 2.73 | 1.17 | 1.06 | 1.65 |
| 24 | 2.05 | Ag 39% | 0.98 | 0.22 | 0.86 | 0.69 |
| 25 | 2.07 | Au 40% | 0.08 | 0.89 | 1.19 | 0.72 |
| 26 | 2.16 | Au 71% | 0.20 | 1.41 | 1.11 | 0.91 |
| 27 | 2.22 | Ag 51% | 1.60 | 0.03 | 1.59 | 1.07 |
| 28 | 2.27 | Au 46% | 1.76 | 1.69 | 1.44 | 1.63 |
| 29 | 2.28 | Ag 87% | 1.76 | 1.69 | 1.44 | 1.63 |
| 30 | 2.33 | Ag 89% | 2.55 | 1.89 | 1.94 | 2.13 |
| 31 | 2.37 | Ag 47% | 2.08 | 0.31 | 1.59 | 1.33 |
| 32 | 2.51 | Ag 68% | 0.33 | 0.41 | 1.73 | 0.82 |
| 33 | 2.58 | Zn 45% | 1.43 | 1.15 | 1.58 | 1.38 |
| 34 | 2.58 | Ag 68% | 0.35 | 0.82 | 1.63 | 0.93 |
| 35 | 2.66 | Zn 53% | 1.56 | 1.80 | 2.02 | 1.79 |
| 36 | 2.72 | F 60% | 0.49 | −1.44 | 3.03 | 0.69 |
| 37 | 2.73 | Zn 69% | 0.76 | 2.47 | 0.41 | 1.22 |
| 38 | 2.74 | Zn 65% | 1.09 | 2.09 | 0.94 | 1.37 |
| 39 | 2.82 | F 39% | 2.13 | 0.77 | 1.21 | 1.37 |
| 40 | 2.87 | Ag 36% | 1.68 | 1.49 | 1.75 | 1.64 |
| 41 | 2.94 | Zn 48% | 1.03 | 1.12 | 1.38 | 1.18 |
| 42 | 3.01 | Zn 52% | 1.47 | 1.47 | 1.32 | 1.42 |
| 43 | 3.03 | Zn 30% | 1.40 | 0.85 | 1.76 | 1.34 |
| 44 | 3.15 | Zn 66% | 0.73 | 0.48 | 0.56 | 0.59 |
| 45 | 3.20 | Zn 72% | 0.27 | 2.09 | 0.15 | 0.83 |
| 46 | 3.26 | Zn 33% | 1.26 | 0.90 | 1.37 | 1.18 |
| 47 | 3.31 | F 86% | 0.28 | 0.79 | 1.06 | 0.71 |
| 48 | 3.44 | F 68% | 2.63 | 0.04 | 1.12 | 1.26 |
| 49 | 3.55 | Zn 79% | 1.25 | 0.41 | 0.09 | 0.58 |
| 50 | 3.61 | F 75% | 1.90 | −0.28 | 1.03 | 0.88 |
| 51 | 3.67 | F 49% | 1.56 | 1.62 | 1.53 | 1.57 |
| 52 | 3.74 | Zn 75% | −0.12 | 0.12 | 0.36 | 0.12 |
| 53 | 3.74 | F 56% | 0.63 | 0.32 | 0.71 | 0.55 |
| 54 | 3.81 | Zn 54% | 0.83 | 1.30 | 0.71 | 0.95 |
| 55 | 3.89 | F 65% | 1.23 | −0.09 | 1.26 | 0.80 |
| 56 | 3.91 | F 72% | 2.02 | 0.00 | 0.67 | 0.90 |
| 57 | 3.97 | F 62% | 1.40 | 0.14 | 1.69 | 1.08 |
| 58 | 4.04 | F 68% | 1.26 | 0.71 | 0.98 | 0.98 |
| 59 | 4.05 | F 36% | 1.69 | 1.34 | 1.27 | 1.44 |
| 60 | 4.23 | F 48% | 2.32 | 1.70 | 1.57 | 1.86 |
| 61 | 4.29 | F 69% | 1.22 | 0.79 | 1.03 | 1.01 |
| 62 | 4.41 | F 68% | 1.51 | 0.19 | 1.10 | 0.94 |
| 63 | 4.43 | F 44% | 1.63 | 2.36 | 1.31 | 1.77 |
| 64 | 4.55 | F 71% | 1.82 | 1.65 | 1.48 | 1.65 |
| 65 | 4.57 | F 64% | 0.23 | 2.41 | −0.11 | 0.84 |
| 66 | 4.62 | F 72% | 1.19 | 0.67 | 1.24 | 1.03 |
| 67 | 4.72 | F 70% | 0.83 | 0.66 | 0.48 | 0.65 |
| 68 | 4.76 | F 72% | 1.05 | 0.80 | 1.17 | 1.01 |
| 69 | 4.88 | F 81% | 0.68 | 3.33 | 1.29 | 1.77 |
| 70 | 4.97 | F 88% | 1.07 | −0.18 | 1.27 | 0.72 |
| 71 | 5.01 | F 83% | 0.46 | 2.21 | 0.78 | 1.15 |
| 72 | 5.01 | F 75% | 1.19 | 0.90 | 1.13 | 1.08 |
| 73 | 5.03 | F 85% | 0.64 | 2.41 | 0.62 | 1.22 |
| 74 | 5.09 | F 81% | 0.01 | 2.17 | 1.22 | 1.13 |
| 75 | 5.10 | F 72% | 1.52 | 0.42 | 1.39 | 1.11 |
| 76 | 5.15 | F 77% | 1.19 | 0.28 | 1.33 | 0.94 |
| 77 | 5.16 | F 82% | 0.92 | 2.24 | 0.33 | 1.16 |
| 78 | 5.18 | F 73% | 1.64 | 1.23 | 1.35 | 1.41 |
| 79 | 5.22 | F 80% | 0.83 | 0.44 | 1.21 | 0.82 |
| 80 | 5.26 | F 77% | 0.92 | 0.96 | 1.29 | 1.06 |
| 81 | 5.26 | F 91% | 1.28 | 1.13 | 1.98 | 1.46 |
| 82 | 5.28 | F 83% | 0.79 | 1.83 | 0.51 | 1.04 |
| 83 | 5.32 | F 80% | 1.28 | 0.45 | 1.10 | 0.94 |
| 84 | 5.35 | F 80% | 0.58 | 1.94 | −0.03 | 0.83 |
| 85 | 5.37 | F 78% | 1.13 | −0.26 | 1.03 | 0.63 |
| 86 | 5.38 | F 84% | 0.60 | 0.55 | 0.95 | 0.70 |
| 87 | 5.50 | F 89% | 0.96 | 1.31 | 1.20 | 1.16 |
| 88 | 5.52 | F 88% | 1.31 | 1.56 | 1.35 | 1.41 |
| 89 | 5.53 | F 79% | 1.00 | 0.08 | 1.24 | 0.77 |
| 90 | 5.56 | F 69% | 1.31 | 0.42 | 0.94 | 0.89 |
| 91 | 5.62 | F 85% | 1.21 | 1.07 | 1.36 | 1.21 |
| 92 | 5.62 | F 76% | 0.94 | 0.59 | 0.94 | 0.82 |
| 93 | 5.64 | F 64% | 1.05 | 0.98 | 0.08 | 0.70 |
| 94 | 5.72 | F 80% | 1.74 | 2.01 | 1.50 | 1.75 |
| 95 | 5.78 | F 55% | 1.65 | 1.58 | 0.87 | 1.37 |
| 96 | 5.78 | F 62% | 2.81 | 1.14 | 1.01 | 1.65 |
| 97 | 5.81 | F 67% | 1.69 | 0.89 | 1.44 | 1.34 |
| 98 | 5.89 | F 71% | 0.72 | 2.21 | 0.78 | 1.24 |
| 99 | 5.91 | F 54% | 3.24 | 0.86 | 0.98 | 1.70 |
| 100 | 5.94 | F 62% | 1.35 | 1.31 | 1.03 | 1.23 |
| 101 | 6.01 | F 90% | 1.34 | 0.91 | 0.13 | 0.79 |
| 102 | 6.02 | F 60% | 1.14 | 1.54 | 0.88 | 1.19 |
| 103 | 6.07 | F 61% | 1.58 | 1.52 | 1.41 | 1.50 |
| 104 | 6.14 | F 77% | 1.54 | 1.44 | 1.86 | 1.62 |
| 105 | 6.14 | F 67% | 1.54 | 1.44 | 1.86 | 1.62 |
| 106 | 6.17 | F 62% | 1.04 | 1.33 | 1.64 | 1.34 |
| 107 | 6.21 | F 70% | 2.60 | 1.05 | 0.88 | 1.51 |
| 108 | 6.31 | F 62% | 2.63 | 0.76 | 1.23 | 1.54 |
| 109 | 6.33 | F 51% | 0.94 | 1.73 | 1.20 | 1.29 |
| 110 | 6.37 | F 60% | 1.00 | 1.90 | 1.19 | 1.36 |
| 111 | 6.40 | Zn 54% | 2.85 | 0.35 | 0.77 | 1.32 |
| 112 | 6.42 | F 57% | 0.98 | 1.77 | 0.72 | 1.16 |
| 113 | 6.46 | Zn 56% | 1.21 | 3.27 | 0.78 | 1.75 |
| 114 | 6.50 | F 59% | 3.18 | 1.11 | 1.41 | 1.90 |
| 115 | 6.56 | F 62% | 1.34 | 1.55 | 1.04 | 1.31 |
| 116 | 6.80 | F 58% | 1.05 | 1.17 | 0.62 | 0.95 |
| 117 | 6.85 | F 72% | 0.93 | 0.85 | 0.79 | 0.86 |
| 118 | 6.98 | Zn 56% | 0.42 | 1.99 | 0.54 | 0.98 |
| 119 | 7.15 | Zn 51% | 1.36 | 1.20 | 3.38 | 1.98 |
| 120 | 7.20 | Zn 54% | 1.63 | 1.15 | 3.27 | 2.02 |
| 121 | 7.22 | F 71% | 1.52 | 0.83 | 2.64 | 1.66 |
| 122 | 7.27 | F 74% | 2.03 | 0.80 | 2.00 | 1.61 |
| 123 | 7.33 | F 78% | 1.13 | 0.97 | 1.38 | 1.16 |
| 124 | 7.41 | Zn 58% | 2.78 | 0.62 | 1.77 | 1.72 |
| 125 | 7.50 | F 85% | 0.91 | 1.27 | 0.66 | 0.95 |
| 126 | 7.56 | F 70% | 1.55 | 1.07 | 2.73 | 1.79 |
| 127 | 7.59 | Zn 55% | 2.36 | 0.68 | 0.93 | 1.32 |
| 128 | 7.67 | F 92% | 2.64 | 4.69 | 1.71 | 3.01 |
| 129 | 7.87 | Zn 63% | 0.72 | 0.12 | 3.54 | 1.46 |
| 130 | 7.94 | F 89% | 1.41 | 1.84 | 2.73 | 1.99 |
| 131 | 7.95 | Zn 62% | 1.41 | 1.84 | 2.73 | 1.99 |
| 132 | 8.06 | F 72% | 1.41 | 1.95 | 2.18 | 1.85 |
| 133 | 8.14 | F 94% | 2.36 | 0.76 | 1.67 | 1.60 |
| 134 | 8.34 | F 91% | 1.26 | 0.42 | 0.96 | 0.88 |
| 135 | 8.40 | F 96% | 2.62 | 4.78 | 2.47 | 3.29 |
| 136 | 8.50 | F 92% | 1.98 | 4.21 | 2.21 | 2.80 |
| 137 | 8.54 | F 95% | 1.11 | 0.75 | 1.06 | 0.97 |
| 138 | 8.64 | F 95% | 2.81 | 1.24 | 2.70 | 2.25 |
| 139 | 9.09 | F 93% | 5.19 | 2.49 | 2.93 | 3.54 |
| 140 | 9.16 | F 98% | 1.29 | 0.73 | 1.26 | 1.09 |
| 141 | 9.22 | F 66% | 0.63 | 0.41 | 1.44 | 0.83 |
| 142 | 9.34 | F 93% | 3.17 | 3.82 | 2.22 | 3.07 |
| 143 | 9.44 | F 91% | 3.09 | 3.99 | 2.07 | 3.05 |
| 144 | 9.46 | F 71% | 1.28 | 0.47 | 1.31 | 1.02 |
| 145 | 9.62 | F 77% | 1.42 | 0.98 | 0.78 | 1.06 |
| 146 | 9.75 | F 95% | 1.97 | 5.02 | 0.93 | 2.64 |
| 147 | 9.81 | F 75% | 1.08 | 0.83 | 0.74 | 0.88 |
| 148 | 10.30 | F 98% | 1.13 | −0.08 | 0.84 | 0.63 |
| 149 | 10.30 | F 96% | 2.06 | 4.61 | 1.29 | 2.66 |
| 150 | 10.49 | F 91% | 4.13 | 0.80 | 1.85 | 2.26 |
| 151 | 10.58 | F 86% | 1.62 | 0.39 | 1.09 | 1.03 |
| 152 | 10.69 | F 87% | 1.53 | 0.07 | 1.29 | 0.96 |
| 153 | 11.01 | F 92% | 3.66 | 0.70 | 2.05 | 2.14 |
| 154 | 11.08 | F 91% | 2.32 | 3.94 | 1.30 | 2.52 |
| 155 | 11.16 | F 87% | 1.45 | −0.34 | 0.95 | 0.69 |
| 156 | 11.28 | F 88% | 1.83 | −0.22 | 0.99 | 0.87 |
| 157 | 11.35 | F 91% | 3.80 | 3.35 | 1.25 | 2.80 |
| 158 | 11.49 | F 92% | 1.98 | 4.26 | 0.96 | 2.40 |
| 159 | 11.55 | F 92% | 2.33 | 4.09 | 1.22 | 2.55 |
| 160 | 11.62 | F 88% | 0.74 | −0.61 | 1.85 | 0.66 |
| 161 | 11.76 | F 90% | 2.33 | 4.20 | 0.82 | 2.45 |
| 162 | 12.27 | F 90% | 2.20 | 3.29 | 1.16 | 2.22 |
| 163 | 12.80 | F 90% | 3.93 | 0.57 | 1.84 | 2.11 |
| 164 | 13.03 | F 87% | 1.40 | 0.77 | 4.52 | 2.23 |
| 165 | 13.06 | F 87% | 1.39 | 0.66 | 4.44 | 2.16 |
| 166 | 13.10 | F 87% | 1.23 | 0.61 | 4.84 | 2.23 |
| 167 | 13.11 | F 88% | 1.56 | 0.71 | 4.19 | 2.15 |
| 168 | 13.36 | F 85% | 1.09 | 0.72 | 4.10 | 1.97 |
| 169 | 13.45 | F 84% | 1.02 | 0.37 | 4.18 | 1.86 |
| 170 | 13.55 | F 94% | 2.59 | 1.59 | 1.40 | 1.86 |
| 171 | 13.64 | F 90% | 2.65 | 0.42 | 1.82 | 1.63 |
| 172 | 13.98 | F 92% | 2.85 | 0.52 | 1.57 | 1.65 |
| 173 | 14.26 | F 96% | 2.11 | 1.75 | 0.76 | 1.54 |
| 174 | 14.44 | F 95% | 2.08 | 1.56 | 1.11 | 1.59 |
| 175 | 14.53 | F 96% | 1.96 | 0.45 | 2.35 | 1.59 |
| 176 | 14.71 | F 95% | 2.50 | 0.30 | 1.87 | 1.56 |
| 177 | 14.84 | F 98% | 0.95 | 1.78 | 1.52 | 1.42 |
| 178 | 15.31 | F 98% | 2.18 | 0.36 | 1.87 | 1.47 |
| 179 | 15.76 | F 98% | 1.55 | 1.19 | 1.44 | 1.39 |
| 180 | 15.97 | F 98% | 1.76 | 1.15 | 1.29 | 1.40 |

Over the whole mesh, with the branches numbered by frequency at each wave vector:

| Branch | Range (THz) | Mean γ | Its standard deviation | Heat capacity at 300 K (k) | Mostly |
| --- | --- | --- | --- | --- | --- |
| 1 | 0.20 to 1.17 | 1.63 | 0.42 | 0.998 | Ag 50% |
| 2 | 0.26 to 1.22 | 1.54 | 0.48 | 0.998 | Ag 53% |
| 3 | 0.55 to 1.27 | 1.89 | 0.32 | 0.997 | Ag 69% |
| 4 | 1.00 to 1.34 | 2.11 | 0.61 | 0.997 | Ag 68% |
| 5 | 1.16 to 1.41 | 2.05 | 0.39 | 0.996 | Ag 59% |
| 6 | 1.23 to 1.46 | 2.07 | 0.62 | 0.996 | Ag 51% |
| 7 | 1.27 to 1.48 | 2.16 | 0.86 | 0.996 | Ag 42% |
| 8 | 1.34 to 1.51 | 2.34 | 1.03 | 0.996 | Ag 39% |
| 9 | 1.41 to 1.57 | 2.06 | 0.81 | 0.995 | Ag 36% |
| 10 | 1.48 to 1.59 | 2.09 | 0.43 | 0.995 | Ag 38% |
| 11 | 1.53 to 1.65 | 1.85 | 0.44 | 0.995 | Au 36% |
| 12 | 1.58 to 1.66 | 1.79 | 0.44 | 0.994 | Au 46% |
| 13 | 1.59 to 1.70 | 1.67 | 0.31 | 0.994 | Au 43% |
| 14 | 1.67 to 1.74 | 1.47 | 0.21 | 0.994 | Au 45% |
| 15 | 1.70 to 1.78 | 1.42 | 0.21 | 0.994 | Au 38% |
| 16 | 1.72 to 1.81 | 1.47 | 0.24 | 0.993 | Au 44% |
| 17 | 1.75 to 1.84 | 1.37 | 0.26 | 0.993 | Au 35% |
| 18 | 1.76 to 1.88 | 1.38 | 0.26 | 0.993 | Ag 30% |
| 19 | 1.82 to 1.92 | 1.44 | 0.26 | 0.993 | Au 31% |
| 20 | 1.84 to 1.95 | 1.40 | 0.22 | 0.992 | Ag 32% |
| 21 | 1.86 to 1.96 | 1.40 | 0.16 | 0.992 | Ag 33% |
| 22 | 1.90 to 2.03 | 1.38 | 0.16 | 0.992 | Ag 32% |
| 23 | 1.91 to 2.08 | 1.35 | 0.14 | 0.992 | Tl 32% |
| 24 | 1.94 to 2.12 | 1.21 | 0.19 | 0.991 | Ag 43% |
| 25 | 1.96 to 2.14 | 1.18 | 0.21 | 0.991 | Ag 50% |
| 26 | 2.01 to 2.17 | 1.23 | 0.23 | 0.991 | Ag 54% |
| 27 | 2.05 to 2.23 | 1.25 | 0.26 | 0.990 | Ag 53% |
| 28 | 2.07 to 2.25 | 1.24 | 0.29 | 0.990 | Ag 57% |
| 29 | 2.09 to 2.28 | 1.20 | 0.23 | 0.990 | Ag 56% |
| 30 | 2.14 to 2.35 | 1.24 | 0.27 | 0.989 | Ag 61% |
| 31 | 2.27 to 2.41 | 1.31 | 0.23 | 0.989 | Ag 64% |
| 32 | 2.33 to 2.55 | 1.44 | 0.23 | 0.988 | Ag 62% |
| 33 | 2.41 to 2.67 | 1.52 | 0.18 | 0.987 | Ag 66% |
| 34 | 2.58 to 2.92 | 1.44 | 0.22 | 0.984 | F 38% |
| 35 | 2.68 to 3.00 | 1.40 | 0.29 | 0.983 | F 42% |
| 36 | 2.73 to 3.05 | 1.39 | 0.22 | 0.982 | F 44% |
| 37 | 2.76 to 3.15 | 1.39 | 0.18 | 0.981 | F 41% |
| 38 | 2.82 to 3.23 | 1.35 | 0.26 | 0.980 | F 41% |
| 39 | 2.86 to 3.31 | 1.38 | 0.20 | 0.980 | F 41% |
| 40 | 2.91 to 3.36 | 1.26 | 0.19 | 0.979 | Zn 41% |
| 41 | 2.95 to 3.45 | 1.37 | 0.20 | 0.978 | F 43% |
| 42 | 2.96 to 3.52 | 1.30 | 0.21 | 0.977 | Zn 43% |
| 43 | 2.98 to 3.59 | 1.29 | 0.19 | 0.977 | F 43% |
| 44 | 3.05 to 3.63 | 1.23 | 0.20 | 0.976 | F 43% |
| 45 | 3.11 to 3.68 | 1.21 | 0.23 | 0.975 | F 49% |
| 46 | 3.20 to 3.73 | 1.26 | 0.22 | 0.974 | F 50% |
| 47 | 3.27 to 3.77 | 1.28 | 0.21 | 0.974 | F 53% |
| 48 | 3.37 to 3.81 | 1.28 | 0.21 | 0.973 | F 51% |
| 49 | 3.38 to 3.85 | 1.17 | 0.29 | 0.972 | F 51% |
| 50 | 3.56 to 3.91 | 1.22 | 0.25 | 0.971 | F 58% |
| 51 | 3.59 to 3.96 | 1.14 | 0.28 | 0.970 | F 55% |
| 52 | 3.66 to 4.03 | 1.15 | 0.30 | 0.969 | F 59% |
| 53 | 3.74 to 4.07 | 1.19 | 0.31 | 0.968 | F 59% |
| 54 | 3.77 to 4.11 | 1.19 | 0.23 | 0.967 | F 60% |
| 55 | 3.86 to 4.18 | 1.14 | 0.20 | 0.966 | F 62% |
| 56 | 3.90 to 4.23 | 1.16 | 0.24 | 0.966 | F 60% |
| 57 | 3.97 to 4.25 | 1.15 | 0.20 | 0.965 | F 62% |
| 58 | 4.04 to 4.28 | 1.18 | 0.22 | 0.964 | F 60% |
| 59 | 4.08 to 4.33 | 1.13 | 0.19 | 0.963 | F 62% |
| 60 | 4.20 to 4.36 | 1.21 | 0.16 | 0.962 | F 60% |
| 61 | 4.24 to 4.42 | 1.20 | 0.16 | 0.961 | F 62% |
| 62 | 4.29 to 4.44 | 1.22 | 0.17 | 0.960 | F 62% |
| 63 | 4.38 to 4.54 | 1.28 | 0.24 | 0.959 | F 64% |
| 64 | 4.44 to 4.57 | 1.29 | 0.16 | 0.958 | F 66% |
| 65 | 4.48 to 4.64 | 1.30 | 0.17 | 0.957 | F 65% |
| 66 | 4.51 to 4.69 | 1.25 | 0.20 | 0.956 | F 65% |
| 67 | 4.58 to 4.78 | 1.24 | 0.21 | 0.955 | F 66% |
| 68 | 4.59 to 4.81 | 1.30 | 0.21 | 0.954 | F 65% |
| 69 | 4.67 to 4.89 | 1.21 | 0.17 | 0.953 | F 67% |
| 70 | 4.71 to 4.95 | 1.18 | 0.18 | 0.952 | F 67% |
| 71 | 4.76 to 4.99 | 1.17 | 0.18 | 0.951 | F 68% |
| 72 | 4.80 to 5.01 | 1.22 | 0.19 | 0.950 | F 66% |
| 73 | 4.86 to 5.04 | 1.16 | 0.19 | 0.949 | F 65% |
| 74 | 4.93 to 5.06 | 1.19 | 0.22 | 0.948 | F 67% |
| 75 | 4.96 to 5.11 | 1.18 | 0.22 | 0.948 | F 67% |
| 76 | 5.03 to 5.15 | 1.16 | 0.21 | 0.947 | F 69% |
| 77 | 5.08 to 5.19 | 1.13 | 0.18 | 0.946 | F 69% |
| 78 | 5.11 to 5.23 | 1.12 | 0.15 | 0.945 | F 70% |
| 79 | 5.16 to 5.25 | 1.10 | 0.16 | 0.944 | F 70% |
| 80 | 5.20 to 5.30 | 1.08 | 0.16 | 0.943 | F 71% |
| 81 | 5.23 to 5.32 | 1.09 | 0.13 | 0.943 | F 72% |
| 82 | 5.26 to 5.36 | 1.12 | 0.17 | 0.942 | F 72% |
| 83 | 5.30 to 5.39 | 1.11 | 0.14 | 0.941 | F 70% |
| 84 | 5.35 to 5.43 | 1.10 | 0.14 | 0.940 | F 69% |
| 85 | 5.37 to 5.46 | 1.12 | 0.19 | 0.940 | F 69% |
| 86 | 5.42 to 5.49 | 1.12 | 0.18 | 0.939 | F 70% |
| 87 | 5.45 to 5.54 | 1.11 | 0.17 | 0.938 | F 70% |
| 88 | 5.47 to 5.56 | 1.16 | 0.16 | 0.937 | F 69% |
| 89 | 5.52 to 5.61 | 1.14 | 0.16 | 0.937 | F 69% |
| 90 | 5.55 to 5.64 | 1.14 | 0.16 | 0.936 | F 70% |
| 91 | 5.58 to 5.68 | 1.13 | 0.13 | 0.935 | F 69% |
| 92 | 5.61 to 5.72 | 1.18 | 0.14 | 0.934 | F 69% |
| 93 | 5.66 to 5.74 | 1.19 | 0.13 | 0.934 | F 67% |
| 94 | 5.69 to 5.78 | 1.18 | 0.11 | 0.933 | F 69% |
| 95 | 5.72 to 5.83 | 1.21 | 0.14 | 0.932 | F 67% |
| 96 | 5.76 to 5.85 | 1.21 | 0.15 | 0.931 | F 66% |
| 97 | 5.81 to 5.89 | 1.17 | 0.16 | 0.930 | F 67% |
| 98 | 5.84 to 5.94 | 1.17 | 0.16 | 0.929 | F 67% |
| 99 | 5.87 to 5.97 | 1.18 | 0.14 | 0.929 | F 65% |
| 100 | 5.90 to 6.01 | 1.19 | 0.15 | 0.928 | F 65% |
| 101 | 5.95 to 6.07 | 1.20 | 0.17 | 0.927 | F 63% |
| 102 | 5.99 to 6.09 | 1.28 | 0.16 | 0.926 | F 61% |
| 103 | 6.03 to 6.15 | 1.28 | 0.15 | 0.925 | F 62% |
| 104 | 6.07 to 6.18 | 1.29 | 0.14 | 0.924 | F 60% |
| 105 | 6.12 to 6.22 | 1.29 | 0.12 | 0.923 | F 60% |
| 106 | 6.14 to 6.28 | 1.26 | 0.16 | 0.921 | F 62% |
| 107 | 6.19 to 6.33 | 1.32 | 0.15 | 0.920 | F 60% |
| 108 | 6.23 to 6.38 | 1.30 | 0.14 | 0.919 | F 61% |
| 109 | 6.29 to 6.43 | 1.33 | 0.19 | 0.918 | F 62% |
| 110 | 6.33 to 6.50 | 1.33 | 0.14 | 0.917 | F 59% |
| 111 | 6.37 to 6.55 | 1.30 | 0.16 | 0.916 | F 62% |
| 112 | 6.41 to 6.62 | 1.33 | 0.13 | 0.914 | F 60% |
| 113 | 6.46 to 6.69 | 1.36 | 0.18 | 0.913 | F 57% |
| 114 | 6.51 to 6.75 | 1.28 | 0.19 | 0.911 | F 58% |
| 115 | 6.56 to 6.78 | 1.26 | 0.20 | 0.910 | F 58% |
| 116 | 6.61 to 6.87 | 1.24 | 0.20 | 0.908 | F 62% |
| 117 | 6.67 to 6.93 | 1.24 | 0.17 | 0.907 | F 59% |
| 118 | 6.77 to 7.11 | 1.39 | 0.21 | 0.905 | F 57% |
| 119 | 6.83 to 7.18 | 1.54 | 0.18 | 0.903 | F 53% |
| 120 | 6.93 to 7.22 | 1.52 | 0.17 | 0.900 | F 64% |
| 121 | 6.96 to 7.27 | 1.49 | 0.14 | 0.898 | F 63% |
| 122 | 7.03 to 7.35 | 1.49 | 0.14 | 0.896 | F 67% |
| 123 | 7.15 to 7.40 | 1.44 | 0.18 | 0.894 | F 69% |
| 124 | 7.20 to 7.49 | 1.38 | 0.16 | 0.892 | F 67% |
| 125 | 7.27 to 7.57 | 1.35 | 0.16 | 0.890 | F 72% |
| 126 | 7.31 to 7.63 | 1.32 | 0.17 | 0.889 | F 72% |
| 127 | 7.38 to 7.74 | 1.32 | 0.24 | 0.887 | F 70% |
| 128 | 7.44 to 7.77 | 1.33 | 0.29 | 0.885 | F 70% |
| 129 | 7.60 to 7.95 | 1.36 | 0.34 | 0.881 | F 78% |
| 130 | 7.91 to 8.29 | 2.45 | 0.32 | 0.871 | F 90% |
| 131 | 7.97 to 8.43 | 2.33 | 0.45 | 0.867 | F 90% |
| 132 | 8.04 to 8.48 | 1.55 | 0.57 | 0.864 | F 88% |
| 133 | 8.17 to 8.60 | 1.27 | 0.44 | 0.861 | F 88% |
| 134 | 8.34 to 8.67 | 1.45 | 0.58 | 0.858 | F 87% |
| 135 | 8.44 to 8.79 | 1.99 | 0.67 | 0.855 | F 90% |
| 136 | 8.51 to 8.89 | 2.04 | 0.53 | 0.851 | F 89% |
| 137 | 8.58 to 9.00 | 1.97 | 0.46 | 0.848 | F 88% |
| 138 | 8.69 to 9.07 | 2.03 | 0.40 | 0.845 | F 89% |
| 139 | 8.89 to 9.22 | 1.94 | 0.62 | 0.841 | F 88% |
| 140 | 9.04 to 9.29 | 2.02 | 0.55 | 0.838 | F 89% |
| 141 | 9.14 to 9.40 | 1.68 | 0.42 | 0.836 | F 87% |
| 142 | 9.19 to 9.53 | 1.92 | 0.58 | 0.833 | F 87% |
| 143 | 9.30 to 9.55 | 1.89 | 0.55 | 0.830 | F 86% |
| 144 | 9.40 to 9.71 | 2.00 | 0.68 | 0.826 | F 86% |
| 145 | 9.52 to 9.78 | 2.30 | 0.56 | 0.823 | F 91% |
| 146 | 9.66 to 9.96 | 1.97 | 0.66 | 0.818 | F 86% |
| 147 | 9.74 to 10.24 | 2.17 | 0.69 | 0.810 | F 87% |
| 148 | 10.03 to 10.35 | 1.99 | 0.64 | 0.804 | F 92% |
| 149 | 10.13 to 10.42 | 1.67 | 0.57 | 0.802 | F 92% |
| 150 | 10.29 to 10.50 | 1.65 | 0.53 | 0.799 | F 92% |
| 151 | 10.36 to 10.59 | 1.50 | 0.67 | 0.796 | F 91% |
| 152 | 10.43 to 10.95 | 1.28 | 0.54 | 0.790 | F 89% |
| 153 | 10.62 to 11.05 | 2.35 | 0.37 | 0.784 | F 90% |
| 154 | 10.70 to 11.17 | 2.04 | 0.56 | 0.780 | F 90% |
| 155 | 10.95 to 11.25 | 1.71 | 0.50 | 0.776 | F 90% |
| 156 | 11.03 to 11.45 | 1.99 | 0.45 | 0.771 | F 90% |
| 157 | 11.20 to 11.48 | 1.46 | 0.54 | 0.766 | F 89% |
| 158 | 11.28 to 11.60 | 2.21 | 0.35 | 0.763 | F 90% |
| 159 | 11.37 to 11.75 | 2.12 | 0.29 | 0.758 | F 90% |
| 160 | 11.47 to 11.88 | 1.75 | 0.55 | 0.753 | F 90% |
| 161 | 11.53 to 12.22 | 2.01 | 0.21 | 0.747 | F 90% |
| 162 | 11.59 to 12.75 | 1.90 | 0.27 | 0.741 | F 89% |
| 163 | 11.75 to 12.94 | 2.07 | 0.20 | 0.733 | F 89% |
| 164 | 11.90 to 13.00 | 2.00 | 0.35 | 0.727 | F 89% |
| 165 | 12.16 to 13.07 | 2.11 | 0.05 | 0.721 | F 87% |
| 166 | 12.24 to 13.14 | 2.09 | 0.05 | 0.718 | F 87% |
| 167 | 12.88 to 13.21 | 2.08 | 0.03 | 0.706 | F 88% |
| 168 | 12.92 to 13.31 | 2.05 | 0.07 | 0.704 | F 87% |
| 169 | 13.46 to 14.27 | 1.81 | 0.07 | 0.672 | F 91% |
| 170 | 13.58 to 14.36 | 1.77 | 0.07 | 0.669 | F 91% |
| 171 | 13.69 to 14.55 | 1.71 | 0.04 | 0.661 | F 93% |
| 172 | 13.97 to 14.65 | 1.69 | 0.03 | 0.656 | F 93% |
| 173 | 14.11 to 14.74 | 1.67 | 0.05 | 0.651 | F 91% |
| 174 | 14.31 to 14.90 | 1.64 | 0.04 | 0.645 | F 91% |
| 175 | 14.53 to 15.29 | 1.51 | 0.03 | 0.634 | F 93% |
| 176 | 14.77 to 15.36 | 1.48 | 0.03 | 0.627 | F 93% |
| 177 | 14.87 to 15.44 | 1.46 | 0.02 | 0.622 | F 94% |
| 178 | 15.33 to 15.65 | 1.44 | 0.03 | 0.612 | F 94% |
| 179 | 15.51 to 15.85 | 1.42 | 0.02 | 0.607 | F 95% |
| 180 | 15.85 to 16.03 | 1.40 | 0.01 | 0.597 | F 96% |

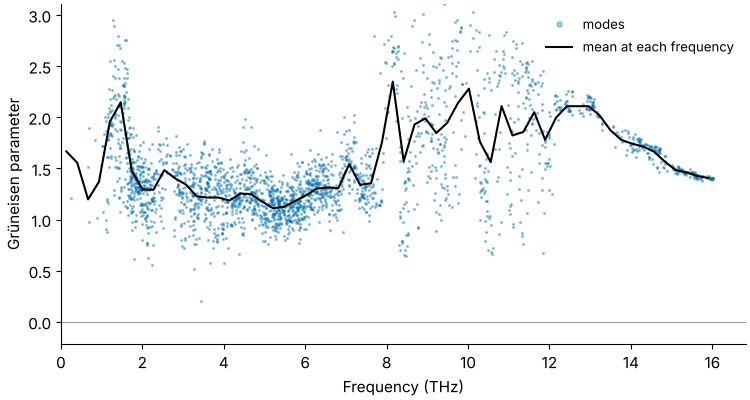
The volume Grüneisen parameters of 2,500 modes of ordering F2-1 picked at random from the mesh, of which 14 lie outside the plot. A positive one softens as the crystal swells. Modes with a negative one hold 0.0% of the heat capacity at 300 K.

#### Expansion to first order

Warming at a fixed cell builds up a thermal pressure, positive in compression, whose slope with temperature is Σ c·γᵢ/V over the modes, where c is a mode's heat capacity. Letting the cell yield turns that into α = S·Σ c·γ/V. At 300 K, Cv = 2.6979 k per atom and V = 12.675 Å³ per atom, so Cv/V = 2.9386 MPa/K.

| Direction | γ, weighted by heat capacity | Thermal pressure's slope (MPa/K) | α (10⁻⁶/K) |
| --- | --- | --- | --- |
| xx | 1.633 | 4.800 | 19.06 |
| yy | 1.224 | 3.596 | 8.77 |
| zz | 1.521 | 4.470 | 16.51 |
| yz | 0.000 | 0.000 | 0.00 |
| xz | −0.010 | −0.029 | −0.78 |
| xy | 0.000 | 0.000 | 0.00 |

The first three add up to a volume coefficient of 44.3×10⁻⁶/K, and the shears are engineering strains. The tensor's principal values are 8.8, 16.4, 19.1×10⁻⁶/K. Zero-point motion alone swells the static cell by 0.80% in volume. The heat capacity at constant pressure adds T·V·α·C·α, which is 0.0542 k per atom at 300 K.

| T (K) | γ = αBV/Cv | α along a (10⁻⁶/K) | along b | along c | α volume | Volume over the static one (%) | Cp (J/(K mol of atoms)) |
| --- | --- | --- | --- | --- | --- | --- | --- |
| 30 | 1.429 | 4.15 | −1.62 | 3.40 | 6.12 | 0.809 | 3.047 |
| 40 | 1.383 | 5.59 | −1.38 | 4.93 | 9.20 | 0.817 | 4.741 |
| 50 | 1.354 | 6.82 | −0.74 | 6.21 | 12.26 | 0.828 | 6.452 |
| 75 | 1.333 | 9.45 | 1.47 | 8.70 | 19.41 | 0.867 | 10.390 |
| 100 | 1.343 | 11.64 | 3.52 | 10.58 | 25.45 | 0.924 | 13.539 |
| 125 | 1.358 | 13.45 | 5.09 | 12.09 | 30.27 | 0.994 | 15.956 |
| 150 | 1.371 | 14.90 | 6.22 | 13.30 | 34.03 | 1.074 | 17.800 |
| 200 | 1.389 | 16.95 | 7.60 | 15.07 | 39.20 | 1.258 | 20.313 |
| 250 | 1.400 | 18.24 | 8.34 | 16.22 | 42.34 | 1.463 | 21.865 |
| 300 | 1.407 | 19.06 | 8.77 | 16.97 | 44.34 | 1.680 | 22.882 |
| 350 | 1.411 | 19.61 | 9.04 | 17.47 | 45.66 | 1.905 | 23.588 |
| 400 | 1.414 | 19.99 | 9.22 | 17.83 | 46.57 | 2.136 | 24.106 |
| 450 | 1.416 | 20.27 | 9.34 | 18.09 | 47.22 | 2.370 | 24.505 |
| 500 | 1.417 | 20.47 | 9.43 | 18.28 | 47.70 | 2.608 | 24.824 |
| 600 | 1.419 | 20.74 | 9.55 | 18.53 | 48.34 | 3.088 | 25.317 |
| 700 | 1.420 | 20.91 | 9.62 | 18.69 | 48.74 | 3.574 | 25.697 |
| 800 | 1.421 | 21.02 | 9.67 | 18.80 | 49.00 | 4.062 | 26.013 |
| 900 | 1.421 | 21.10 | 9.70 | 18.87 | 49.18 | 4.553 | 26.291 |
| 1000 | 1.422 | 21.15 | 9.72 | 18.93 | 49.31 | 5.046 | 26.545 |

Under 30 K the mesh is too coarse for the few modes that count.

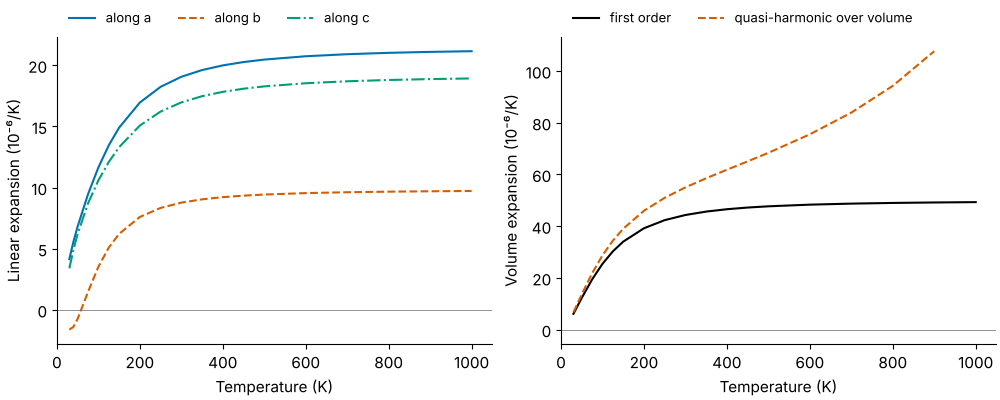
The coefficients of thermal expansion of ordering F2-1, along the conventional cell's axes to first order (left) and of its volume (right). The quasi-harmonic curve ends where its least free energy leaves the volumes in the fit, or at 1,000 K.

#### The quasi-harmonic approximation over volume

At each of these volumes the cell's shape and the atoms were relaxed in the static potential, and the phonons were calculated again. Energies are in meV per atom, the static one being measured from the static minimum.

| Change (%) | Volume (Å³/atom) | Static energy | Static pressure (GPa) | Lowest mode (THz) | Mean (THz) | Phonons' free energy at 0 K | 300 K | 600 K | 900 K | In the fit |
| --- | --- | --- | --- | --- | --- | --- | --- | --- | --- | --- |
| −3.5 | 12.232 | 4.88 | 3.668 | 0.21 | 6.700 | 41.57 | −5.51 | −125.86 | −285.22 | no |
| −2.0 | 12.422 | 1.54 | 1.989 | 0.21 | 6.541 | 40.58 | −7.57 | −129.64 | −290.79 | yes |
| −1.0 | 12.549 | 0.38 | 0.962 | 0.21 | 6.437 | 39.93 | −8.88 | −132.04 | −294.32 | yes |
| 0.0 | 12.675 | 0.00 | 0.000 | 0.20 | 6.339 | 39.33 | −10.15 | −134.37 | −297.75 | yes |
| 1.0 | 12.802 | 0.36 | −0.904 | 0.19 | 6.245 | 38.74 | −11.39 | −136.66 | −301.13 | yes |
| 2.0 | 12.929 | 1.42 | −1.753 | 0.19 | 6.149 | 38.14 | −12.75 | −139.19 | −304.87 | yes |
| 3.5 | 13.119 | 4.20 | −2.924 | 0.18 | 6.019 | 37.34 | −14.50 | −142.42 | −309.64 | yes |
| 5.0 | 13.309 | 8.32 | −3.991 | 0.17 | 5.884 | 36.50 | −16.54 | −146.25 | −315.32 | yes |
| 7.0 | 13.563 | 15.64 | −5.238 | 0.16 | 5.707 | 35.40 | −19.54 | −151.97 | −323.81 | yes |
| 9.5 | 13.880 | 27.33 | −6.535 | 1.52i | 5.479 | 34.03 | −23.33 | −158.50 | −332.89 | no |

Modes that are imaginary or under 0.1 THz are left out of the sums, and take their entropy with them. So the fit uses the longest run of volumes round the static one in which a real lowest mode keeps a third of its frequency, the share that is left out changes by under 0.05%, the cell relaxed, and the results lie on smooth curves.

The static energy is fitted by a third-order Birch–Murnaghan curve, which gives the calculated pressures within 0.02 GPa, and the phonons' free energy by a parabola, which misses it at 300 K by at most 0.120 meV per atom. Their sum F is least at the equilibrium volume. There B = V·∂²F/∂V², α = (∂s/∂V)/B with s the entropy, and Cp = Cv + T·V·B·α².

| T (K) | Volume (Å³/atom) | B (GPa) | α volume (10⁻⁶/K) | The same to first order | Cp (J/(K mol of atoms)) |
| --- | --- | --- | --- | --- | --- |
| 0 | 12.7790 | 90.7 | 0.0 | 0.0 | 0.000 |
| 50 | 12.7824 | 90.2 | 13.6 | 12.3 | 6.537 |
| 75 | 12.7881 | 89.6 | 21.8 | 19.4 | 10.516 |
| 100 | 12.7964 | 88.8 | 28.7 | 25.4 | 13.692 |
| 125 | 12.8063 | 87.9 | 34.4 | 30.3 | 16.123 |
| 150 | 12.8183 | 87.0 | 39.0 | 34.0 | 17.978 |
| 200 | 12.8457 | 85.1 | 46.0 | 39.2 | 20.505 |
| 250 | 12.8768 | 83.0 | 51.0 | 42.3 | 22.077 |
| 300 | 12.9110 | 80.9 | 55.0 | 44.3 | 23.125 |
| 350 | 12.9478 | 78.8 | 58.5 | 45.7 | 23.879 |
| 400 | 12.9869 | 76.6 | 61.8 | 46.6 | 24.461 |
| 450 | 13.0279 | 74.4 | 65.1 | 47.2 | 24.943 |
| 500 | 13.0716 | 72.1 | 68.4 | 47.7 | 25.367 |
| 600 | 13.1660 | 67.3 | 75.5 | 48.3 | 26.148 |
| 700 | 13.2712 | 62.4 | 83.9 | 48.7 | 26.950 |
| 800 | 13.3896 | 57.1 | 94.3 | 49.0 | 27.879 |
| 900 | 13.5250 | 51.5 | 107.7 | 49.2 | 29.059 |

By 1000 K the least free energy has left the volumes in the fit, and no value is given.

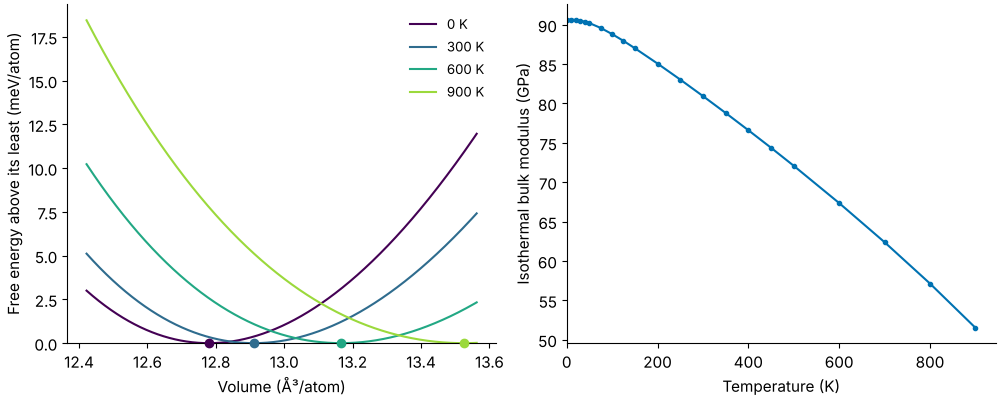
The fitted quasi-harmonic free energy of ordering F2-1 against volume, each curve measured from its own lowest value, with a dot on each minimum that lies inside the range (left). The bulk modulus is the curvature at the minimum (right).

#### Error bars

The first-order calculation was repeated with a supercell of 1440 atoms, a mesh of 6×6×4 and strains of ±1.0%. Its lowest mode is 0.20 THz. At 300 K the two runs give the following.

| Run | α along a (10⁻⁶/K) | along b | along c | α volume | γ = αBV/Cv | Static B (GPa) | Cp (J/(K mol of atoms)) | Entropy (J/(K mol of atoms)) |
| --- | --- | --- | --- | --- | --- | --- | --- | --- |
| Main | 19.06 | 8.77 | 16.97 | 44.34 | 1.41 | 93.23 | 22.88 | 30.97 |
| Repeated | 17.75 | 13.80 | 14.24 | 45.22 | 1.44 | 93.26 | 22.88 | 30.98 |

The fit over volume was repeated without an outer volume.

| Fit | B (GPa) | α volume (10⁻⁶/K) |
| --- | --- | --- |
| All volumes | 80.93 | 55.01 |
| Without the smallest | 79.77 | 54.79 |
| Without the largest | 84.55 | 51.54 |

| Value | Source | Arithmetic | Change |
| --- | --- | --- | --- |
| Volume expansion, first order (10⁻⁶/K) | supercell, mesh and strain | 45.22 − 44.34 | 0.88 |
| Volume expansion, first order (10⁻⁶/K) | the two theories | 55.01 − 44.34 | 10.67 |
| Volume expansion, quasi-harmonic over volume (10⁻⁶/K) | the two theories | 44.34 − 55.01 | −10.67 |
| Volume expansion, quasi-harmonic over volume (10⁻⁶/K) | the fit's range | 51.54 − 55.01 | −3.47 |
| Grüneisen parameter, αBV/Cv | supercell, mesh and strain | 1.44 − 1.41 | 0.03 |
| Grüneisen parameter, αBV/Cv | the two theories | 10.67 × 0.0317, which is BV/Cv in 10⁶ K | 0.34 |
| Cp (J/(K mol of atoms)) | supercell, mesh and strain | 22.88 − 22.88 | 0.00 |
| Cp (J/(K mol of atoms)) | the expansion's bar | 2 × 10.71/44.34 × 0.45, which is Cp − Cv | 0.22 |
| Vibrational entropy (J/(K mol of atoms)) | supercell, mesh and strain | 30.98 − 30.97 | 0.01 |
| Static bulk modulus (GPa) | supercell, mesh and strain | 93.26 − 93.23 | 0.03 |
| Bulk modulus, quasi-harmonic over volume (GPa) | the fit's range | 84.55 − 80.93 | 3.62 |

A value's bar is the root of the sum of the squares of its changes, and at least one in the last place that is printed.

### Ordering F2-128

The ordering (P-1, 60 atoms) was taken from DFT and relaxed again in the learned potential, since phonons need a structure at rest in the forces that are used. Its volume went from 12.659 to 12.671 Å³ per atom, a change of 0.1%, and the furthest that an atom moved within the cell was 0.057 Å. The conventional cell is then a = 7.976, b = 7.985 and c = 13.142 Å, with α = 72.7°, β = 72.6° and γ = 89.3°.

The force constants come from moving each of the 60 atoms of the primitive cell by ±0.02 Å along three axes, in a supercell of 2940 atoms whose shortest repeat is 36.1 Å. On a mesh of 8×8×4 wave vectors, which avoids Γ, the frequencies reach 16.09 THz and average 6.33 THz. The lowest is 0.23 THz, so none is imaginary.

The mesh's modes are spread as follows, per atom of the crystal. Each mode is divided among the elements by their shares of its kinetic energy.

| Frequency (THz) | All | Ag | Au | Tl | Zn | F | K |
| --- | --- | --- | --- | --- | --- | --- | --- |
| 0.00 to 0.54 | 0.0016 | 0.0003 | 0.0003 | 0.0002 | 0.0004 | 0.0003 | 0.0000 |
| 0.54 to 1.07 | 0.0306 | 0.0177 | 0.0036 | 0.0025 | 0.0036 | 0.0030 | 0.0002 |
| 1.07 to 1.61 | 0.1579 | 0.0876 | 0.0291 | 0.0208 | 0.0096 | 0.0106 | 0.0004 |
| 1.61 to 2.15 | 0.2626 | 0.0697 | 0.0861 | 0.0606 | 0.0168 | 0.0290 | 0.0004 |
| 2.15 to 2.68 | 0.1036 | 0.0651 | 0.0083 | 0.0059 | 0.0080 | 0.0156 | 0.0007 |
| 2.68 to 3.22 | 0.1241 | 0.0108 | 0.0062 | 0.0040 | 0.0439 | 0.0538 | 0.0054 |
| 3.22 to 3.75 | 0.1563 | 0.0085 | 0.0030 | 0.0022 | 0.0524 | 0.0795 | 0.0107 |
| 3.75 to 4.29 | 0.1634 | 0.0104 | 0.0023 | 0.0010 | 0.0444 | 0.0973 | 0.0080 |
| 4.29 to 4.83 | 0.1622 | 0.0073 | 0.0013 | 0.0006 | 0.0395 | 0.1039 | 0.0097 |
| 4.83 to 5.36 | 0.2171 | 0.0063 | 0.0011 | 0.0005 | 0.0543 | 0.1496 | 0.0052 |
| 5.36 to 5.90 | 0.2529 | 0.0065 | 0.0010 | 0.0005 | 0.0662 | 0.1747 | 0.0039 |
| 5.90 to 6.44 | 0.1924 | 0.0045 | 0.0007 | 0.0004 | 0.0684 | 0.1156 | 0.0029 |
| 6.44 to 6.97 | 0.1501 | 0.0022 | 0.0005 | 0.0002 | 0.0636 | 0.0821 | 0.0015 |
| 6.97 to 7.51 | 0.1132 | 0.0009 | 0.0002 | 0.0002 | 0.0379 | 0.0735 | 0.0005 |
| 7.51 to 8.05 | 0.0652 | 0.0005 | 0.0001 | 0.0000 | 0.0139 | 0.0505 | 0.0001 |
| 8.05 to 8.58 | 0.0639 | 0.0003 | 0.0003 | 0.0000 | 0.0077 | 0.0556 | 0.0000 |
| 8.58 to 9.12 | 0.0809 | 0.0004 | 0.0005 | 0.0000 | 0.0092 | 0.0707 | 0.0001 |
| 9.12 to 9.65 | 0.0891 | 0.0003 | 0.0005 | 0.0001 | 0.0105 | 0.0775 | 0.0001 |
| 9.65 to 10.19 | 0.0848 | 0.0002 | 0.0005 | 0.0001 | 0.0086 | 0.0753 | 0.0001 |
| 10.19 to 10.73 | 0.0706 | 0.0001 | 0.0014 | 0.0000 | 0.0051 | 0.0640 | 0.0001 |
| 10.73 to 11.26 | 0.0621 | 0.0000 | 0.0007 | 0.0000 | 0.0052 | 0.0562 | 0.0000 |
| 11.26 to 11.80 | 0.0695 | 0.0000 | 0.0010 | 0.0000 | 0.0060 | 0.0625 | 0.0000 |
| 11.80 to 12.34 | 0.0556 | 0.0000 | 0.0009 | 0.0000 | 0.0049 | 0.0498 | 0.0000 |
| 12.34 to 12.87 | 0.0661 | 0.0000 | 0.0001 | 0.0000 | 0.0073 | 0.0587 | 0.0000 |
| 12.87 to 13.41 | 0.0061 | 0.0000 | 0.0000 | 0.0000 | 0.0006 | 0.0055 | 0.0000 |
| 13.41 to 13.94 | 0.0301 | 0.0001 | 0.0001 | 0.0000 | 0.0020 | 0.0278 | 0.0000 |
| 13.94 to 14.48 | 0.0389 | 0.0001 | 0.0001 | 0.0000 | 0.0029 | 0.0358 | 0.0000 |
| 14.48 to 15.02 | 0.0586 | 0.0001 | 0.0001 | 0.0000 | 0.0039 | 0.0545 | 0.0000 |
| 15.02 to 15.55 | 0.0371 | 0.0000 | 0.0000 | 0.0000 | 0.0019 | 0.0351 | 0.0000 |
| 15.55 to 16.09 | 0.0333 | 0.0000 | 0.0000 | 0.0000 | 0.0014 | 0.0319 | 0.0000 |

#### Heat capacity and entropy

With x = hν/kT, a mode adds k·x²eˣ/(eˣ − 1)² to the heat capacity, k[x/(eˣ − 1) − ln(1 − e⁻ˣ)] to the entropy, and hν/2 + kT ln(1 − e⁻ˣ) to the free energy. These are averaged over the mesh, and given per atom. The mean square frequency is 54.25 THz², which corresponds to a Debye temperature of (h/k)·√(5⟨ν²⟩/3) = 456 K.

| T (K) | Free energy (meV) | Energy (meV) | Entropy (k) | Cv (k) | Cv (J/(g K)) |
| --- | --- | --- | --- | --- | --- |
| 0 | 39.26 | 39.26 | 0.0000 | 0.0000 | 0.0000 |
| 30 | 39.13 | 39.58 | 0.1726 | 0.3723 | 0.0589 |
| 40 | 38.93 | 39.99 | 0.3073 | 0.5748 | 0.0909 |
| 50 | 38.60 | 40.57 | 0.4575 | 0.7789 | 0.1232 |
| 75 | 37.18 | 42.77 | 0.8648 | 1.2479 | 0.1974 |
| 100 | 34.87 | 45.88 | 1.2774 | 1.6224 | 0.2566 |
| 125 | 31.69 | 49.69 | 1.6716 | 1.9085 | 0.3018 |
| 150 | 27.69 | 54.05 | 2.0397 | 2.1252 | 0.3361 |
| 200 | 17.45 | 63.89 | 2.6945 | 2.4156 | 0.3820 |
| 250 | 4.60 | 74.70 | 3.2538 | 2.5894 | 0.4095 |
| 300 | −10.48 | 86.11 | 3.7363 | 2.6987 | 0.4268 |
| 350 | −27.51 | 97.90 | 4.1581 | 2.7707 | 0.4382 |
| 400 | −46.24 | 109.95 | 4.5315 | 2.8202 | 0.4460 |
| 450 | −66.50 | 122.19 | 4.8658 | 2.8556 | 0.4516 |
| 500 | −88.13 | 134.55 | 5.1681 | 2.8816 | 0.4557 |
| 600 | −135.00 | 159.54 | 5.6968 | 2.9164 | 0.4612 |
| 700 | −186.09 | 184.77 | 6.1481 | 2.9380 | 0.4646 |
| 800 | −240.80 | 210.16 | 6.5414 | 2.9522 | 0.4669 |
| 900 | −298.70 | 235.64 | 6.8897 | 2.9621 | 0.4684 |
| 1000 | −359.44 | 261.20 | 7.2022 | 2.9692 | 0.4696 |

#### Stiffness

The cell was strained by ±0.6% in each of the six Voigt directions, with shears as engineering strains, and its atoms were relaxed each time. x, y and z are the Cartesian axes in which the conventional cell's unit vectors are a = (−0.010, −1.000, 0.001), b = (−1.000, −0.002, 0.001), c = (−0.297, −0.296, −0.908). Stresses are in GPa, and positive in tension.

| Strain | xx | yy | zz | yz | xz | xy | Energy (meV/atom) | Largest shift (Å) |
| --- | --- | --- | --- | --- | --- | --- | --- | --- |
| +xx | 0.800 | 0.446 | 0.446 | −0.004 | 0.008 | 0.000 | 0.192 | 0.017 |
| −xx | −0.837 | −0.458 | −0.466 | 0.004 | −0.008 | 0.001 | 0.198 | 0.017 |
| +yy | 0.444 | 0.808 | 0.441 | −0.003 | 0.010 | −0.009 | 0.194 | 0.015 |
| −yy | −0.460 | −0.854 | −0.461 | 0.003 | −0.013 | 0.007 | 0.201 | 0.016 |
| +zz | 0.450 | 0.442 | 0.813 | 0.006 | 0.012 | −0.018 | 0.195 | 0.012 |
| −zz | −0.463 | −0.457 | −0.856 | −0.004 | −0.013 | 0.018 | 0.203 | 0.012 |
| +yz | −0.006 | −0.003 | 0.002 | 0.207 | −0.002 | 0.007 | 0.049 | 0.004 |
| −yz | 0.004 | 0.001 | −0.007 | −0.207 | 0.001 | −0.007 | 0.050 | 0.004 |
| +xz | 0.007 | 0.009 | 0.012 | −0.002 | 0.206 | 0.002 | 0.050 | 0.006 |
| −xz | −0.007 | −0.010 | −0.013 | 0.002 | −0.207 | −0.002 | 0.049 | 0.006 |
| +xy | −0.001 | −0.008 | −0.019 | 0.007 | 0.002 | 0.202 | 0.049 | 0.006 |
| −xy | 0.000 | 0.006 | 0.017 | −0.007 | −0.002 | −0.201 | 0.049 | 0.005 |

Each column of the stiffness is the difference between two such stresses over 0.012. So C₁₁ = (0.800 − (−0.837))/0.012 = 136.4 GPa. Making the matrix symmetric and giving it the relaxed structure's symmetry changes no entry by more than 0.2 GPa.

| C (GPa) | xx | yy | zz | yz | xz | xy |
| --- | --- | --- | --- | --- | --- | --- |
| xx | 136.4 | 75.3 | 76.0 | −0.7 | 1.2 | −0.1 |
| yy | 75.3 | 138.5 | 75.0 | −0.4 | 1.7 | −1.2 |
| zz | 76.0 | 75.0 | 139.0 | 0.8 | 2.1 | −3.0 |
| yz | −0.7 | −0.4 | 0.8 | 34.5 | −0.3 | 1.2 |
| xz | 1.2 | 1.7 | 2.1 | −0.3 | 34.4 | 0.4 |
| xy | −0.1 | −1.2 | −3.0 | 1.2 | 0.4 | 33.7 |

Its least eigenvalue is 32.4 GPa, so it resists every strain. Its inverse is the compliance S, and one over the sum of S's upper left nine entries is the static bulk modulus under even pressure, 96.1 GPa.

#### Grüneisen parameters

The force constants were calculated again in each of the twelve strained cells. A mode with eigenvector e and angular frequency ω then has γᵢ = −⟨e|∂D/∂εᵢ|e⟩/(2ω²) = −∂ln ω/∂εᵢ, where D is the dynamical matrix, and its volume parameter is the mean of γ along x, y and z. The optical modes at Γ are these. Modes within 0.005 THz share their mean. No separate long-range electric term is added to the phonons, so the splitting of longitudinal from transverse optical modes is missing at Γ and rough near it.

| Mode | THz | Mostly | γ xx | γ yy | γ zz | γ volume |
| --- | --- | --- | --- | --- | --- | --- |
| 4 | 1.02 | Ag 90% | −2.34 | 6.67 | 12.27 | 5.54 |
| 5 | 1.15 | Ag 98% | −2.01 | 5.54 | 12.33 | 5.29 |
| 6 | 1.20 | Ag 89% | 5.52 | 3.00 | 3.07 | 3.87 |
| 7 | 1.24 | Ag 89% | 2.98 | 2.87 | 2.51 | 2.79 |
| 8 | 1.25 | Ag 93% | 3.39 | 3.06 | 2.67 | 3.04 |
| 9 | 1.32 | Ag 94% | 3.12 | 2.57 | 2.77 | 2.82 |
| 10 | 1.52 | Au 57% | 1.48 | −0.06 | 2.34 | 1.25 |
| 11 | 1.57 | Tl 48% | 1.71 | −0.07 | 0.97 | 0.87 |
| 12 | 1.60 | Au 45% | 1.03 | 1.07 | 1.68 | 1.26 |
| 13 | 1.71 | Au 92% | −0.50 | 0.13 | −1.28 | −0.55 |
| 14 | 1.72 | Tl 61% | 0.61 | 1.66 | 2.14 | 1.47 |
| 15 | 1.74 | Au 76% | 0.97 | 0.53 | 1.83 | 1.11 |
| 16 | 1.78 | Au 76% | −0.24 | 0.11 | 0.61 | 0.16 |
| 17 | 1.84 | Tl 66% | 1.89 | 2.28 | 0.25 | 1.47 |
| 18 | 1.86 | Au 40% | 1.28 | 0.41 | 0.90 | 0.86 |
| 19 | 1.90 | Au 79% | −0.05 | 1.43 | 0.89 | 0.75 |
| 20 | 1.94 | Au 37% | −0.59 | 0.18 | 0.29 | −0.04 |
| 21 | 1.94 | Ag 54% | −0.59 | 0.18 | 0.29 | −0.04 |
| 22 | 2.00 | Tl 32% | 0.68 | 1.04 | 1.41 | 1.05 |
| 23 | 2.03 | Ag 36% | −0.80 | −0.12 | 0.65 | −0.09 |
| 24 | 2.05 | Tl 33% | 1.05 | 0.75 | 1.73 | 1.18 |
| 25 | 2.10 | Au 44% | 1.41 | 0.37 | 0.80 | 0.86 |
| 26 | 2.13 | Ag 51% | 0.10 | 0.69 | 1.26 | 0.68 |
| 27 | 2.22 | Au 36% | 0.97 | 1.43 | 0.66 | 1.02 |
| 28 | 2.23 | Ag 55% | 0.01 | 1.33 | 0.97 | 0.77 |
| 29 | 2.29 | Ag 76% | 1.93 | 2.32 | 1.34 | 1.86 |
| 30 | 2.31 | Ag 40% | 0.75 | 1.43 | 1.62 | 1.26 |
| 31 | 2.33 | Ag 71% | 1.77 | 1.18 | 2.38 | 1.77 |
| 32 | 2.43 | Ag 52% | 1.59 | 0.91 | 0.70 | 1.07 |
| 33 | 2.49 | Ag 75% | 1.87 | 1.16 | 2.15 | 1.72 |
| 34 | 2.62 | Ag 40% | 1.02 | 1.27 | 1.14 | 1.15 |
| 35 | 2.70 | Zn 46% | 0.81 | 1.05 | 0.61 | 0.82 |
| 36 | 2.75 | F 38% | 0.64 | 0.94 | 1.66 | 1.08 |
| 37 | 2.81 | Zn 53% | −0.16 | 1.16 | 1.39 | 0.80 |
| 38 | 2.81 | Zn 51% | −0.16 | 1.16 | 1.39 | 0.80 |
| 39 | 2.96 | F 47% | 0.26 | 1.18 | 1.74 | 1.06 |
| 40 | 2.97 | Zn 43% | 0.26 | 1.18 | 1.74 | 1.06 |
| 41 | 3.01 | Zn 41% | 1.43 | 0.57 | 0.41 | 0.80 |
| 42 | 3.04 | F 49% | −0.15 | 1.33 | 2.26 | 1.15 |
| 43 | 3.10 | Zn 45% | 0.97 | 0.83 | 0.93 | 0.91 |
| 44 | 3.10 | Zn 61% | 0.97 | 0.83 | 0.93 | 0.91 |
| 45 | 3.12 | Zn 42% | 1.19 | 0.55 | 1.17 | 0.97 |
| 46 | 3.20 | F 81% | 1.22 | 1.17 | −0.15 | 0.74 |
| 47 | 3.35 | Zn 42% | 1.19 | 2.43 | 2.17 | 1.93 |
| 48 | 3.44 | Zn 65% | 0.35 | −0.25 | 0.61 | 0.24 |
| 49 | 3.52 | Zn 55% | 0.02 | 0.74 | 1.11 | 0.63 |
| 50 | 3.56 | F 53% | 0.18 | 0.07 | 0.73 | 0.33 |
| 51 | 3.61 | Zn 63% | −0.37 | 1.15 | 0.81 | 0.53 |
| 52 | 3.62 | F 75% | 0.66 | 1.09 | 1.17 | 0.97 |
| 53 | 3.70 | F 73% | 0.16 | 0.53 | 1.07 | 0.59 |
| 54 | 3.71 | Zn 58% | 0.16 | 0.53 | 1.07 | 0.59 |
| 55 | 3.81 | F 50% | 1.31 | 0.83 | 2.03 | 1.39 |
| 56 | 3.89 | F 70% | 0.46 | 0.27 | 1.38 | 0.70 |
| 57 | 3.96 | F 65% | 0.85 | 0.78 | 1.54 | 1.06 |
| 58 | 4.10 | F 49% | 1.03 | 1.59 | 2.03 | 1.55 |
| 59 | 4.12 | F 65% | 1.49 | 1.22 | 0.57 | 1.09 |
| 60 | 4.13 | F 66% | 0.79 | 1.04 | 1.11 | 0.98 |
| 61 | 4.25 | F 72% | 0.37 | 3.35 | 0.60 | 1.44 |
| 62 | 4.33 | K 41% | 0.99 | 1.43 | 1.80 | 1.41 |
| 63 | 4.41 | F 65% | 0.02 | 0.66 | 1.05 | 0.58 |
| 64 | 4.45 | F 89% | 1.45 | 0.21 | 0.83 | 0.83 |
| 65 | 4.51 | F 68% | 0.53 | 1.18 | 0.70 | 0.81 |
| 66 | 4.66 | F 55% | 1.05 | 1.16 | 1.20 | 1.13 |
| 67 | 4.72 | F 82% | 1.34 | 1.01 | 0.94 | 1.09 |
| 68 | 4.74 | F 79% | 1.93 | 1.06 | 1.12 | 1.37 |
| 69 | 4.79 | F 72% | 0.34 | −0.46 | 1.39 | 0.42 |
| 70 | 4.84 | F 67% | 0.86 | 0.14 | 0.25 | 0.42 |
| 71 | 4.91 | F 76% | 0.99 | 0.74 | 0.27 | 0.66 |
| 72 | 4.92 | F 76% | −0.34 | 1.04 | 0.76 | 0.49 |
| 73 | 4.92 | F 90% | 0.32 | 1.39 | 0.82 | 0.84 |
| 74 | 5.02 | F 81% | 0.46 | 1.08 | 0.59 | 0.71 |
| 75 | 5.07 | F 87% | 0.92 | 0.61 | 1.50 | 1.01 |
| 76 | 5.08 | F 85% | 1.85 | 1.18 | 0.95 | 1.33 |
| 77 | 5.13 | F 83% | 0.44 | 0.76 | 1.11 | 0.77 |
| 78 | 5.18 | F 67% | 1.56 | 1.51 | 1.15 | 1.40 |
| 79 | 5.19 | F 78% | 0.71 | 1.11 | 1.39 | 1.07 |
| 80 | 5.20 | F 78% | 0.51 | 0.99 | 1.12 | 0.87 |
| 81 | 5.23 | F 90% | 0.94 | 0.52 | 1.57 | 1.01 |
| 82 | 5.35 | F 67% | 1.66 | 1.85 | 0.96 | 1.49 |
| 83 | 5.36 | F 70% | 0.97 | 0.67 | 0.71 | 0.78 |
| 84 | 5.36 | F 88% | 1.15 | 0.77 | 0.52 | 0.81 |
| 85 | 5.43 | F 70% | 0.81 | 1.37 | 0.81 | 0.99 |
| 86 | 5.44 | F 82% | 0.84 | 1.81 | 1.19 | 1.28 |
| 87 | 5.48 | F 83% | 1.24 | 0.64 | 0.67 | 0.85 |
| 88 | 5.50 | F 88% | 0.91 | 1.56 | 1.16 | 1.21 |
| 89 | 5.52 | F 88% | 1.18 | 0.83 | 1.35 | 1.12 |
| 90 | 5.55 | F 76% | 1.09 | 0.78 | 0.94 | 0.94 |
| 91 | 5.58 | F 81% | 1.17 | 1.04 | 1.20 | 1.14 |
| 92 | 5.66 | F 70% | 0.39 | 0.94 | 2.20 | 1.18 |
| 93 | 5.69 | F 74% | 0.91 | 1.12 | 1.96 | 1.33 |
| 94 | 5.71 | F 84% | 0.57 | 1.34 | 1.01 | 0.97 |
| 95 | 5.72 | F 68% | 0.25 | 0.69 | 1.72 | 0.89 |
| 96 | 5.78 | F 82% | 0.81 | 1.07 | 1.19 | 1.02 |
| 97 | 5.86 | F 79% | 0.96 | 1.25 | 0.98 | 1.06 |
| 98 | 5.91 | F 53% | 1.56 | 2.45 | 1.44 | 1.82 |
| 99 | 5.95 | F 59% | 1.45 | 1.07 | 1.98 | 1.50 |
| 100 | 5.97 | F 84% | 1.68 | 0.70 | 0.96 | 1.11 |
| 101 | 6.03 | F 51% | 1.48 | 1.02 | 2.30 | 1.60 |
| 102 | 6.04 | F 85% | 0.71 | 1.58 | 1.28 | 1.19 |
| 103 | 6.09 | F 69% | 1.24 | 2.16 | 1.73 | 1.71 |
| 104 | 6.10 | F 67% | 1.62 | 1.24 | 1.37 | 1.41 |
| 105 | 6.22 | F 56% | 1.48 | 1.22 | 1.19 | 1.30 |
| 106 | 6.23 | Zn 56% | 1.54 | 1.12 | 2.38 | 1.68 |
| 107 | 6.30 | F 55% | 1.92 | 1.77 | 1.77 | 1.82 |
| 108 | 6.35 | F 62% | 0.93 | 0.96 | 2.48 | 1.46 |
| 109 | 6.38 | F 62% | 1.99 | 1.05 | 1.29 | 1.44 |
| 110 | 6.41 | F 76% | 1.17 | 1.64 | 1.95 | 1.59 |
| 111 | 6.44 | F 63% | 1.31 | 1.93 | 1.86 | 1.70 |
| 112 | 6.49 | F 57% | 1.73 | 0.63 | 2.03 | 1.46 |
| 113 | 6.55 | F 59% | 1.14 | 1.14 | 1.37 | 1.22 |
| 114 | 6.58 | Zn 49% | 2.24 | 1.44 | 1.11 | 1.60 |
| 115 | 6.69 | F 58% | 1.83 | 1.68 | 1.36 | 1.62 |
| 116 | 6.91 | F 56% | 1.28 | 1.67 | 1.58 | 1.51 |
| 117 | 6.93 | Zn 70% | 2.44 | 1.53 | 0.67 | 1.55 |
| 118 | 6.94 | Zn 72% | 2.44 | 1.53 | 0.67 | 1.55 |
| 119 | 7.00 | Zn 59% | 1.63 | 1.99 | 0.67 | 1.43 |
| 120 | 7.00 | Zn 49% | 1.63 | 1.99 | 0.67 | 1.43 |
| 121 | 7.24 | F 51% | 1.11 | 0.86 | 1.61 | 1.19 |
| 122 | 7.41 | Zn 61% | 1.99 | 1.27 | 0.61 | 1.29 |
| 123 | 7.43 | F 91% | 1.73 | 2.02 | 1.40 | 1.71 |
| 124 | 7.47 | Zn 70% | 2.08 | 0.86 | 1.00 | 1.31 |
| 125 | 7.57 | Zn 50% | 0.92 | 2.02 | 1.11 | 1.35 |
| 126 | 7.64 | F 87% | 1.29 | 2.00 | 1.47 | 1.58 |
| 127 | 7.71 | F 52% | 0.29 | 2.34 | 0.97 | 1.20 |
| 128 | 7.78 | F 90% | 1.58 | 0.92 | 1.53 | 1.35 |
| 129 | 7.79 | Zn 58% | 0.73 | 1.01 | 1.51 | 1.08 |
| 130 | 7.97 | F 89% | 3.59 | 2.22 | 1.57 | 2.46 |
| 131 | 8.00 | F 71% | 1.64 | 0.47 | 1.48 | 1.20 |
| 132 | 8.10 | F 89% | 1.42 | 0.98 | 1.17 | 1.19 |
| 133 | 8.22 | F 94% | 2.28 | 3.79 | 3.46 | 3.17 |
| 134 | 8.32 | F 96% | 3.48 | 2.49 | 3.54 | 3.17 |
| 135 | 8.52 | F 93% | 1.94 | 2.13 | 1.40 | 1.82 |
| 136 | 8.53 | F 96% | 1.94 | 2.13 | 1.40 | 1.82 |
| 137 | 8.58 | F 97% | 2.97 | 2.66 | 1.52 | 2.38 |
| 138 | 8.77 | F 98% | 2.66 | 2.92 | 2.26 | 2.61 |
| 139 | 9.03 | F 87% | 2.21 | 1.93 | 3.19 | 2.44 |
| 140 | 9.05 | F 69% | 0.52 | 0.45 | 1.18 | 0.71 |
| 141 | 9.22 | F 72% | 1.09 | 0.94 | 0.89 | 0.97 |
| 142 | 9.41 | F 90% | 2.15 | 1.91 | 4.71 | 2.92 |
| 143 | 9.43 | F 93% | 1.07 | 1.34 | 1.35 | 1.26 |
| 144 | 9.60 | F 76% | 1.14 | 0.92 | 1.83 | 1.29 |
| 145 | 9.87 | F 96% | 0.67 | 0.65 | 1.17 | 0.83 |
| 146 | 9.91 | F 88% | 0.95 | 1.65 | 0.98 | 1.19 |
| 147 | 10.09 | F 75% | 1.01 | 1.41 | 0.93 | 1.12 |
| 148 | 10.11 | F 90% | 1.96 | 2.25 | 1.40 | 1.87 |
| 149 | 10.20 | F 90% | 2.44 | 1.91 | 3.20 | 2.52 |
| 150 | 10.42 | F 94% | 2.13 | 1.66 | 4.82 | 2.87 |
| 151 | 10.57 | F 90% | 1.30 | 0.98 | 1.17 | 1.15 |
| 152 | 10.63 | F 88% | 0.46 | 1.01 | 1.41 | 0.96 |
| 153 | 10.85 | F 91% | 1.31 | 1.46 | 3.77 | 2.18 |
| 154 | 10.89 | F 92% | 2.63 | 1.99 | 2.63 | 2.42 |
| 155 | 11.35 | F 87% | 1.19 | 0.64 | 1.63 | 1.15 |
| 156 | 11.41 | F 90% | 1.22 | 1.22 | 4.72 | 2.39 |
| 157 | 11.46 | F 89% | 1.47 | 2.44 | 1.17 | 1.69 |
| 158 | 11.67 | F 90% | 4.51 | 1.31 | 0.93 | 2.25 |
| 159 | 11.79 | F 90% | 3.38 | 1.40 | 1.57 | 2.12 |
| 160 | 12.01 | F 89% | 1.01 | 3.86 | 1.16 | 2.01 |
| 161 | 12.14 | F 90% | 0.97 | 3.94 | 1.47 | 2.13 |
| 162 | 12.26 | F 90% | 1.83 | 2.41 | 1.67 | 1.97 |
| 163 | 12.57 | F 89% | 0.90 | 5.42 | 1.21 | 2.51 |
| 164 | 12.59 | F 89% | 1.35 | 5.40 | 1.04 | 2.60 |
| 165 | 12.75 | F 89% | 4.77 | 1.59 | 1.16 | 2.51 |
| 166 | 12.77 | F 89% | 5.27 | 1.53 | 0.86 | 2.55 |
| 167 | 12.80 | F 90% | 1.65 | 1.08 | 3.85 | 2.19 |
| 168 | 12.85 | F 89% | 1.26 | 4.93 | 1.06 | 2.42 |
| 169 | 13.04 | F 89% | 5.05 | 1.23 | 0.97 | 2.42 |
| 170 | 13.30 | F 92% | 1.23 | 0.98 | 3.27 | 1.82 |
| 171 | 13.74 | F 96% | 1.60 | 1.44 | 1.88 | 1.64 |
| 172 | 13.93 | F 93% | 0.63 | 1.60 | 2.31 | 1.51 |
| 173 | 14.03 | F 94% | 1.80 | 0.85 | 2.18 | 1.61 |
| 174 | 14.18 | F 96% | 1.50 | 1.43 | 2.34 | 1.76 |
| 175 | 14.59 | F 92% | 1.05 | 0.94 | 2.31 | 1.43 |
| 176 | 14.59 | F 98% | 1.05 | 0.94 | 2.31 | 1.43 |
| 177 | 14.79 | F 99% | 2.09 | 1.75 | 0.91 | 1.58 |
| 178 | 15.02 | F 98% | 1.13 | 1.55 | 2.03 | 1.57 |
| 179 | 15.87 | F 98% | 1.31 | 1.44 | 1.71 | 1.49 |
| 180 | 15.98 | F 99% | 1.33 | 1.25 | 1.64 | 1.41 |

Over the whole mesh, with the branches numbered by frequency at each wave vector:

| Branch | Range (THz) | Mean γ | Its standard deviation | Heat capacity at 300 K (k) | Mostly |
| --- | --- | --- | --- | --- | --- |
| 1 | 0.23 to 1.09 | 3.08 | 1.57 | 0.998 | Ag 61% |
| 2 | 0.27 to 1.13 | 2.90 | 1.78 | 0.998 | Ag 62% |
| 3 | 0.55 to 1.19 | 3.34 | 1.22 | 0.997 | Ag 75% |
| 4 | 0.99 to 1.22 | 3.36 | 1.14 | 0.997 | Ag 75% |
| 5 | 1.13 to 1.24 | 3.09 | 0.90 | 0.997 | Ag 80% |
| 6 | 1.16 to 1.30 | 2.71 | 0.54 | 0.997 | Ag 80% |
| 7 | 1.23 to 1.42 | 2.26 | 0.54 | 0.996 | Ag 62% |
| 8 | 1.26 to 1.49 | 2.02 | 0.68 | 0.996 | Ag 60% |
| 9 | 1.29 to 1.53 | 1.54 | 0.69 | 0.996 | Ag 35% |
| 10 | 1.33 to 1.57 | 1.38 | 0.51 | 0.995 | Au 29% |
| 11 | 1.38 to 1.67 | 1.10 | 0.55 | 0.995 | Au 40% |
| 12 | 1.53 to 1.68 | 0.98 | 0.44 | 0.994 | Au 45% |
| 13 | 1.60 to 1.71 | 0.87 | 0.47 | 0.994 | Au 49% |
| 14 | 1.63 to 1.75 | 0.89 | 0.44 | 0.994 | Au 46% |
| 15 | 1.70 to 1.78 | 0.89 | 0.29 | 0.994 | Au 45% |
| 16 | 1.74 to 1.82 | 0.74 | 0.30 | 0.993 | Au 45% |
| 17 | 1.77 to 1.85 | 0.67 | 0.34 | 0.993 | Au 42% |
| 18 | 1.81 to 1.88 | 0.73 | 0.28 | 0.993 | Au 43% |
| 19 | 1.84 to 1.91 | 0.78 | 0.29 | 0.993 | Au 39% |
| 20 | 1.87 to 1.96 | 0.78 | 0.35 | 0.992 | Au 30% |
| 21 | 1.89 to 1.98 | 0.81 | 0.35 | 0.992 | Tl 29% |
| 22 | 1.91 to 2.02 | 0.87 | 0.29 | 0.992 | Tl 30% |
| 23 | 1.93 to 2.06 | 0.76 | 0.34 | 0.992 | Ag 28% |
| 24 | 1.95 to 2.09 | 0.71 | 0.31 | 0.991 | Ag 34% |
| 25 | 1.97 to 2.15 | 0.81 | 0.30 | 0.991 | Ag 40% |
| 26 | 1.99 to 2.16 | 0.86 | 0.32 | 0.991 | Ag 48% |
| 27 | 2.01 to 2.21 | 0.90 | 0.23 | 0.990 | Ag 58% |
| 28 | 2.07 to 2.24 | 1.05 | 0.23 | 0.990 | Ag 60% |
| 29 | 2.09 to 2.29 | 1.20 | 0.29 | 0.990 | Ag 63% |
| 30 | 2.13 to 2.33 | 1.28 | 0.28 | 0.989 | Ag 67% |
| 31 | 2.17 to 2.46 | 1.32 | 0.18 | 0.989 | Ag 65% |
| 32 | 2.23 to 2.49 | 1.41 | 0.18 | 0.988 | Ag 70% |
| 33 | 2.29 to 2.50 | 1.44 | 0.18 | 0.988 | Ag 73% |
| 34 | 2.55 to 2.80 | 0.67 | 0.21 | 0.985 | F 42% |
| 35 | 2.70 to 2.94 | 0.94 | 0.29 | 0.983 | F 44% |
| 36 | 2.76 to 3.06 | 1.06 | 0.27 | 0.982 | F 44% |
| 37 | 2.79 to 3.14 | 1.15 | 0.23 | 0.981 | F 46% |
| 38 | 2.80 to 3.20 | 1.15 | 0.24 | 0.981 | F 45% |
| 39 | 2.85 to 3.25 | 1.18 | 0.22 | 0.980 | F 43% |
| 40 | 2.88 to 3.31 | 1.21 | 0.20 | 0.979 | F 46% |
| 41 | 2.97 to 3.36 | 1.14 | 0.25 | 0.978 | F 45% |
| 42 | 2.99 to 3.43 | 1.12 | 0.23 | 0.977 | F 46% |
| 43 | 3.06 to 3.52 | 1.08 | 0.24 | 0.977 | F 47% |
| 44 | 3.15 to 3.59 | 1.06 | 0.21 | 0.976 | F 50% |
| 45 | 3.17 to 3.67 | 1.07 | 0.23 | 0.975 | F 52% |
| 46 | 3.21 to 3.71 | 1.07 | 0.23 | 0.974 | F 53% |
| 47 | 3.27 to 3.78 | 1.02 | 0.29 | 0.974 | F 52% |
| 48 | 3.33 to 3.83 | 1.00 | 0.29 | 0.973 | F 53% |
| 49 | 3.41 to 3.87 | 1.07 | 0.27 | 0.972 | F 53% |
| 50 | 3.45 to 3.92 | 1.00 | 0.30 | 0.971 | F 56% |
| 51 | 3.53 to 3.95 | 1.03 | 0.32 | 0.971 | F 55% |
| 52 | 3.61 to 4.02 | 1.10 | 0.28 | 0.970 | F 56% |
| 53 | 3.68 to 4.04 | 1.12 | 0.28 | 0.969 | F 58% |
| 54 | 3.71 to 4.11 | 1.22 | 0.32 | 0.968 | F 57% |
| 55 | 3.78 to 4.16 | 1.19 | 0.32 | 0.967 | F 57% |
| 56 | 3.85 to 4.22 | 1.23 | 0.31 | 0.966 | F 58% |
| 57 | 3.96 to 4.25 | 1.22 | 0.29 | 0.965 | F 60% |
| 58 | 4.01 to 4.30 | 1.19 | 0.28 | 0.964 | F 60% |
| 59 | 4.09 to 4.35 | 1.18 | 0.21 | 0.963 | F 61% |
| 60 | 4.15 to 4.42 | 1.21 | 0.22 | 0.962 | F 60% |
| 61 | 4.22 to 4.45 | 1.19 | 0.24 | 0.961 | F 61% |
| 62 | 4.28 to 4.52 | 1.19 | 0.20 | 0.960 | F 62% |
| 63 | 4.37 to 4.55 | 1.22 | 0.23 | 0.959 | F 61% |
| 64 | 4.42 to 4.62 | 1.19 | 0.22 | 0.958 | F 64% |
| 65 | 4.46 to 4.64 | 1.18 | 0.22 | 0.957 | F 65% |
| 66 | 4.53 to 4.69 | 1.15 | 0.25 | 0.956 | F 65% |
| 67 | 4.59 to 4.75 | 1.12 | 0.20 | 0.955 | F 65% |
| 68 | 4.64 to 4.80 | 1.17 | 0.24 | 0.954 | F 65% |
| 69 | 4.68 to 4.83 | 1.15 | 0.26 | 0.953 | F 66% |
| 70 | 4.75 to 4.90 | 1.11 | 0.25 | 0.952 | F 66% |
| 71 | 4.79 to 4.92 | 1.08 | 0.25 | 0.951 | F 66% |
| 72 | 4.83 to 4.99 | 1.06 | 0.20 | 0.950 | F 67% |
| 73 | 4.89 to 5.01 | 1.01 | 0.20 | 0.949 | F 68% |
| 74 | 4.94 to 5.06 | 1.00 | 0.22 | 0.948 | F 68% |
| 75 | 4.98 to 5.10 | 1.00 | 0.20 | 0.948 | F 70% |
| 76 | 5.01 to 5.14 | 0.97 | 0.20 | 0.947 | F 70% |
| 77 | 5.05 to 5.19 | 1.01 | 0.20 | 0.946 | F 70% |
| 78 | 5.10 to 5.21 | 1.00 | 0.20 | 0.945 | F 70% |
| 79 | 5.14 to 5.25 | 1.01 | 0.18 | 0.944 | F 69% |
| 80 | 5.21 to 5.28 | 1.02 | 0.18 | 0.943 | F 70% |
| 81 | 5.23 to 5.33 | 1.03 | 0.18 | 0.943 | F 71% |
| 82 | 5.27 to 5.36 | 1.07 | 0.17 | 0.942 | F 70% |
| 83 | 5.31 to 5.40 | 1.09 | 0.19 | 0.941 | F 70% |
| 84 | 5.36 to 5.46 | 1.07 | 0.14 | 0.940 | F 71% |
| 85 | 5.39 to 5.47 | 1.09 | 0.16 | 0.940 | F 71% |
| 86 | 5.41 to 5.51 | 1.12 | 0.18 | 0.939 | F 72% |
| 87 | 5.45 to 5.53 | 1.14 | 0.16 | 0.938 | F 72% |
| 88 | 5.48 to 5.55 | 1.10 | 0.16 | 0.937 | F 73% |
| 89 | 5.52 to 5.60 | 1.11 | 0.17 | 0.937 | F 71% |
| 90 | 5.55 to 5.62 | 1.14 | 0.19 | 0.936 | F 71% |
| 91 | 5.58 to 5.66 | 1.16 | 0.19 | 0.935 | F 69% |
| 92 | 5.61 to 5.72 | 1.13 | 0.20 | 0.934 | F 69% |
| 93 | 5.66 to 5.75 | 1.14 | 0.19 | 0.934 | F 69% |
| 94 | 5.67 to 5.78 | 1.12 | 0.17 | 0.933 | F 68% |
| 95 | 5.69 to 5.85 | 1.13 | 0.16 | 0.932 | F 67% |
| 96 | 5.74 to 5.88 | 1.16 | 0.21 | 0.931 | F 66% |
| 97 | 5.78 to 5.91 | 1.19 | 0.20 | 0.930 | F 65% |
| 98 | 5.82 to 5.96 | 1.24 | 0.20 | 0.929 | F 64% |
| 99 | 5.85 to 6.02 | 1.25 | 0.21 | 0.928 | F 63% |
| 100 | 5.88 to 6.04 | 1.24 | 0.19 | 0.928 | F 63% |
| 101 | 5.91 to 6.08 | 1.24 | 0.16 | 0.927 | F 64% |
| 102 | 5.94 to 6.12 | 1.28 | 0.18 | 0.926 | F 62% |
| 103 | 5.97 to 6.18 | 1.30 | 0.17 | 0.925 | F 60% |
| 104 | 6.01 to 6.21 | 1.30 | 0.18 | 0.924 | F 59% |
| 105 | 6.03 to 6.25 | 1.31 | 0.17 | 0.922 | F 58% |
| 106 | 6.07 to 6.31 | 1.35 | 0.19 | 0.921 | F 57% |
| 107 | 6.12 to 6.37 | 1.36 | 0.16 | 0.920 | F 57% |
| 108 | 6.17 to 6.42 | 1.38 | 0.19 | 0.919 | F 59% |
| 109 | 6.20 to 6.47 | 1.39 | 0.17 | 0.917 | F 58% |
| 110 | 6.24 to 6.55 | 1.38 | 0.15 | 0.916 | F 57% |
| 111 | 6.31 to 6.57 | 1.38 | 0.13 | 0.915 | F 57% |
| 112 | 6.46 to 6.65 | 1.31 | 0.17 | 0.914 | F 57% |
| 113 | 6.49 to 6.70 | 1.36 | 0.20 | 0.912 | F 57% |
| 114 | 6.53 to 6.74 | 1.33 | 0.21 | 0.911 | F 56% |
| 115 | 6.59 to 6.86 | 1.31 | 0.17 | 0.909 | F 55% |
| 116 | 6.63 to 6.92 | 1.33 | 0.18 | 0.908 | F 52% |
| 117 | 6.73 to 6.97 | 1.32 | 0.19 | 0.906 | F 50% |
| 118 | 6.80 to 7.05 | 1.28 | 0.15 | 0.904 | F 51% |
| 119 | 6.86 to 7.11 | 1.27 | 0.15 | 0.903 | F 55% |
| 120 | 6.93 to 7.22 | 1.22 | 0.13 | 0.900 | F 59% |
| 121 | 7.00 to 7.33 | 1.22 | 0.15 | 0.898 | F 59% |
| 122 | 7.11 to 7.43 | 1.29 | 0.13 | 0.896 | F 60% |
| 123 | 7.19 to 7.47 | 1.31 | 0.15 | 0.893 | F 66% |
| 124 | 7.23 to 7.55 | 1.29 | 0.11 | 0.891 | F 73% |
| 125 | 7.30 to 7.65 | 1.29 | 0.10 | 0.889 | F 73% |
| 126 | 7.38 to 7.70 | 1.23 | 0.10 | 0.888 | F 75% |
| 127 | 7.43 to 7.74 | 1.22 | 0.10 | 0.886 | F 76% |
| 128 | 7.57 to 7.79 | 1.25 | 0.10 | 0.883 | F 78% |
| 129 | 7.64 to 7.93 | 1.21 | 0.13 | 0.880 | F 84% |
| 130 | 7.93 to 8.26 | 1.92 | 0.54 | 0.870 | F 85% |
| 131 | 8.01 to 8.48 | 1.69 | 0.60 | 0.866 | F 87% |
| 132 | 8.09 to 8.54 | 1.76 | 0.62 | 0.861 | F 88% |
| 133 | 8.26 to 8.65 | 1.68 | 0.62 | 0.858 | F 87% |
| 134 | 8.36 to 8.75 | 1.24 | 0.60 | 0.855 | F 85% |
| 135 | 8.51 to 8.97 | 1.93 | 0.54 | 0.851 | F 88% |
| 136 | 8.54 to 9.09 | 1.90 | 0.49 | 0.848 | F 88% |
| 137 | 8.62 to 9.17 | 1.91 | 0.54 | 0.845 | F 88% |
| 138 | 8.67 to 9.25 | 2.04 | 0.57 | 0.842 | F 88% |
| 139 | 8.85 to 9.32 | 1.94 | 0.64 | 0.839 | F 88% |
| 140 | 8.99 to 9.42 | 1.73 | 0.52 | 0.836 | F 87% |
| 141 | 9.14 to 9.52 | 1.73 | 0.59 | 0.832 | F 85% |
| 142 | 9.33 to 9.64 | 1.78 | 0.49 | 0.829 | F 88% |
| 143 | 9.41 to 9.70 | 1.86 | 0.60 | 0.826 | F 88% |
| 144 | 9.51 to 9.77 | 2.02 | 0.52 | 0.822 | F 88% |
| 145 | 9.63 to 9.92 | 1.95 | 0.56 | 0.818 | F 88% |
| 146 | 9.79 to 10.03 | 1.78 | 0.53 | 0.814 | F 89% |
| 147 | 9.89 to 10.09 | 1.47 | 0.55 | 0.812 | F 89% |
| 148 | 9.98 to 10.22 | 2.06 | 0.54 | 0.809 | F 89% |
| 149 | 10.08 to 10.37 | 2.22 | 0.40 | 0.804 | F 90% |
| 150 | 10.25 to 10.56 | 2.19 | 0.45 | 0.799 | F 91% |
| 151 | 10.34 to 10.64 | 1.41 | 0.49 | 0.795 | F 91% |
| 152 | 10.41 to 10.70 | 1.50 | 0.59 | 0.792 | F 91% |
| 153 | 10.54 to 11.07 | 2.14 | 0.50 | 0.786 | F 91% |
| 154 | 10.63 to 11.22 | 2.22 | 0.41 | 0.781 | F 90% |
| 155 | 10.79 to 11.45 | 2.26 | 0.32 | 0.777 | F 90% |
| 156 | 10.95 to 11.59 | 2.24 | 0.33 | 0.772 | F 90% |
| 157 | 11.04 to 11.66 | 2.07 | 0.33 | 0.767 | F 90% |
| 158 | 11.15 to 11.74 | 2.20 | 0.32 | 0.761 | F 90% |
| 159 | 11.26 to 11.84 | 2.09 | 0.28 | 0.757 | F 90% |
| 160 | 11.36 to 12.04 | 2.13 | 0.22 | 0.753 | F 90% |
| 161 | 11.43 to 12.22 | 1.94 | 0.38 | 0.749 | F 90% |
| 162 | 11.52 to 12.49 | 1.98 | 0.39 | 0.743 | F 90% |
| 163 | 11.64 to 12.55 | 2.21 | 0.19 | 0.737 | F 90% |
| 164 | 11.75 to 12.62 | 2.28 | 0.23 | 0.733 | F 89% |
| 165 | 11.94 to 12.72 | 2.32 | 0.36 | 0.728 | F 89% |
| 166 | 12.14 to 12.75 | 2.43 | 0.08 | 0.723 | F 89% |
| 167 | 12.42 to 12.83 | 2.36 | 0.09 | 0.718 | F 89% |
| 168 | 12.76 to 12.99 | 2.22 | 0.15 | 0.712 | F 88% |
| 169 | 13.13 to 13.81 | 1.83 | 0.10 | 0.684 | F 92% |
| 170 | 13.37 to 14.17 | 1.70 | 0.08 | 0.674 | F 93% |
| 171 | 13.62 to 14.51 | 1.69 | 0.06 | 0.666 | F 93% |
| 172 | 13.88 to 14.72 | 1.69 | 0.05 | 0.658 | F 91% |
| 173 | 13.97 to 14.84 | 1.72 | 0.07 | 0.650 | F 91% |
| 174 | 14.25 to 14.95 | 1.66 | 0.06 | 0.645 | F 93% |
| 175 | 14.51 to 15.05 | 1.59 | 0.08 | 0.640 | F 93% |
| 176 | 14.62 to 15.21 | 1.54 | 0.05 | 0.634 | F 94% |
| 177 | 14.81 to 15.46 | 1.55 | 0.03 | 0.626 | F 94% |
| 178 | 15.05 to 15.54 | 1.52 | 0.03 | 0.619 | F 95% |
| 179 | 15.57 to 15.88 | 1.51 | 0.02 | 0.605 | F 94% |
| 180 | 15.94 to 16.09 | 1.43 | 0.01 | 0.595 | F 97% |

#### Expansion to first order

Warming at a fixed cell builds up a thermal pressure, positive in compression, whose slope with temperature is Σ c·γᵢ/V over the modes, where c is a mode's heat capacity. Letting the cell yield turns that into α = S·Σ c·γ/V. At 300 K, Cv = 2.6987 k per atom and V = 12.671 Å³ per atom, so Cv/V = 2.9405 MPa/K.

| Direction | γ, weighted by heat capacity | Thermal pressure's slope (MPa/K) | α (10⁻⁶/K) |
| --- | --- | --- | --- |
| xx | 1.231 | 3.621 | 6.69 |
| yy | 1.395 | 4.103 | 14.25 |
| zz | 1.558 | 4.581 | 21.31 |
| yz | −0.027 | −0.079 | −2.12 |
| xz | 0.147 | 0.433 | 10.40 |
| xy | −0.105 | −0.308 | −6.77 |

The first three add up to a volume coefficient of 42.2×10⁻⁶/K, and the shears are engineering strains. The tensor's principal values are 4.2, 14.6, 23.4×10⁻⁶/K. Zero-point motion alone swells the static cell by 0.79% in volume. The heat capacity at constant pressure adds T·V·α·C·α, which is 0.0515 k per atom at 300 K.

| T (K) | γ = αBV/Cv | α along a (10⁻⁶/K) | along b | along c | α volume | Volume over the static one (%) | Cp (J/(K mol of atoms)) |
| --- | --- | --- | --- | --- | --- | --- | --- |
| 30 | 1.479 | 1.92 | −1.55 | 5.26 | 6.24 | 0.800 | 3.097 |
| 40 | 1.367 | 2.90 | −1.52 | 6.91 | 8.90 | 0.807 | 4.782 |
| 50 | 1.312 | 3.90 | −1.25 | 8.35 | 11.58 | 0.818 | 6.483 |
| 75 | 1.276 | 6.22 | −0.02 | 11.39 | 18.04 | 0.855 | 10.399 |
| 100 | 1.288 | 8.12 | 1.38 | 13.78 | 23.68 | 0.907 | 13.538 |
| 125 | 1.309 | 9.65 | 2.64 | 15.66 | 28.31 | 0.972 | 15.953 |
| 150 | 1.328 | 10.85 | 3.67 | 17.11 | 31.98 | 1.048 | 17.797 |
| 200 | 1.355 | 12.51 | 5.15 | 19.08 | 37.09 | 1.222 | 20.308 |
| 250 | 1.371 | 13.53 | 6.07 | 20.28 | 40.24 | 1.416 | 21.855 |
| 300 | 1.381 | 14.18 | 6.66 | 21.04 | 42.25 | 1.622 | 22.866 |
| 350 | 1.388 | 14.61 | 7.06 | 21.54 | 43.58 | 1.837 | 23.566 |
| 400 | 1.392 | 14.91 | 7.33 | 21.89 | 44.50 | 2.057 | 24.078 |
| 450 | 1.395 | 15.13 | 7.52 | 22.14 | 45.16 | 2.281 | 24.471 |
| 500 | 1.398 | 15.28 | 7.67 | 22.32 | 45.64 | 2.509 | 24.785 |
| 600 | 1.401 | 15.49 | 7.86 | 22.56 | 46.30 | 2.968 | 25.267 |
| 700 | 1.403 | 15.62 | 7.98 | 22.71 | 46.70 | 3.434 | 25.636 |
| 800 | 1.404 | 15.71 | 8.06 | 22.81 | 46.97 | 3.902 | 25.942 |
| 900 | 1.405 | 15.77 | 8.12 | 22.88 | 47.15 | 4.373 | 26.211 |
| 1000 | 1.405 | 15.81 | 8.16 | 22.93 | 47.28 | 4.845 | 26.455 |

Under 30 K the mesh is too coarse for the few modes that count.

#### The quasi-harmonic approximation over volume

At each of these volumes the cell's shape and the atoms were relaxed in the static potential, and the phonons were calculated again. Energies are in meV per atom, the static one being measured from the static minimum.

| Change (%) | Volume (Å³/atom) | Static energy | Static pressure (GPa) | Lowest mode (THz) | Mean (THz) | Phonons' free energy at 0 K | 300 K | 600 K | 900 K | In the fit |
| --- | --- | --- | --- | --- | --- | --- | --- | --- | --- | --- |
| −3.5 | 12.228 | 4.99 | 3.735 | 0.24 | 6.676 | 41.42 | −6.27 | −127.38 | −287.48 | yes |
| −2.0 | 12.418 | 1.58 | 2.038 | 0.23 | 6.522 | 40.46 | −8.10 | −130.67 | −292.32 | yes |
| −1.0 | 12.544 | 0.39 | 0.991 | 0.24 | 6.423 | 39.85 | −9.32 | −132.90 | −295.60 | yes |
| 0.0 | 12.671 | 0.00 | 0.000 | 0.24 | 6.328 | 39.26 | −10.48 | −135.00 | −298.70 | yes |
| 1.0 | 12.798 | 0.37 | −0.930 | 0.23 | 6.230 | 38.65 | −11.77 | −137.38 | −302.20 | yes |
| 2.0 | 12.925 | 1.46 | −1.803 | 0.23 | 6.140 | 38.09 | −12.94 | −139.54 | −305.38 | yes |
| 3.5 | 13.115 | 4.32 | −3.012 | 0.22 | 5.998 | 37.21 | −15.02 | −143.40 | −311.10 | yes |
| 5.0 | 13.305 | 8.55 | −4.098 | 0.16 | 5.867 | 36.40 | −17.03 | −147.18 | −316.69 | yes |
| 7.0 | 13.558 | 16.06 | −5.359 | 0.21 | 5.699 | 35.35 | −19.79 | −152.39 | −324.43 | yes |
| 9.5 | 13.875 | 27.94 | −6.582 | 0.19 | 5.516 | 34.22 | −23.27 | −159.08 | −334.38 | yes |

The static energy is fitted by a third-order Birch–Murnaghan curve, which gives the calculated pressures within 0.11 GPa, and the phonons' free energy by a parabola, which misses it at 300 K by at most 0.097 meV per atom. Their sum F is least at the equilibrium volume. There B = V·∂²F/∂V², α = (∂s/∂V)/B with s the entropy, and Cp = Cv + T·V·B·α².

| T (K) | Volume (Å³/atom) | B (GPa) | α volume (10⁻⁶/K) | The same to first order | Cp (J/(K mol of atoms)) |
| --- | --- | --- | --- | --- | --- |
| 0 | 12.7700 | 93.7 | 0.0 | 0.0 | 0.000 |
| 50 | 12.7737 | 93.2 | 13.8 | 11.6 | 6.567 |
| 75 | 12.7795 | 92.5 | 21.0 | 18.0 | 10.523 |
| 100 | 12.7873 | 91.7 | 27.3 | 23.7 | 13.689 |
| 125 | 12.7968 | 90.8 | 32.6 | 28.3 | 16.119 |
| 150 | 12.8079 | 89.9 | 37.0 | 32.0 | 17.971 |
| 200 | 12.8338 | 87.9 | 43.6 | 37.1 | 20.493 |
| 250 | 12.8635 | 85.9 | 48.4 | 40.2 | 22.055 |
| 300 | 12.8956 | 83.8 | 52.2 | 42.2 | 23.092 |
| 350 | 12.9306 | 81.6 | 55.5 | 43.6 | 23.832 |
| 400 | 12.9673 | 79.4 | 58.5 | 44.5 | 24.398 |
| 450 | 13.0064 | 77.2 | 61.5 | 45.2 | 24.862 |
| 500 | 13.0476 | 74.9 | 64.5 | 45.6 | 25.266 |
| 600 | 13.1357 | 70.2 | 70.8 | 46.3 | 25.993 |
| 700 | 13.2341 | 65.2 | 78.2 | 46.7 | 26.719 |
| 800 | 13.3437 | 60.0 | 87.1 | 47.0 | 27.534 |
| 900 | 13.4676 | 54.5 | 98.5 | 47.2 | 28.537 |
| 1000 | 13.6109 | 48.5 | 113.6 | 47.3 | 29.872 |

#### Error bars

The first-order calculation was repeated with a supercell of 1440 atoms, a mesh of 6×6×4 and strains of ±1.0%. Its lowest mode is 0.17 THz. At 300 K the two runs give the following.

| Run | α along a (10⁻⁶/K) | along b | along c | α volume | γ = αBV/Cv | Static B (GPa) | Cp (J/(K mol of atoms)) | Entropy (J/(K mol of atoms)) |
| --- | --- | --- | --- | --- | --- | --- | --- | --- |
| Main | 14.18 | 6.66 | 21.04 | 42.25 | 1.38 | 96.15 | 22.87 | 31.07 |
| Repeated | 20.53 | 7.44 | 14.74 | 41.71 | 1.36 | 96.00 | 22.85 | 31.07 |

The fit over volume was repeated without an outer volume.

| Fit | B (GPa) | α volume (10⁻⁶/K) |
| --- | --- | --- |
| All volumes | 83.77 | 52.16 |
| Without the smallest | 84.22 | 51.69 |
| Without the largest | 83.60 | 52.38 |

| Value | Source | Arithmetic | Change |
| --- | --- | --- | --- |
| Volume expansion, first order (10⁻⁶/K) | supercell, mesh and strain | 41.71 − 42.25 | −0.54 |
| Volume expansion, first order (10⁻⁶/K) | the two theories | 52.16 − 42.25 | 9.91 |
| Volume expansion, quasi-harmonic over volume (10⁻⁶/K) | the two theories | 42.25 − 52.16 | −9.91 |
| Volume expansion, quasi-harmonic over volume (10⁻⁶/K) | the fit's range | 51.69 − 52.16 | −0.47 |
| Grüneisen parameter, αBV/Cv | supercell, mesh and strain | 1.36 − 1.38 | −0.02 |
| Grüneisen parameter, αBV/Cv | the two theories | 9.91 × 0.0327, which is BV/Cv in 10⁶ K | 0.32 |
| Cp (J/(K mol of atoms)) | supercell, mesh and strain | 22.85 − 22.87 | −0.02 |
| Cp (J/(K mol of atoms)) | the expansion's bar | 2 × 9.92/42.25 × 0.43, which is Cp − Cv | 0.20 |
| Vibrational entropy (J/(K mol of atoms)) | supercell, mesh and strain | 31.07 − 31.07 | 0.00 |
| Static bulk modulus (GPa) | supercell, mesh and strain | 96.00 − 96.15 | −0.15 |
| Bulk modulus, quasi-harmonic over volume (GPa) | the fit's range | 84.22 − 83.77 | 0.45 |

A value's bar is the root of the sum of the squares of its changes, and at least one in the last place that is printed.

### The polymorph's values

| At 300 K | Value | Error bar | The bar covers | Spread among orderings |
| --- | --- | --- | --- | --- |
| Volume expansion, first order (10⁻⁶/K) | 43.4 | ±10.3 | supercell, mesh and strain; the two theories | 1.0 |
| Volume expansion, quasi-harmonic over volume (10⁻⁶/K) | 53.7 | ±10.6 | the two theories; the fit's range | 1.4 |
| Grüneisen parameter, αBV/Cv | 1.39 | ±0.33 | supercell, mesh and strain; the two theories | 0.01 |
| Cp (J/(K mol of atoms)) | 22.87 | ±0.21 | supercell, mesh and strain; the expansion's bar | 0.01 |
| Vibrational entropy (J/(K mol of atoms)) | 31.01 | ±0.01 | supercell, mesh and strain | 0.05 |
| Static bulk modulus (GPa) | 94.6 | ±0.1 | supercell, mesh and strain | 1.5 |
| Bulk modulus, quasi-harmonic over volume (GPa) | 82.3 | ±2.1 | the fit's range | 1.4 |
| Cp (J/(g K)) | 0.435 | ±0.004 | supercell, mesh and strain; the expansion's bar | 0.000 |
| Debye temperature of the hot limit, from the mean square frequency (K) | 457 | not calculated | nothing | 0 |

The linear expansion of ordering F2-1 at 300 K, to first order and in 10⁻⁶/K, is:

| Run | Along a | Along b | Along c | Least principal value | Middle | Greatest |
| --- | --- | --- | --- | --- | --- | --- |
| Main | 19.1 | 8.8 | 17.0 | 8.8 | 16.4 | 19.1 |
| Repeated with other settings | 17.7 | 13.8 | 14.2 | 13.7 | 13.8 | 17.8 |

As a test, six supercells were drawn from the harmonic phonons' own distribution of displacements, with zero-point motion. This is the rms force that the harmonic constants miss in them, as a share of the whole, at the first of 100, 300 and 600 K where it passes 40%. The test's supercell is smaller than the phonons', and has harmonic constants of its own. A large share need not shift an element's mean frequency much.

| T (K) | All atoms of ordering F2-1 | F | K | Zn | Ag | Au | Tl |
| --- | --- | --- | --- | --- | --- | --- | --- |
| 300 | 35% | 33% | 39% | 36% | 50% | 29% | 30% |
| 600 | 52% | 51% | 62% | 46% | 70% | 40% | 46% |

| T (K) | All atoms of ordering F2-128 | Ag | Au | Tl | Zn | F | K |
| --- | --- | --- | --- | --- | --- | --- | --- |
| 300 | 36% | 55% | 31% | 32% | 33% | 35% | 44% |
| 600 | 57% | 80% | 43% | 49% | 49% | 56% | 54% |

Each error bar is the weighted mean of the orderings' own. No bar covers anharmonicity beyond the quasi-harmonic level or the functional's error. In ordering F2-1 52% of the rms force at 600 K isn't harmonic, so its values at that temperature and above are rough. For Ag in ordering F2-1 50% of the rms force isn't harmonic at 300 K, so that element's motion is rough from there. In ordering F2-128 57% of the rms force at 600 K isn't harmonic, so its values at that temperature and above are rough. For Ag in ordering F2-128 55% of the rms force isn't harmonic at 300 K, so that element's motion is rough from there. No separate long-range electric term is added to the phonons, so the splitting of longitudinal from transverse optical modes is missing at Γ and rough near it. Values above room temperature assume that the phase survives.

## Thermal conductivity of the lattice of polymorph F2

The phonons here are calculated in the learned interatomic potential that was used for the structure search.

Phonons carry heat in two ways. Each mode travels as a particle until it is scattered, which gives κ = Σ c·v·v·τ/V from its heat capacity c, group velocity v and lifetime τ. Where branches lie closer together than their widths, heat also passes between them like a wave. That second part, the coherence, comes from the terms of the Green–Kubo formula that join two different branches at one wave vector, each weighted by a Lorentzian of their difference in frequency with the sum of their widths. It is negligible in simple crystals, but its share grows with temperature, and it can dominate in large or soft cells. Both need the modes' widths, and so the cubic part of the energy.

Polymorph F2 is an ensemble of orderings. The values are for ordering F2-1 (Cm, 60 atoms) and ordering F2-128 (P-1, 60 atoms), which stand for 52% and 45% of its weight at 300 K, each for itself and for any uncalculated orderings that are assigned to it. Its values are their averages with those weights, scaled to add up to one, at every temperature, and a spread is their weighted standard deviation. Each is a periodic ordering, so disorder within a crystal isn't included.

### Ordering F2-1

The structure (60 atoms in the primitive cell) is at rest in the potential, and its harmonic constants come from a supercell of 3420 atoms.

#### How anharmonic it is

Six supercells were drawn at each temperature from the harmonic phonons' own distribution of displacements, with zero-point motion and without modes under 0.3 THz. The measure is the rms of the force that the harmonic constants miss, over the rms of the whole force. The test's supercell is smaller than the phonons', and has harmonic constants of its own. Perturbation theory is taken here to be rough where that passes 0.4.

| T (K) | All atoms | F | K | Zn | Ag | Au | Tl |
| --- | --- | --- | --- | --- | --- | --- | --- |
| 100 | 0.232 | 0.211 | 0.200 | 0.262 | 0.305 | 0.252 | 0.173 |
| 300 | 0.353 | 0.334 | 0.393 | 0.363 | 0.495 | 0.285 | 0.295 |
| 600 | 0.520 | 0.506 | 0.621 | 0.464 | 0.705 | 0.397 | 0.457 |

#### Third-order force constants

Each atom of the primitive cell was moved by ±0.03 Å along each axis, together with each atom within 5.21 Å of it, in a supercell of 240 atoms. That took 106,056 supercells. From the force F on a third atom, Φ = −[F(+,+) − F(+,−) − F(−,+) + F(−,−)]/(4h²), where h is the step. The constants were kept for the 69,018 ordered sets of three atoms, the first in the primitive cell, that all lie within that range of one another. They should not depend on the order of the three, and averaging over the orders changed them by 2.70%. They should also sum to zero over any one atom, since moving the whole crystal costs nothing. The cut-off breaks that rule slightly, and restoring it changed them by 1.28%.

#### Widths

A mode decays into two others, or merges with one, at a rate given by the golden rule, and its width is that rate over 2π. The sum runs over a mesh of 100 wave vectors, of which 33 are distinct, with tetrahedra for the conservation of energy. Natural isotopes add a width that doesn't depend on temperature. Widths here are full widths in THz, and a lifetime is τ = 1/(2π × width). These are the optical modes at Γ. The rule fails for a mode that is wider than its frequency, and overstates the isotopes' width in a flat branch. No separate long-range electric term is added to the phonons, so the splitting of longitudinal from transverse optical modes is missing at Γ and rough near it.

| Mode | THz | Width at 100 K | 300 K | 600 K | From isotopes | Lifetime at 300 K (ps) |
| --- | --- | --- | --- | --- | --- | --- |
| 4 | 1.10 | 0.0203 | 0.0693 | 0.1409 | 0.0004 | 2.28 |
| 5 | 1.17 | 0.0171 | 0.0592 | 0.1204 | 0.0011 | 2.64 |
| 6 | 1.27 | 0.0108 | 0.0391 | 0.0799 | 0.0007 | 4.00 |
| 7 | 1.42 | 0.0626 | 0.2136 | 0.4334 | 0.0010 | 0.742 |
| 8 | 1.47 | 0.0092 | 0.0352 | 0.0726 | 0.0001 | 4.51 |
| 9 | 1.53 | 0.0065 | 0.0260 | 0.0538 | 0.0000 | 6.12 |
| 10 | 1.55 | 0.0262 | 0.0969 | 0.1987 | 0.0007 | 1.63 |
| 11 | 1.55 | 0.0076 | 0.0297 | 0.0614 | 0.0001 | 5.34 |
| 12 | 1.60 | 0.0199 | 0.0739 | 0.1516 | 0.0002 | 2.15 |
| 13 | 1.72 | 0.0124 | 0.0475 | 0.0977 | 0.0001 | 3.35 |
| 14 | 1.72 | 0.0157 | 0.0621 | 0.1284 | 0.0001 | 2.56 |
| 15 | 1.76 | 0.0123 | 0.0491 | 0.1018 | 0.0001 | 3.23 |
| 16 | 1.76 | 0.0197 | 0.0751 | 0.1545 | 0.0005 | 2.11 |
| 17 | 1.83 | 0.0137 | 0.0558 | 0.1160 | 0.0004 | 2.83 |
| 18 | 1.89 | 0.0155 | 0.0608 | 0.1257 | 0.0002 | 2.61 |
| 19 | 1.93 | 0.0152 | 0.0598 | 0.1237 | 0.0001 | 2.66 |
| 20 | 1.94 | 0.0184 | 0.0767 | 0.1599 | 0.0005 | 2.06 |
| 21 | 1.98 | 0.0180 | 0.0714 | 0.1483 | 0.0002 | 2.22 |
| 22 | 2.01 | 0.0179 | 0.0685 | 0.1411 | 0.0001 | 2.32 |
| 23 | 2.02 | 0.0198 | 0.0813 | 0.1692 | 0.0004 | 1.95 |
| 24 | 2.05 | 0.0149 | 0.0613 | 0.1277 | 0.0003 | 2.59 |
| 25 | 2.07 | 0.0259 | 0.0967 | 0.1986 | 0.0002 | 1.64 |
| 26 | 2.16 | 0.0153 | 0.0598 | 0.1237 | 0.0000 | 2.66 |
| 27 | 2.22 | 0.0499 | 0.1780 | 0.3636 | 0.0004 | 0.892 |
| 28 | 2.27 | 0.0243 | 0.0944 | 0.1954 | 0.0005 | 1.68 |
| 29 | 2.28 | 0.0302 | 0.1204 | 0.2487 | 0.0003 | 1.32 |
| 30 | 2.33 | 0.0292 | 0.1172 | 0.2423 | 0.0002 | 1.36 |
| 31 | 2.37 | 0.0486 | 0.1748 | 0.3578 | 0.0003 | 0.909 |
| 32 | 2.51 | 0.0334 | 0.1225 | 0.2515 | 0.0002 | 1.30 |
| 33 | 2.58 | 0.0304 | 0.1249 | 0.2592 | 0.0001 | 1.27 |
| 34 | 2.58 | 0.0257 | 0.0974 | 0.2010 | 0.0001 | 1.63 |
| 35 | 2.66 | 0.0301 | 0.1214 | 0.2515 | 0.0002 | 1.31 |
| 36 | 2.72 | 0.1159 | 0.3988 | 0.8116 | 0.0001 | 0.399 |
| 37 | 2.73 | 0.0302 | 0.1203 | 0.2492 | 0.0002 | 1.32 |
| 38 | 2.74 | 0.0324 | 0.1314 | 0.2726 | 0.0002 | 1.21 |
| 39 | 2.82 | 0.0745 | 0.2540 | 0.5164 | 0.0003 | 0.626 |
| 40 | 2.87 | 0.0493 | 0.1796 | 0.3683 | 0.0006 | 0.883 |
| 41 | 2.94 | 0.0394 | 0.1439 | 0.2955 | 0.0009 | 1.10 |
| 42 | 3.01 | 0.0422 | 0.1577 | 0.3245 | 0.0012 | 1.00 |
| 43 | 3.03 | 0.0791 | 0.2735 | 0.5576 | 0.0006 | 0.581 |
| 44 | 3.15 | 0.0595 | 0.1905 | 0.3847 | 0.0012 | 0.830 |
| 45 | 3.20 | 0.0376 | 0.1443 | 0.2982 | 0.0017 | 1.09 |
| 46 | 3.26 | 0.0550 | 0.2102 | 0.4339 | 0.0007 | 0.755 |
| 47 | 3.31 | 0.0887 | 0.3217 | 0.6591 | 0.0002 | 0.494 |
| 48 | 3.44 | 0.1086 | 0.3801 | 0.7771 | 0.0003 | 0.418 |
| 49 | 3.55 | 0.0244 | 0.1019 | 0.2131 | 0.0022 | 1.53 |
| 50 | 3.61 | 0.0979 | 0.3408 | 0.6961 | 0.0003 | 0.466 |
| 51 | 3.67 | 0.0590 | 0.2316 | 0.4811 | 0.0011 | 0.684 |
| 52 | 3.74 | 0.0234 | 0.0963 | 0.2007 | 0.0018 | 1.62 |
| 53 | 3.74 | 0.0626 | 0.2305 | 0.4750 | 0.0005 | 0.689 |
| 54 | 3.81 | 0.0526 | 0.2114 | 0.4397 | 0.0011 | 0.749 |
| 55 | 3.89 | 0.0793 | 0.2815 | 0.5761 | 0.0004 | 0.565 |
| 56 | 3.91 | 0.1029 | 0.3610 | 0.7392 | 0.0003 | 0.440 |
| 57 | 3.97 | 0.1057 | 0.3620 | 0.7392 | 0.0009 | 0.439 |
| 58 | 4.04 | 0.0685 | 0.2440 | 0.4997 | 0.0004 | 0.651 |
| 59 | 4.05 | 0.0467 | 0.1840 | 0.3822 | 0.0009 | 0.861 |
| 60 | 4.23 | 0.0544 | 0.2061 | 0.4259 | 0.0005 | 0.770 |
| 61 | 4.29 | 0.0637 | 0.2374 | 0.4898 | 0.0006 | 0.669 |
| 62 | 4.41 | 0.0571 | 0.2110 | 0.4354 | 0.0006 | 0.752 |
| 63 | 4.43 | 0.0552 | 0.2170 | 0.4504 | 0.0008 | 0.731 |
| 64 | 4.55 | 0.0862 | 0.3185 | 0.6580 | 0.0007 | 0.499 |
| 65 | 4.57 | 0.0671 | 0.2603 | 0.5387 | 0.0011 | 0.609 |
| 66 | 4.62 | 0.0795 | 0.2924 | 0.6051 | 0.0012 | 0.542 |
| 67 | 4.72 | 0.0790 | 0.2708 | 0.5533 | 0.0006 | 0.586 |
| 68 | 4.76 | 0.0628 | 0.2272 | 0.4680 | 0.0007 | 0.698 |
| 69 | 4.88 | 0.0954 | 0.3588 | 0.7408 | 0.0005 | 0.443 |
| 70 | 4.97 | 0.1017 | 0.3563 | 0.7324 | 0.0004 | 0.446 |
| 71 | 5.01 | 0.0826 | 0.3085 | 0.6368 | 0.0007 | 0.515 |
| 72 | 5.01 | 0.0962 | 0.3583 | 0.7422 | 0.0014 | 0.442 |
| 73 | 5.03 | 0.0873 | 0.3222 | 0.6647 | 0.0007 | 0.493 |
| 74 | 5.09 | 0.1055 | 0.3626 | 0.7416 | 0.0006 | 0.438 |
| 75 | 5.10 | 0.0794 | 0.2857 | 0.5884 | 0.0010 | 0.555 |
| 76 | 5.15 | 0.1179 | 0.3826 | 0.7776 | 0.0005 | 0.415 |
| 77 | 5.16 | 0.0903 | 0.3244 | 0.6674 | 0.0009 | 0.489 |
| 78 | 5.18 | 0.1108 | 0.3672 | 0.7488 | 0.0009 | 0.432 |
| 79 | 5.22 | 0.1040 | 0.3398 | 0.6918 | 0.0007 | 0.467 |
| 80 | 5.26 | 0.1192 | 0.3820 | 0.7750 | 0.0009 | 0.416 |
| 81 | 5.26 | 0.0817 | 0.3038 | 0.6289 | 0.0003 | 0.523 |
| 82 | 5.28 | 0.0857 | 0.3023 | 0.6208 | 0.0008 | 0.525 |
| 83 | 5.32 | 0.1067 | 0.3631 | 0.7427 | 0.0009 | 0.437 |
| 84 | 5.35 | 0.0798 | 0.2721 | 0.5562 | 0.0007 | 0.583 |
| 85 | 5.37 | 0.0886 | 0.3186 | 0.6570 | 0.0011 | 0.498 |
| 86 | 5.38 | 0.0840 | 0.2871 | 0.5874 | 0.0008 | 0.553 |
| 87 | 5.50 | 0.0935 | 0.3260 | 0.6694 | 0.0003 | 0.488 |
| 88 | 5.52 | 0.0992 | 0.3472 | 0.7137 | 0.0007 | 0.457 |
| 89 | 5.53 | 0.0905 | 0.3053 | 0.6257 | 0.0012 | 0.519 |
| 90 | 5.56 | 0.1021 | 0.3416 | 0.6982 | 0.0020 | 0.463 |
| 91 | 5.62 | 0.0950 | 0.3350 | 0.6892 | 0.0007 | 0.474 |
| 92 | 5.62 | 0.1115 | 0.3577 | 0.7268 | 0.0010 | 0.444 |
| 93 | 5.64 | 0.0959 | 0.3255 | 0.6676 | 0.0027 | 0.485 |
| 94 | 5.72 | 0.1107 | 0.3755 | 0.7688 | 0.0011 | 0.423 |
| 95 | 5.78 | 0.1189 | 0.3958 | 0.8105 | 0.0039 | 0.398 |
| 96 | 5.78 | 0.1071 | 0.3727 | 0.7657 | 0.0030 | 0.424 |
| 97 | 5.81 | 0.1184 | 0.3852 | 0.7858 | 0.0022 | 0.411 |
| 98 | 5.89 | 0.1086 | 0.3487 | 0.7091 | 0.0029 | 0.453 |
| 99 | 5.91 | 0.0966 | 0.3405 | 0.7031 | 0.0040 | 0.462 |
| 100 | 5.94 | 0.1117 | 0.3896 | 0.8030 | 0.0032 | 0.405 |
| 101 | 6.01 | 0.0696 | 0.2264 | 0.4621 | 0.0008 | 0.701 |
| 102 | 6.02 | 0.1048 | 0.3552 | 0.7294 | 0.0034 | 0.444 |
| 103 | 6.07 | 0.1067 | 0.3474 | 0.7085 | 0.0020 | 0.456 |
| 104 | 6.14 | 0.1134 | 0.3623 | 0.7369 | 0.0010 | 0.438 |
| 105 | 6.14 | 0.1216 | 0.3849 | 0.7824 | 0.0015 | 0.412 |
| 106 | 6.17 | 0.1154 | 0.3714 | 0.7571 | 0.0040 | 0.424 |
| 107 | 6.21 | 0.1034 | 0.3577 | 0.7364 | 0.0022 | 0.442 |
| 108 | 6.31 | 0.0926 | 0.3103 | 0.6368 | 0.0021 | 0.509 |
| 109 | 6.33 | 0.1032 | 0.3268 | 0.6645 | 0.0038 | 0.481 |
| 110 | 6.37 | 0.1024 | 0.3347 | 0.6836 | 0.0031 | 0.471 |
| 111 | 6.40 | 0.0900 | 0.3101 | 0.6408 | 0.0046 | 0.506 |
| 112 | 6.42 | 0.1144 | 0.3626 | 0.7366 | 0.0039 | 0.434 |
| 113 | 6.46 | 0.1052 | 0.3510 | 0.7201 | 0.0045 | 0.448 |
| 114 | 6.50 | 0.0998 | 0.3373 | 0.6922 | 0.0034 | 0.467 |
| 115 | 6.56 | 0.1397 | 0.4392 | 0.8919 | 0.0023 | 0.361 |
| 116 | 6.80 | 0.1272 | 0.3792 | 0.7647 | 0.0039 | 0.415 |
| 117 | 6.85 | 0.1344 | 0.4008 | 0.8070 | 0.0017 | 0.395 |
| 118 | 6.98 | 0.1539 | 0.4595 | 0.9242 | 0.0021 | 0.345 |
| 119 | 7.15 | 0.1515 | 0.4888 | 0.9990 | 0.0047 | 0.322 |
| 120 | 7.20 | 0.1352 | 0.4428 | 0.9072 | 0.0054 | 0.355 |
| 121 | 7.22 | 0.1543 | 0.4969 | 1.0159 | 0.0020 | 0.319 |
| 122 | 7.27 | 0.1530 | 0.4527 | 0.9132 | 0.0024 | 0.350 |
| 123 | 7.33 | 0.1672 | 0.4956 | 0.9990 | 0.0015 | 0.320 |
| 124 | 7.41 | 0.1355 | 0.4453 | 0.9123 | 0.0048 | 0.354 |
| 125 | 7.50 | 0.1738 | 0.4894 | 0.9776 | 0.0009 | 0.325 |
| 126 | 7.56 | 0.1817 | 0.5507 | 1.1137 | 0.0027 | 0.288 |
| 127 | 7.59 | 0.1421 | 0.4289 | 0.8673 | 0.0017 | 0.370 |
| 128 | 7.67 | 0.2072 | 0.6463 | 1.3124 | 0.0006 | 0.246 |
| 129 | 7.87 | 0.1321 | 0.4143 | 0.8442 | 0.0019 | 0.382 |
| 130 | 7.94 | 0.2000 | 0.6183 | 1.2545 | 0.0001 | 0.257 |
| 131 | 7.95 | 0.1439 | 0.4489 | 0.9152 | 0.0002 | 0.354 |
| 132 | 8.06 | 0.1962 | 0.6013 | 1.2172 | 0.0003 | 0.265 |
| 133 | 8.14 | 0.2414 | 0.7049 | 1.4222 | 0.0000 | 0.226 |
| 134 | 8.34 | 0.2475 | 0.6550 | 1.2982 | 0.0001 | 0.243 |
| 135 | 8.40 | 0.1987 | 0.6904 | 1.4311 | 0.0001 | 0.230 |
| 136 | 8.50 | 0.2159 | 0.6608 | 1.3437 | 0.0002 | 0.241 |
| 137 | 8.54 | 0.2269 | 0.5967 | 1.1828 | 0.0001 | 0.267 |
| 138 | 8.64 | 0.2313 | 0.6970 | 1.4153 | 0.0001 | 0.228 |
| 139 | 9.09 | 0.2547 | 0.8422 | 1.7329 | 0.0002 | 0.189 |
| 140 | 9.16 | 0.2902 | 0.7055 | 1.3802 | 0.0000 | 0.226 |
| 141 | 9.22 | 0.1729 | 0.4496 | 0.8915 | 0.0023 | 0.352 |
| 142 | 9.34 | 0.3177 | 0.9182 | 1.8491 | 0.0002 | 0.173 |
| 143 | 9.44 | 0.2922 | 0.8695 | 1.7610 | 0.0004 | 0.183 |
| 144 | 9.46 | 0.1683 | 0.4649 | 0.9312 | 0.0012 | 0.341 |
| 145 | 9.62 | 0.2713 | 0.6815 | 1.3415 | 0.0008 | 0.233 |
| 146 | 9.75 | 0.3784 | 1.0323 | 2.0589 | 0.0001 | 0.154 |
| 147 | 9.81 | 0.2640 | 0.6330 | 1.2365 | 0.0016 | 0.251 |
| 148 | 10.30 | 0.2932 | 0.6781 | 1.3165 | 0.0001 | 0.235 |
| 149 | 10.30 | 0.3951 | 1.0749 | 2.1453 | 0.0001 | 0.148 |
| 150 | 10.49 | 0.3070 | 0.8014 | 1.5858 | 0.0002 | 0.199 |
| 151 | 10.58 | 0.2922 | 0.6891 | 1.3432 | 0.0002 | 0.231 |
| 152 | 10.69 | 0.2493 | 0.6011 | 1.1753 | 0.0004 | 0.265 |
| 153 | 11.01 | 0.3062 | 0.7969 | 1.5780 | 0.0003 | 0.200 |
| 154 | 11.08 | 0.3433 | 0.9124 | 1.8128 | 0.0002 | 0.174 |
| 155 | 11.16 | 0.2092 | 0.4964 | 0.9681 | 0.0001 | 0.321 |
| 156 | 11.28 | 0.2126 | 0.5078 | 0.9924 | 0.0001 | 0.313 |
| 157 | 11.35 | 0.3867 | 0.9579 | 1.8802 | 0.0002 | 0.166 |
| 158 | 11.49 | 0.3131 | 0.7789 | 1.5301 | 0.0005 | 0.204 |
| 159 | 11.55 | 0.3866 | 0.9434 | 1.8466 | 0.0003 | 0.169 |
| 160 | 11.62 | 0.1597 | 0.3736 | 0.7271 | 0.0001 | 0.426 |
| 161 | 11.76 | 0.3911 | 0.9702 | 1.9023 | 0.0002 | 0.164 |
| 162 | 12.27 | 0.3747 | 0.9188 | 1.7976 | 0.0002 | 0.173 |
| 163 | 12.80 | 0.4895 | 1.1682 | 2.2758 | 0.0002 | 0.136 |
| 164 | 13.03 | 0.4382 | 1.0127 | 1.9624 | 0.0013 | 0.157 |
| 165 | 13.06 | 0.4401 | 1.0760 | 2.1034 | 0.0010 | 0.148 |
| 166 | 13.10 | 0.4279 | 1.0251 | 1.9980 | 0.0008 | 0.155 |
| 167 | 13.11 | 0.3774 | 0.8944 | 1.7404 | 0.0005 | 0.178 |
| 168 | 13.36 | 0.4065 | 0.9040 | 1.7405 | 0.0010 | 0.176 |
| 169 | 13.45 | 0.4280 | 0.9652 | 1.8626 | 0.0011 | 0.165 |
| 170 | 13.55 | 0.5076 | 1.1020 | 2.1114 | 0.0001 | 0.144 |
| 171 | 13.64 | 0.4729 | 1.0348 | 1.9851 | 0.0001 | 0.154 |
| 172 | 13.98 | 0.4325 | 0.9190 | 1.7543 | 0.0001 | 0.173 |
| 173 | 14.26 | 0.4904 | 1.0763 | 2.0637 | 0.0001 | 0.148 |
| 174 | 14.44 | 0.4662 | 0.9862 | 1.8787 | 0.0002 | 0.161 |
| 175 | 14.53 | 0.4871 | 0.9713 | 1.8309 | 0.0001 | 0.164 |
| 176 | 14.71 | 0.4493 | 0.9277 | 1.7573 | 0.0002 | 0.172 |
| 177 | 14.84 | 0.3665 | 0.7360 | 1.3871 | 0.0000 | 0.216 |
| 178 | 15.31 | 0.3249 | 0.6281 | 1.1750 | 0.0001 | 0.253 |
| 179 | 15.76 | 0.4397 | 0.8359 | 1.5575 | 0.0000 | 0.190 |
| 180 | 15.97 | 0.4705 | 0.8884 | 1.6526 | 0.0001 | 0.179 |

Over the whole mesh at 300 K, with the branches numbered by frequency and the means weighted by heat capacity:

| Branch | Mean THz | Heat capacity (kJ/(m³ K)) | Mean speed (km/s) | Mean width (THz) | Particle conductivity (mW/(m K)) |
| --- | --- | --- | --- | --- | --- |
| 1 | 0.96 | 17.9 | 1.190 | 0.0374 | 131.0 |
| 2 | 1.02 | 17.9 | 1.185 | 0.0353 | 119.7 |
| 3 | 1.16 | 17.9 | 0.610 | 0.0487 | 48.9 |
| 4 | 1.22 | 18.1 | 0.395 | 0.0622 | 7.9 |
| 5 | 1.29 | 18.1 | 0.403 | 0.0587 | 8.0 |
| 6 | 1.35 | 18.1 | 0.376 | 0.0689 | 4.2 |
| 7 | 1.41 | 18.1 | 0.415 | 0.0825 | 9.2 |
| 8 | 1.44 | 18.1 | 0.355 | 0.0878 | 3.3 |
| 9 | 1.50 | 18.1 | 0.361 | 0.0719 | 4.0 |
| 10 | 1.54 | 18.1 | 0.238 | 0.0770 | 1.6 |
| 11 | 1.58 | 18.1 | 0.220 | 0.0592 | 1.1 |
| 12 | 1.62 | 18.1 | 0.157 | 0.0584 | 0.5 |
| 13 | 1.66 | 18.0 | 0.213 | 0.0562 | 1.0 |
| 14 | 1.70 | 18.0 | 0.194 | 0.0532 | 1.0 |
| 15 | 1.73 | 18.0 | 0.161 | 0.0561 | 0.6 |
| 16 | 1.76 | 18.0 | 0.130 | 0.0527 | 0.4 |
| 17 | 1.80 | 18.0 | 0.151 | 0.0590 | 0.5 |
| 18 | 1.82 | 18.0 | 0.164 | 0.0636 | 0.6 |
| 19 | 1.85 | 18.0 | 0.156 | 0.0641 | 0.5 |
| 20 | 1.88 | 18.0 | 0.180 | 0.0669 | 0.6 |
| 21 | 1.92 | 18.0 | 0.190 | 0.0672 | 0.6 |
| 22 | 1.95 | 18.0 | 0.238 | 0.0656 | 1.1 |
| 23 | 1.97 | 18.0 | 0.210 | 0.0665 | 0.8 |
| 24 | 2.00 | 18.0 | 0.241 | 0.0702 | 0.9 |
| 25 | 2.04 | 18.0 | 0.234 | 0.0772 | 0.8 |
| 26 | 2.08 | 18.0 | 0.232 | 0.0825 | 0.8 |
| 27 | 2.12 | 18.0 | 0.287 | 0.0947 | 1.1 |
| 28 | 2.17 | 18.0 | 0.296 | 0.1000 | 1.1 |
| 29 | 2.21 | 18.0 | 0.313 | 0.1108 | 1.0 |
| 30 | 2.25 | 18.0 | 0.297 | 0.1301 | 0.9 |
| 31 | 2.32 | 17.9 | 0.255 | 0.1545 | 0.6 |
| 32 | 2.41 | 17.9 | 0.404 | 0.1613 | 1.3 |
| 33 | 2.53 | 17.9 | 0.455 | 0.1725 | 1.4 |
| 34 | 2.74 | 17.9 | 0.480 | 0.3435 | 1.0 |
| 35 | 2.86 | 17.8 | 0.433 | 0.2458 | 0.9 |
| 36 | 2.91 | 17.8 | 0.430 | 0.2513 | 0.9 |
| 37 | 2.97 | 17.8 | 0.428 | 0.2220 | 1.0 |
| 38 | 3.05 | 17.8 | 0.672 | 0.2197 | 2.4 |
| 39 | 3.11 | 17.8 | 0.620 | 0.2456 | 1.9 |
| 40 | 3.16 | 17.8 | 0.590 | 0.2130 | 2.0 |
| 41 | 3.22 | 17.8 | 0.668 | 0.2450 | 2.4 |
| 42 | 3.27 | 17.7 | 0.786 | 0.2250 | 3.7 |
| 43 | 3.33 | 17.7 | 0.773 | 0.2495 | 3.0 |
| 44 | 3.39 | 17.7 | 0.697 | 0.2486 | 2.4 |
| 45 | 3.44 | 17.7 | 0.716 | 0.2503 | 2.5 |
| 46 | 3.50 | 17.7 | 0.621 | 0.2684 | 1.9 |
| 47 | 3.55 | 17.7 | 0.726 | 0.2920 | 2.5 |
| 48 | 3.61 | 17.7 | 0.731 | 0.2632 | 2.7 |
| 49 | 3.66 | 17.6 | 0.668 | 0.2469 | 2.2 |
| 50 | 3.74 | 17.6 | 0.543 | 0.2859 | 1.4 |
| 51 | 3.79 | 17.6 | 0.535 | 0.2673 | 1.2 |
| 52 | 3.84 | 17.6 | 0.566 | 0.2719 | 1.5 |
| 53 | 3.90 | 17.6 | 0.527 | 0.2716 | 1.1 |
| 54 | 3.95 | 17.6 | 0.557 | 0.2566 | 1.4 |
| 55 | 4.01 | 17.5 | 0.489 | 0.2613 | 1.1 |
| 56 | 4.06 | 17.5 | 0.560 | 0.2547 | 1.9 |
| 57 | 4.12 | 17.5 | 0.409 | 0.2630 | 0.7 |
| 58 | 4.16 | 17.5 | 0.421 | 0.2664 | 1.1 |
| 59 | 4.22 | 17.5 | 0.385 | 0.2616 | 0.7 |
| 60 | 4.28 | 17.5 | 0.396 | 0.2531 | 0.7 |
| 61 | 4.33 | 17.4 | 0.410 | 0.2613 | 0.8 |
| 62 | 4.38 | 17.4 | 0.333 | 0.2697 | 0.6 |
| 63 | 4.45 | 17.4 | 0.509 | 0.2819 | 1.1 |
| 64 | 4.51 | 17.4 | 0.421 | 0.2863 | 0.7 |
| 65 | 4.56 | 17.4 | 0.377 | 0.2867 | 0.6 |
| 66 | 4.60 | 17.4 | 0.425 | 0.2900 | 0.8 |
| 67 | 4.65 | 17.3 | 0.435 | 0.2791 | 1.0 |
| 68 | 4.70 | 17.3 | 0.440 | 0.2918 | 0.9 |
| 69 | 4.75 | 17.3 | 0.422 | 0.2912 | 0.8 |
| 70 | 4.81 | 17.3 | 0.382 | 0.2956 | 0.6 |
| 71 | 4.86 | 17.3 | 0.364 | 0.3023 | 0.5 |
| 72 | 4.90 | 17.3 | 0.443 | 0.3042 | 0.7 |
| 73 | 4.95 | 17.2 | 0.387 | 0.3106 | 0.5 |
| 74 | 5.00 | 17.2 | 0.303 | 0.3095 | 0.3 |
| 75 | 5.04 | 17.2 | 0.353 | 0.3088 | 0.5 |
| 76 | 5.09 | 17.2 | 0.334 | 0.3156 | 0.4 |
| 77 | 5.13 | 17.2 | 0.407 | 0.3151 | 0.6 |
| 78 | 5.17 | 17.2 | 0.238 | 0.3235 | 0.2 |
| 79 | 5.21 | 17.1 | 0.249 | 0.3191 | 0.2 |
| 80 | 5.25 | 17.1 | 0.254 | 0.3259 | 0.2 |
| 81 | 5.28 | 17.1 | 0.243 | 0.3251 | 0.2 |
| 82 | 5.31 | 17.1 | 0.302 | 0.3237 | 0.3 |
| 83 | 5.35 | 17.1 | 0.309 | 0.3199 | 0.4 |
| 84 | 5.39 | 17.1 | 0.323 | 0.3190 | 0.4 |
| 85 | 5.42 | 17.1 | 0.273 | 0.3202 | 0.3 |
| 86 | 5.45 | 17.0 | 0.306 | 0.3217 | 0.3 |
| 87 | 5.49 | 17.0 | 0.333 | 0.3097 | 0.4 |
| 88 | 5.53 | 17.0 | 0.294 | 0.3126 | 0.3 |
| 89 | 5.56 | 17.0 | 0.297 | 0.3115 | 0.3 |
| 90 | 5.59 | 17.0 | 0.298 | 0.3084 | 0.3 |
| 91 | 5.63 | 17.0 | 0.331 | 0.3071 | 0.4 |
| 92 | 5.67 | 17.0 | 0.281 | 0.3116 | 0.3 |
| 93 | 5.70 | 16.9 | 0.315 | 0.3094 | 0.4 |
| 94 | 5.74 | 16.9 | 0.282 | 0.3114 | 0.3 |
| 95 | 5.77 | 16.9 | 0.304 | 0.3139 | 0.3 |
| 96 | 5.81 | 16.9 | 0.354 | 0.3110 | 0.5 |
| 97 | 5.85 | 16.9 | 0.265 | 0.3126 | 0.3 |
| 98 | 5.88 | 16.9 | 0.248 | 0.3084 | 0.2 |
| 99 | 5.92 | 16.9 | 0.296 | 0.3079 | 0.3 |
| 100 | 5.96 | 16.8 | 0.338 | 0.3199 | 0.4 |
| 101 | 6.00 | 16.8 | 0.308 | 0.3181 | 0.3 |
| 102 | 6.04 | 16.8 | 0.397 | 0.3300 | 0.5 |
| 103 | 6.09 | 16.8 | 0.398 | 0.3344 | 0.6 |
| 104 | 6.13 | 16.8 | 0.394 | 0.3395 | 0.7 |
| 105 | 6.18 | 16.7 | 0.402 | 0.3407 | 0.5 |
| 106 | 6.22 | 16.7 | 0.465 | 0.3408 | 1.0 |
| 107 | 6.26 | 16.7 | 0.470 | 0.3394 | 0.8 |
| 108 | 6.31 | 16.7 | 0.496 | 0.3461 | 1.2 |
| 109 | 6.36 | 16.7 | 0.490 | 0.3464 | 1.0 |
| 110 | 6.40 | 16.6 | 0.493 | 0.3461 | 0.9 |
| 111 | 6.45 | 16.6 | 0.355 | 0.3628 | 0.4 |
| 112 | 6.51 | 16.6 | 0.417 | 0.3652 | 0.6 |
| 113 | 6.56 | 16.6 | 0.405 | 0.3765 | 0.5 |
| 114 | 6.63 | 16.5 | 0.422 | 0.3751 | 0.5 |
| 115 | 6.68 | 16.5 | 0.388 | 0.3818 | 0.5 |
| 116 | 6.74 | 16.5 | 0.378 | 0.3902 | 0.5 |
| 117 | 6.80 | 16.5 | 0.414 | 0.4066 | 0.6 |
| 118 | 6.88 | 16.4 | 0.551 | 0.3980 | 0.9 |
| 119 | 6.95 | 16.4 | 0.754 | 0.3887 | 2.1 |
| 120 | 7.08 | 16.3 | 0.414 | 0.4705 | 0.4 |
| 121 | 7.14 | 16.3 | 0.492 | 0.4563 | 0.6 |
| 122 | 7.21 | 16.3 | 0.468 | 0.4881 | 0.5 |
| 123 | 7.28 | 16.2 | 0.373 | 0.4888 | 0.3 |
| 124 | 7.35 | 16.2 | 0.401 | 0.4899 | 0.4 |
| 125 | 7.42 | 16.2 | 0.454 | 0.4997 | 0.4 |
| 126 | 7.48 | 16.1 | 0.430 | 0.5117 | 0.4 |
| 127 | 7.54 | 16.1 | 0.524 | 0.5030 | 0.6 |
| 128 | 7.60 | 16.1 | 0.528 | 0.5070 | 0.6 |
| 129 | 7.77 | 16.0 | 0.560 | 0.4843 | 0.6 |
| 130 | 8.09 | 15.8 | 0.608 | 0.7228 | 0.5 |
| 131 | 8.25 | 15.7 | 0.622 | 0.7381 | 0.5 |
| 132 | 8.35 | 15.7 | 0.489 | 0.6145 | 0.4 |
| 133 | 8.45 | 15.6 | 0.605 | 0.5874 | 1.1 |
| 134 | 8.54 | 15.6 | 0.438 | 0.6198 | 0.4 |
| 135 | 8.64 | 15.5 | 0.567 | 0.7106 | 0.5 |
| 136 | 8.76 | 15.5 | 0.587 | 0.7528 | 0.5 |
| 137 | 8.85 | 15.4 | 0.585 | 0.7424 | 0.5 |
| 138 | 8.96 | 15.3 | 0.596 | 0.7525 | 0.6 |
| 139 | 9.08 | 15.3 | 0.637 | 0.7436 | 0.6 |
| 140 | 9.18 | 15.2 | 0.529 | 0.7718 | 0.4 |
| 141 | 9.25 | 15.2 | 0.493 | 0.7354 | 0.4 |
| 142 | 9.35 | 15.1 | 0.567 | 0.7315 | 0.4 |
| 143 | 9.45 | 15.1 | 0.415 | 0.7504 | 0.3 |
| 144 | 9.54 | 15.0 | 0.599 | 0.7571 | 0.5 |
| 145 | 9.65 | 14.9 | 0.428 | 0.8512 | 0.2 |
| 146 | 9.79 | 14.9 | 0.838 | 0.7698 | 0.9 |
| 147 | 10.04 | 14.7 | 0.909 | 0.8175 | 1.1 |
| 148 | 10.22 | 14.6 | 0.596 | 0.8646 | 0.5 |
| 149 | 10.29 | 14.6 | 0.359 | 0.8357 | 0.1 |
| 150 | 10.38 | 14.5 | 0.592 | 0.8427 | 0.4 |
| 151 | 10.46 | 14.5 | 0.438 | 0.7521 | 0.2 |
| 152 | 10.64 | 14.3 | 0.799 | 0.7121 | 0.8 |
| 153 | 10.82 | 14.2 | 0.718 | 0.8844 | 0.5 |
| 154 | 10.92 | 14.2 | 0.709 | 0.8077 | 0.5 |
| 155 | 11.05 | 14.1 | 0.514 | 0.7307 | 0.4 |
| 156 | 11.18 | 14.0 | 0.680 | 0.7953 | 0.6 |
| 157 | 11.32 | 13.9 | 0.449 | 0.6429 | 0.3 |
| 158 | 11.43 | 13.8 | 0.384 | 0.8230 | 0.2 |
| 159 | 11.56 | 13.8 | 0.719 | 0.7838 | 0.8 |
| 160 | 11.69 | 13.7 | 0.715 | 0.7048 | 0.7 |
| 161 | 11.86 | 13.6 | 0.956 | 0.8281 | 1.1 |
| 162 | 12.04 | 13.4 | 1.492 | 0.8004 | 2.5 |
| 163 | 12.25 | 13.3 | 1.689 | 0.8848 | 3.5 |
| 164 | 12.43 | 13.2 | 1.411 | 0.8506 | 2.5 |
| 165 | 12.58 | 13.1 | 1.420 | 0.9611 | 1.9 |
| 166 | 12.67 | 13.0 | 1.419 | 0.9666 | 2.0 |
| 167 | 13.01 | 12.8 | 0.428 | 0.9261 | 0.2 |
| 168 | 13.07 | 12.8 | 0.461 | 0.9154 | 0.2 |
| 169 | 13.91 | 12.2 | 1.079 | 1.0239 | 1.0 |
| 170 | 14.00 | 12.1 | 1.100 | 1.0311 | 1.0 |
| 171 | 14.20 | 12.0 | 1.229 | 1.0728 | 1.2 |
| 172 | 14.36 | 11.9 | 0.910 | 1.0004 | 0.8 |
| 173 | 14.49 | 11.8 | 0.953 | 1.0160 | 0.8 |
| 174 | 14.66 | 11.7 | 0.861 | 0.9948 | 0.6 |
| 175 | 14.94 | 11.5 | 0.967 | 0.9104 | 0.8 |
| 176 | 15.15 | 11.4 | 0.734 | 0.8821 | 0.5 |
| 177 | 15.27 | 11.3 | 0.910 | 0.8579 | 0.8 |
| 178 | 15.54 | 11.1 | 0.577 | 0.8248 | 0.3 |
| 179 | 15.69 | 11.0 | 0.638 | 0.8949 | 0.3 |
| 180 | 15.96 | 10.8 | 0.280 | 0.9278 | 0.1 |

The heat capacity comes to 2.94 MJ/(m³ K), and the last column to 0.479 W/(m K). The mean mode moves at 0.49 km/s and has a width of 0.39 THz, against a mean spacing between branches of 16.03/180 = 0.089 THz. Weighted by the particle conductivity, the median speed is 1.87 km/s, the median lifetime 7.3 ps and the median mean free path 14 nm.

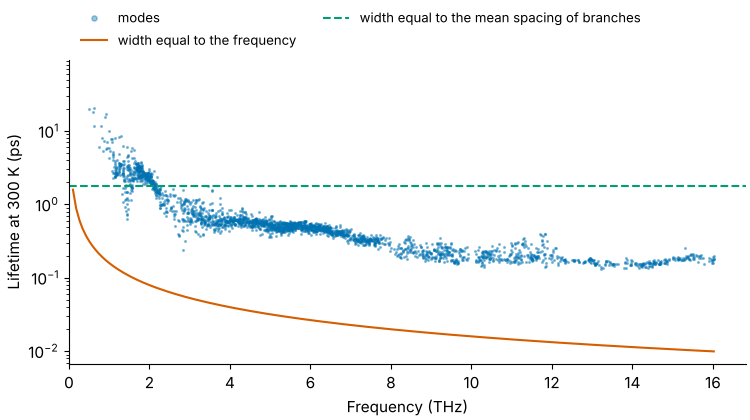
The lifetimes at 300 K of 2,500 modes of ordering F2-1, picked at random from the mesh's distinct wave vectors. Modes below the dashed line overlap their neighbours, as do some above it where branches crowd. Below the solid line a mode would hardly oscillate, and none of those drawn lies there.

#### The conductivity

Conductivities are in W/(m K). x, y and z are the Cartesian axes in which the conventional cell's unit vectors are a = (1.000, 0.000, 0.000), b = (0.000, 1.000, 0.000), c = (−0.303, 0.000, 0.953).

| T (K) | xx | yy | zz | yz | xz | xy | Mean as particles | Mean between branches | Mean in total | Width ÷ frequency, capped at 100%, mean by heat capacity |
| --- | --- | --- | --- | --- | --- | --- | --- | --- | --- | --- |
| 50 | 6.044 | 4.303 | 5.142 | 0.000 | 0.152 | 0.000 | 5.046 | 0.117 | 5.163 | 0.6% |
| 100 | 2.288 | 1.764 | 2.171 | 0.000 | 0.003 | 0.000 | 1.659 | 0.415 | 2.074 | 1.7% |
| 150 | 1.749 | 1.365 | 1.671 | 0.000 | −0.004 | 0.000 | 1.002 | 0.593 | 1.595 | 2.9% |
| 200 | 1.560 | 1.210 | 1.482 | 0.000 | −0.004 | 0.000 | 0.729 | 0.688 | 1.418 | 4.0% |
| 300 | 1.384 | 1.062 | 1.299 | 0.000 | −0.001 | 0.000 | 0.479 | 0.769 | 1.248 | 6.2% |
| 400 | 1.281 | 0.981 | 1.193 | 0.000 | 0.001 | 0.000 | 0.358 | 0.793 | 1.151 | 8.3% |
| 500 | 1.206 | 0.927 | 1.119 | 0.000 | 0.002 | 0.000 | 0.286 | 0.797 | 1.084 | 10.4% |
| 600 | 1.147 | 0.886 | 1.063 | 0.000 | 0.002 | 0.000 | 0.239 | 0.793 | 1.032 | 12.6% |
| 750 | 1.077 | 0.840 | 0.998 | 0.000 | 0.003 | 0.000 | 0.191 | 0.781 | 0.972 | 15.7% |
| 900 | 1.022 | 0.804 | 0.948 | 0.000 | 0.003 | 0.000 | 0.159 | 0.765 | 0.924 | 18.9% |

At 300 K the principal values are 1.06, 1.30 and 1.38, and the terms between branches give 62% of the mean. From 300 to 600 K the mean goes as T to the power −0.27, where particles with a classical heat capacity would give −1. The value at 50 K hangs on few modes, and is the least sure.

With the heat capacity C, the mean conductivity gives the diffusivity κ/C, which sets how fast a change of temperature spreads, and the effusivity √(κC), which sets how much heat a surface takes up.

| T (K) | κ (W/(m K)) | C (MJ/(m³ K)) | Diffusivity (mm²/s) | Effusivity (W √s/(m² K)) |
| --- | --- | --- | --- | --- |
| 100 | 2.07 | 1.77 | 1.17 | 1910 |
| 300 | 1.25 | 2.94 | 0.425 | 1910 |
| 600 | 1.03 | 3.18 | 0.325 | 1810 |

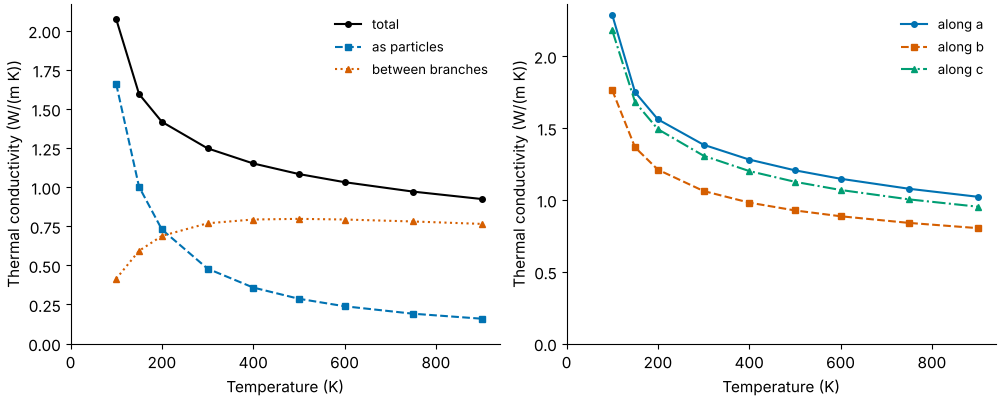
The lattice's thermal conductivity of ordering F2-1, from the first run (on a mesh, with Lorentzian lines), as the mean over directions with its two parts (left), and in total along the conventional cell's axes (right).

#### Which phonons carry it

| Frequency (THz) | Particle conductivity at 300 K (mW/(m K)) |
| --- | --- |
| 0.00 to 0.80 | 187.9 |
| 0.80 to 1.60 | 151.1 |
| 1.60 to 2.40 | 16.4 |
| 2.40 to 3.21 | 14.8 |
| 3.21 to 4.01 | 27.8 |
| 4.01 to 4.81 | 12.6 |
| 4.81 to 5.61 | 8.1 |
| 5.61 to 6.41 | 10.6 |
| 6.41 to 7.21 | 8.1 |
| 7.21 to 8.01 | 3.8 |
| 8.01 to 8.82 | 4.1 |
| 8.82 to 9.62 | 3.2 |
| 9.62 to 10.42 | 3.3 |
| 10.42 to 11.22 | 2.8 |
| 11.22 to 12.02 | 4.5 |
| 12.02 to 12.82 | 11.2 |
| 12.82 to 13.62 | 0.7 |
| 13.62 to 14.42 | 3.8 |
| 14.42 to 15.23 | 3.1 |
| 15.23 to 16.03 | 1.0 |

| Mean free path up to (nm) | Share of the particle conductivity |
| --- | --- |
| 0.12 | 1.1% |
| 0.24 | 6.8% |
| 0.48 | 17.0% |
| 0.96 | 27.2% |
| 1.9 | 31.4% |
| 3.9 | 34.3% |
| 7.7 | 40.8% |
| 15 | 52.8% |
| 31 | 67.3% |
| 62 | 86.2% |

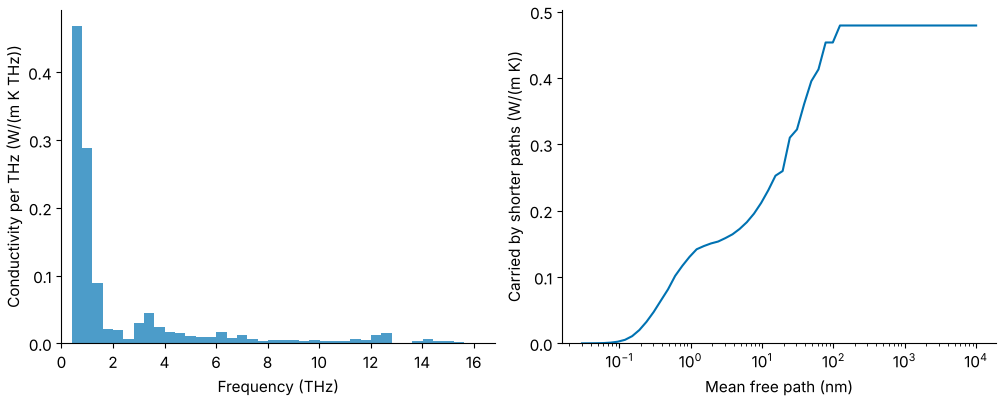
Which phonons of ordering F2-1 carry the particle part of the conductivity at 300 K, by frequency (left) and accumulated over mean free path (right). Half of it comes from under 1.0 THz, and half from paths shorter than 14 nm.

Walls a distance L apart add a rate of about v/L to each mode. This is the mean conductivity with them, taking the terms between branches as unchanged, beside that of an isotopically pure crystal.

| T (K) | Large crystal | L = 10 nm | L = 30 nm | L = 100 nm | L = 1,000 nm | No isotopes |
| --- | --- | --- | --- | --- | --- | --- |
| 100 | 2.07 | 0.844 | 1.06 | 1.38 | 1.91 | 2.08 |
| 300 | 1.25 | 1.02 | 1.09 | 1.17 | 1.24 | 1.25 |
| 600 | 1.03 | 0.944 | 0.981 | 1.01 | 1.03 | 1.03 |

#### Convergence

At 300 K, as means over directions in W/(m K):

| Run | Wave vectors | Range of the constants (Å) | As particles | Between branches | Total |
| --- | --- | --- | --- | --- | --- |
| Main | 100 | 5.21 | 0.479 | 0.769 | 1.248 |
| Coarser mesh | 24 | 5.21 | 0.303 | 0.785 | 1.088 |
| Coarser mesh and shorter range | 24 | 4.28 | 0.298 | 0.784 | 1.081 |

The runs' differences give an error bar on the mean at 300 K. Where the finer mesh gives more, what a mesh misses is taken to go as its spacing.

| Source | Arithmetic | Change (W/(m K)) |
| --- | --- | --- |
| Mesh, carried on to an endless one | (1.248 − 1.088)/(∛(100/24) − 1) | 0.263 |
| Range of the constants | 1.081 − 1.088 | −0.007 |

The root of the sum of their squares is 0.263 W/(m K).

A finite mesh misses the longest sound waves, and relaxation times treat collisions that keep the crystal momentum as if they resisted the flow. Both tend to make the value too low, and leaving out four-phonon scattering and defects makes it too high.

### Ordering F2-128

The structure (60 atoms in the primitive cell) is at rest in the potential, and its harmonic constants come from a supercell of 2940 atoms.

#### How anharmonic it is

Six supercells were drawn at each temperature from the harmonic phonons' own distribution of displacements, with zero-point motion and without modes under 0.3 THz. The measure is the rms of the force that the harmonic constants miss, over the rms of the whole force. The test's supercell is smaller than the phonons', and has harmonic constants of its own. Perturbation theory is taken here to be rough where that passes 0.4.

| T (K) | All atoms | Ag | Au | Tl | Zn | F | K |
| --- | --- | --- | --- | --- | --- | --- | --- |
| 100 | 0.237 | 0.322 | 0.236 | 0.223 | 0.269 | 0.214 | 0.215 |
| 300 | 0.362 | 0.551 | 0.309 | 0.321 | 0.335 | 0.348 | 0.443 |
| 600 | 0.575 | 0.799 | 0.431 | 0.485 | 0.492 | 0.560 | 0.536 |

#### Third-order force constants

Each atom of the primitive cell was moved by ±0.03 Å along each axis, together with each atom within 5.12 Å of it, in a supercell of 240 atoms. That took 103,320 supercells. From the force F on a third atom, Φ = −[F(+,+) − F(+,−) − F(−,+) + F(−,−)]/(4h²), where h is the step. The constants were kept for the 65,262 ordered sets of three atoms, the first in the primitive cell, that all lie within that range of one another. They should not depend on the order of the three, and averaging over the orders changed them by 2.37%. They should also sum to zero over any one atom, since moving the whole crystal costs nothing. The cut-off breaks that rule slightly, and restoring it changed them by 1.42%.

#### Widths

A mode decays into two others, or merges with one, at a rate given by the golden rule, and its width is that rate over 2π. The sum runs over a mesh of 75 wave vectors, of which 38 are distinct, with tetrahedra for the conservation of energy. Natural isotopes add a width that doesn't depend on temperature. Widths here are full widths in THz, and a lifetime is τ = 1/(2π × width). These are the optical modes at Γ. The rule fails for a mode that is wider than its frequency, and overstates the isotopes' width in a flat branch. No separate long-range electric term is added to the phonons, so the splitting of longitudinal from transverse optical modes is missing at Γ and rough near it.

| Mode | THz | Width at 100 K | 300 K | 600 K | From isotopes | Lifetime at 300 K (ps) |
| --- | --- | --- | --- | --- | --- | --- |
| 4 | 1.02 | 0.0458 | 0.1506 | 0.3046 | 0.0003 | 1.05 |
| 5 | 1.15 | 0.0409 | 0.1336 | 0.2698 | 0.0006 | 1.19 |
| 6 | 1.20 | 0.0176 | 0.0622 | 0.1270 | 0.0004 | 2.54 |
| 7 | 1.24 | 0.0115 | 0.0421 | 0.0866 | 0.0006 | 3.73 |
| 8 | 1.25 | 0.0104 | 0.0376 | 0.0769 | 0.0009 | 4.13 |
| 9 | 1.32 | 0.0115 | 0.0419 | 0.0859 | 0.0006 | 3.74 |
| 10 | 1.52 | 0.0101 | 0.0383 | 0.0788 | 0.0000 | 4.16 |
| 11 | 1.57 | 0.0120 | 0.0453 | 0.0930 | 0.0000 | 3.51 |
| 12 | 1.60 | 0.0092 | 0.0364 | 0.0751 | 0.0000 | 4.37 |
| 13 | 1.71 | 0.0109 | 0.0418 | 0.0862 | 0.0000 | 3.81 |
| 14 | 1.72 | 0.0123 | 0.0476 | 0.0980 | 0.0000 | 3.34 |
| 15 | 1.74 | 0.0101 | 0.0405 | 0.0839 | 0.0000 | 3.93 |
| 16 | 1.78 | 0.0106 | 0.0439 | 0.0914 | 0.0000 | 3.62 |
| 17 | 1.84 | 0.0212 | 0.0775 | 0.1590 | 0.0002 | 2.05 |
| 18 | 1.86 | 0.0172 | 0.0680 | 0.1411 | 0.0001 | 2.34 |
| 19 | 1.90 | 0.0116 | 0.0469 | 0.0972 | 0.0000 | 3.39 |
| 20 | 1.94 | 0.0139 | 0.0577 | 0.1206 | 0.0002 | 2.75 |
| 21 | 1.94 | 0.0304 | 0.1151 | 0.2369 | 0.0004 | 1.38 |
| 22 | 2.00 | 0.0157 | 0.0647 | 0.1351 | 0.0002 | 2.45 |
| 23 | 2.03 | 0.0306 | 0.1092 | 0.2235 | 0.0002 | 1.45 |
| 24 | 2.05 | 0.0160 | 0.0636 | 0.1321 | 0.0002 | 2.49 |
| 25 | 2.10 | 0.0195 | 0.0759 | 0.1570 | 0.0003 | 2.09 |
| 26 | 2.13 | 0.0179 | 0.0735 | 0.1531 | 0.0005 | 2.15 |
| 27 | 2.22 | 0.0253 | 0.0952 | 0.1962 | 0.0003 | 1.67 |
| 28 | 2.23 | 0.1976 | 0.6066 | 1.2177 | 0.0004 | 0.262 |
| 29 | 2.29 | 0.0534 | 0.1880 | 0.3843 | 0.0005 | 0.844 |
| 30 | 2.31 | 0.0257 | 0.0977 | 0.2014 | 0.0002 | 1.63 |
| 31 | 2.33 | 0.0444 | 0.1603 | 0.3285 | 0.0006 | 0.989 |
| 32 | 2.43 | 0.0286 | 0.1107 | 0.2284 | 0.0003 | 1.43 |
| 33 | 2.49 | 0.0562 | 0.1981 | 0.4042 | 0.0003 | 0.802 |
| 34 | 2.62 | 0.0507 | 0.1826 | 0.3738 | 0.0000 | 0.871 |
| 35 | 2.70 | 0.0521 | 0.1788 | 0.3637 | 0.0003 | 0.889 |
| 36 | 2.75 | 0.0408 | 0.1481 | 0.3036 | 0.0001 | 1.07 |
| 37 | 2.81 | 0.0544 | 0.2109 | 0.4359 | 0.0004 | 0.753 |
| 38 | 2.81 | 0.0413 | 0.1597 | 0.3297 | 0.0004 | 0.994 |
| 39 | 2.96 | 0.0711 | 0.2552 | 0.5231 | 0.0006 | 0.622 |
| 40 | 2.97 | 0.0334 | 0.1267 | 0.2615 | 0.0008 | 1.25 |
| 41 | 3.01 | 0.0380 | 0.1359 | 0.2786 | 0.0006 | 1.17 |
| 42 | 3.04 | 0.0668 | 0.2468 | 0.5070 | 0.0004 | 0.644 |
| 43 | 3.10 | 0.0497 | 0.1785 | 0.3656 | 0.0006 | 0.889 |
| 44 | 3.10 | 0.0371 | 0.1321 | 0.2702 | 0.0011 | 1.20 |
| 45 | 3.12 | 0.0507 | 0.1772 | 0.3622 | 0.0008 | 0.895 |
| 46 | 3.20 | 0.0896 | 0.3134 | 0.6397 | 0.0002 | 0.508 |
| 47 | 3.35 | 0.0473 | 0.1825 | 0.3776 | 0.0013 | 0.866 |
| 48 | 3.44 | 0.0342 | 0.1323 | 0.2738 | 0.0018 | 1.19 |
| 49 | 3.52 | 0.0328 | 0.1265 | 0.2619 | 0.0019 | 1.24 |
| 50 | 3.56 | 0.0502 | 0.1907 | 0.3936 | 0.0006 | 0.832 |
| 51 | 3.61 | 0.0331 | 0.1326 | 0.2761 | 0.0015 | 1.19 |
| 52 | 3.62 | 0.0807 | 0.3078 | 0.6351 | 0.0001 | 0.517 |
| 53 | 3.70 | 0.0623 | 0.2426 | 0.5039 | 0.0004 | 0.655 |
| 54 | 3.71 | 0.0271 | 0.1064 | 0.2210 | 0.0012 | 1.48 |
| 55 | 3.81 | 0.0496 | 0.1929 | 0.4001 | 0.0010 | 0.821 |
| 56 | 3.89 | 0.0677 | 0.2647 | 0.5499 | 0.0005 | 0.600 |
| 57 | 3.96 | 0.0556 | 0.2043 | 0.4201 | 0.0005 | 0.777 |
| 58 | 4.10 | 0.0553 | 0.2093 | 0.4329 | 0.0008 | 0.758 |
| 59 | 4.12 | 0.0602 | 0.2241 | 0.4619 | 0.0003 | 0.709 |
| 60 | 4.13 | 0.0705 | 0.2502 | 0.5124 | 0.0003 | 0.635 |
| 61 | 4.25 | 0.1063 | 0.4238 | 0.8820 | 0.0006 | 0.375 |
| 62 | 4.33 | 0.0546 | 0.2000 | 0.4128 | 0.0020 | 0.788 |
| 63 | 4.41 | 0.0613 | 0.2241 | 0.4612 | 0.0006 | 0.708 |
| 64 | 4.45 | 0.0660 | 0.2480 | 0.5128 | 0.0002 | 0.641 |
| 65 | 4.51 | 0.0775 | 0.2721 | 0.5571 | 0.0005 | 0.584 |
| 66 | 4.66 | 0.0649 | 0.2380 | 0.4910 | 0.0013 | 0.665 |
| 67 | 4.72 | 0.0980 | 0.3878 | 0.8077 | 0.0005 | 0.410 |
| 68 | 4.74 | 0.0884 | 0.3302 | 0.6820 | 0.0006 | 0.481 |
| 69 | 4.79 | 0.0822 | 0.2799 | 0.5721 | 0.0005 | 0.568 |
| 70 | 4.84 | 0.0629 | 0.2291 | 0.4721 | 0.0011 | 0.691 |
| 71 | 4.91 | 0.0645 | 0.2246 | 0.4600 | 0.0010 | 0.706 |
| 72 | 4.92 | 0.0852 | 0.2896 | 0.5917 | 0.0018 | 0.546 |
| 73 | 4.92 | 0.0795 | 0.2780 | 0.5705 | 0.0004 | 0.572 |
| 74 | 5.02 | 0.0758 | 0.2858 | 0.5940 | 0.0004 | 0.556 |
| 75 | 5.07 | 0.0885 | 0.2919 | 0.5940 | 0.0003 | 0.545 |
| 76 | 5.08 | 0.0949 | 0.3367 | 0.6912 | 0.0010 | 0.471 |
| 77 | 5.13 | 0.0781 | 0.2675 | 0.5481 | 0.0006 | 0.594 |
| 78 | 5.18 | 0.0918 | 0.3220 | 0.6609 | 0.0015 | 0.492 |
| 79 | 5.19 | 0.0978 | 0.3650 | 0.7555 | 0.0010 | 0.435 |
| 80 | 5.20 | 0.0833 | 0.2840 | 0.5809 | 0.0012 | 0.558 |
| 81 | 5.23 | 0.0925 | 0.3488 | 0.7227 | 0.0003 | 0.456 |
| 82 | 5.35 | 0.0961 | 0.3363 | 0.6903 | 0.0018 | 0.471 |
| 83 | 5.36 | 0.1048 | 0.3530 | 0.7201 | 0.0022 | 0.448 |
| 84 | 5.36 | 0.0767 | 0.2708 | 0.5565 | 0.0005 | 0.587 |
| 85 | 5.43 | 0.0930 | 0.3246 | 0.6657 | 0.0016 | 0.488 |
| 86 | 5.44 | 0.1021 | 0.3599 | 0.7408 | 0.0005 | 0.442 |
| 87 | 5.48 | 0.0820 | 0.2823 | 0.5778 | 0.0006 | 0.562 |
| 88 | 5.50 | 0.1023 | 0.3659 | 0.7546 | 0.0006 | 0.434 |
| 89 | 5.52 | 0.0880 | 0.3111 | 0.6393 | 0.0007 | 0.510 |
| 90 | 5.55 | 0.0733 | 0.2570 | 0.5293 | 0.0017 | 0.615 |
| 91 | 5.58 | 0.0812 | 0.2811 | 0.5769 | 0.0009 | 0.565 |
| 92 | 5.66 | 0.0978 | 0.3316 | 0.6793 | 0.0031 | 0.476 |
| 93 | 5.69 | 0.0895 | 0.3033 | 0.6216 | 0.0019 | 0.521 |
| 94 | 5.71 | 0.1032 | 0.3368 | 0.6855 | 0.0012 | 0.471 |
| 95 | 5.72 | 0.0843 | 0.2857 | 0.5853 | 0.0022 | 0.553 |
| 96 | 5.78 | 0.1130 | 0.3762 | 0.7685 | 0.0009 | 0.422 |
| 97 | 5.86 | 0.1149 | 0.3991 | 0.8215 | 0.0014 | 0.397 |
| 98 | 5.91 | 0.0906 | 0.3061 | 0.6276 | 0.0029 | 0.515 |
| 99 | 5.95 | 0.1078 | 0.3460 | 0.7037 | 0.0035 | 0.455 |
| 100 | 5.97 | 0.0943 | 0.3194 | 0.6546 | 0.0013 | 0.496 |
| 101 | 6.03 | 0.0960 | 0.3233 | 0.6629 | 0.0045 | 0.486 |
| 102 | 6.04 | 0.0909 | 0.3033 | 0.6203 | 0.0012 | 0.523 |
| 103 | 6.09 | 0.1014 | 0.3304 | 0.6733 | 0.0022 | 0.479 |
| 104 | 6.10 | 0.0942 | 0.3085 | 0.6298 | 0.0018 | 0.513 |
| 105 | 6.22 | 0.0947 | 0.3245 | 0.6663 | 0.0051 | 0.483 |
| 106 | 6.23 | 0.0952 | 0.3235 | 0.6647 | 0.0046 | 0.485 |
| 107 | 6.30 | 0.1212 | 0.3977 | 0.8117 | 0.0035 | 0.397 |
| 108 | 6.35 | 0.0994 | 0.3356 | 0.6887 | 0.0044 | 0.468 |
| 109 | 6.38 | 0.1107 | 0.3591 | 0.7314 | 0.0027 | 0.440 |
| 110 | 6.41 | 0.1200 | 0.3768 | 0.7638 | 0.0013 | 0.421 |
| 111 | 6.44 | 0.1170 | 0.3622 | 0.7333 | 0.0021 | 0.437 |
| 112 | 6.49 | 0.1025 | 0.3429 | 0.7041 | 0.0058 | 0.456 |
| 113 | 6.55 | 0.1076 | 0.3417 | 0.6944 | 0.0037 | 0.461 |
| 114 | 6.58 | 0.1123 | 0.3621 | 0.7390 | 0.0038 | 0.435 |
| 115 | 6.69 | 0.1286 | 0.4001 | 0.8110 | 0.0028 | 0.395 |
| 116 | 6.91 | 0.1290 | 0.3921 | 0.7920 | 0.0033 | 0.403 |
| 117 | 6.93 | 0.1419 | 0.4309 | 0.8710 | 0.0078 | 0.363 |
| 118 | 6.94 | 0.1096 | 0.3507 | 0.7141 | 0.0075 | 0.444 |
| 119 | 7.00 | 0.1300 | 0.4148 | 0.8444 | 0.0043 | 0.380 |
| 120 | 7.00 | 0.1514 | 0.4738 | 0.9615 | 0.0043 | 0.333 |
| 121 | 7.24 | 0.1303 | 0.3867 | 0.7782 | 0.0052 | 0.406 |
| 122 | 7.41 | 0.1353 | 0.4082 | 0.8246 | 0.0042 | 0.386 |
| 123 | 7.43 | 0.2364 | 0.6809 | 1.3640 | 0.0005 | 0.234 |
| 124 | 7.47 | 0.1254 | 0.3909 | 0.7934 | 0.0051 | 0.402 |
| 125 | 7.57 | 0.1513 | 0.4493 | 0.9052 | 0.0024 | 0.352 |
| 126 | 7.64 | 0.1987 | 0.5733 | 1.1510 | 0.0011 | 0.277 |
| 127 | 7.71 | 0.1770 | 0.5037 | 1.0083 | 0.0020 | 0.315 |
| 128 | 7.78 | 0.2190 | 0.6046 | 1.2044 | 0.0001 | 0.263 |
| 129 | 7.79 | 0.1374 | 0.4045 | 0.8141 | 0.0009 | 0.393 |
| 130 | 7.97 | 0.1963 | 0.6225 | 1.2698 | 0.0000 | 0.256 |
| 131 | 8.00 | 0.1609 | 0.4514 | 0.9021 | 0.0002 | 0.352 |
| 132 | 8.10 | 0.1892 | 0.5208 | 1.0381 | 0.0001 | 0.306 |
| 133 | 8.22 | 0.1896 | 0.6453 | 1.3322 | 0.0000 | 0.247 |
| 134 | 8.32 | 0.2029 | 0.6966 | 1.4397 | 0.0001 | 0.228 |
| 135 | 8.52 | 0.2002 | 0.6233 | 1.2717 | 0.0002 | 0.255 |
| 136 | 8.53 | 0.2447 | 0.6642 | 1.3242 | 0.0001 | 0.240 |
| 137 | 8.58 | 0.2413 | 0.7556 | 1.5423 | 0.0001 | 0.211 |
| 138 | 8.77 | 0.2148 | 0.7096 | 1.4622 | 0.0001 | 0.224 |
| 139 | 9.03 | 0.2480 | 0.7599 | 1.5442 | 0.0005 | 0.209 |
| 140 | 9.05 | 0.1402 | 0.3892 | 0.7786 | 0.0008 | 0.408 |
| 141 | 9.22 | 0.1845 | 0.4909 | 0.9762 | 0.0013 | 0.323 |
| 142 | 9.41 | 0.2628 | 0.8280 | 1.6896 | 0.0004 | 0.192 |
| 143 | 9.43 | 0.3313 | 0.8212 | 1.6123 | 0.0002 | 0.194 |
| 144 | 9.60 | 0.2617 | 0.6964 | 1.3842 | 0.0007 | 0.228 |
| 145 | 9.87 | 0.3025 | 0.7310 | 1.4287 | 0.0001 | 0.218 |
| 146 | 9.91 | 0.2538 | 0.6786 | 1.3494 | 0.0003 | 0.234 |
| 147 | 10.09 | 0.3021 | 0.7218 | 1.4098 | 0.0010 | 0.220 |
| 148 | 10.11 | 0.3372 | 0.8600 | 1.6972 | 0.0003 | 0.185 |
| 149 | 10.20 | 0.3017 | 0.8219 | 1.6402 | 0.0004 | 0.194 |
| 150 | 10.42 | 0.3926 | 1.0841 | 2.1681 | 0.0002 | 0.147 |
| 151 | 10.57 | 0.2583 | 0.6395 | 1.2547 | 0.0001 | 0.249 |
| 152 | 10.63 | 0.2890 | 0.6735 | 1.3094 | 0.0004 | 0.236 |
| 153 | 10.85 | 0.2797 | 0.7157 | 1.4118 | 0.0003 | 0.222 |
| 154 | 10.89 | 0.3486 | 0.9367 | 1.8644 | 0.0003 | 0.170 |
| 155 | 11.35 | 0.2754 | 0.6519 | 1.2698 | 0.0003 | 0.244 |
| 156 | 11.41 | 0.4254 | 1.0507 | 2.0599 | 0.0001 | 0.151 |
| 157 | 11.46 | 0.3720 | 0.8634 | 1.6777 | 0.0008 | 0.184 |
| 158 | 11.67 | 0.4829 | 1.1704 | 2.2846 | 0.0005 | 0.136 |
| 159 | 11.79 | 0.3293 | 0.7957 | 1.5545 | 0.0003 | 0.200 |
| 160 | 12.01 | 0.3741 | 0.8970 | 1.7512 | 0.0004 | 0.177 |
| 161 | 12.14 | 0.3578 | 0.8607 | 1.6799 | 0.0003 | 0.185 |
| 162 | 12.26 | 0.3257 | 0.7873 | 1.5395 | 0.0005 | 0.202 |
| 163 | 12.57 | 0.3872 | 0.9260 | 1.8043 | 0.0009 | 0.172 |
| 164 | 12.59 | 0.3905 | 0.9306 | 1.8123 | 0.0009 | 0.171 |
| 165 | 12.75 | 0.3736 | 0.9160 | 1.7924 | 0.0011 | 0.174 |
| 166 | 12.77 | 0.3942 | 0.9753 | 1.9107 | 0.0009 | 0.163 |
| 167 | 12.80 | 0.3669 | 0.8879 | 1.7340 | 0.0016 | 0.179 |
| 168 | 12.85 | 0.3736 | 0.9444 | 1.8554 | 0.0019 | 0.168 |
| 169 | 13.04 | 0.3770 | 0.9555 | 1.8766 | 0.0002 | 0.167 |
| 170 | 13.30 | 0.4375 | 0.9796 | 1.8866 | 0.0000 | 0.162 |
| 171 | 13.74 | 0.4604 | 1.0291 | 1.9808 | 0.0000 | 0.155 |
| 172 | 13.93 | 0.4760 | 1.0317 | 1.9745 | 0.0001 | 0.154 |
| 173 | 14.03 | 0.4591 | 1.0019 | 1.9201 | 0.0001 | 0.159 |
| 174 | 14.18 | 0.4821 | 1.0237 | 1.9513 | 0.0001 | 0.155 |
| 175 | 14.59 | 0.4311 | 0.9467 | 1.8147 | 0.0005 | 0.168 |
| 176 | 14.59 | 0.4242 | 0.8608 | 1.6271 | 0.0000 | 0.185 |
| 177 | 14.79 | 0.4117 | 0.8438 | 1.5963 | 0.0000 | 0.189 |
| 178 | 15.02 | 0.3970 | 0.7812 | 1.4671 | 0.0000 | 0.204 |
| 179 | 15.87 | 0.4461 | 0.8575 | 1.6006 | 0.0000 | 0.186 |
| 180 | 15.98 | 0.4350 | 0.8401 | 1.5689 | 0.0002 | 0.189 |

Over the whole mesh at 300 K, with the branches numbered by frequency and the means weighted by heat capacity:

| Branch | Mean THz | Heat capacity (kJ/(m³ K)) | Mean speed (km/s) | Mean width (THz) | Particle conductivity (mW/(m K)) |
| --- | --- | --- | --- | --- | --- |
| 1 | 0.92 | 17.9 | 0.943 | 0.0889 | 82.9 |
| 2 | 0.97 | 17.9 | 0.920 | 0.0852 | 99.8 |
| 3 | 1.10 | 17.9 | 0.467 | 0.0975 | 5.5 |
| 4 | 1.15 | 18.1 | 0.469 | 0.0846 | 10.4 |
| 5 | 1.21 | 18.1 | 0.249 | 0.0660 | 2.8 |
| 6 | 1.24 | 18.1 | 0.274 | 0.0493 | 2.3 |
| 7 | 1.30 | 18.1 | 0.331 | 0.0438 | 3.4 |
| 8 | 1.33 | 18.1 | 0.360 | 0.0415 | 3.9 |
| 9 | 1.40 | 18.1 | 0.438 | 0.0427 | 6.8 |
| 10 | 1.47 | 18.1 | 0.505 | 0.0425 | 8.0 |
| 11 | 1.55 | 18.1 | 0.483 | 0.0440 | 7.2 |
| 12 | 1.61 | 18.1 | 0.325 | 0.0468 | 3.0 |
| 13 | 1.66 | 18.1 | 0.296 | 0.0469 | 2.4 |
| 14 | 1.70 | 18.0 | 0.242 | 0.0493 | 1.5 |
| 15 | 1.74 | 18.0 | 0.233 | 0.0529 | 1.2 |
| 16 | 1.78 | 18.0 | 0.198 | 0.0521 | 0.9 |
| 17 | 1.81 | 18.0 | 0.232 | 0.0586 | 1.2 |
| 18 | 1.85 | 18.0 | 0.192 | 0.0592 | 0.7 |
| 19 | 1.88 | 18.0 | 0.195 | 0.0648 | 0.7 |
| 20 | 1.91 | 18.0 | 0.175 | 0.0717 | 0.5 |
| 21 | 1.93 | 18.0 | 0.193 | 0.0734 | 0.6 |
| 22 | 1.96 | 18.0 | 0.221 | 0.0789 | 0.8 |
| 23 | 1.99 | 18.0 | 0.200 | 0.0824 | 0.6 |
| 24 | 2.02 | 18.0 | 0.262 | 0.0986 | 0.8 |
| 25 | 2.05 | 18.0 | 0.261 | 0.1139 | 0.8 |
| 26 | 2.08 | 18.0 | 0.294 | 0.1468 | 0.8 |
| 27 | 2.12 | 18.0 | 0.329 | 0.1588 | 1.0 |
| 28 | 2.16 | 18.0 | 0.274 | 0.1400 | 0.7 |
| 29 | 2.20 | 18.0 | 0.305 | 0.1662 | 0.7 |
| 30 | 2.24 | 18.0 | 0.292 | 0.1731 | 0.7 |
| 31 | 2.29 | 18.0 | 0.390 | 0.1499 | 1.4 |
| 32 | 2.35 | 17.9 | 0.382 | 0.1572 | 1.0 |
| 33 | 2.41 | 17.9 | 0.341 | 0.1821 | 0.7 |
| 34 | 2.69 | 17.9 | 0.551 | 0.1849 | 1.9 |
| 35 | 2.83 | 17.9 | 0.407 | 0.1805 | 1.0 |
| 36 | 2.92 | 17.8 | 0.516 | 0.1900 | 1.7 |
| 37 | 2.98 | 17.8 | 0.490 | 0.2083 | 1.3 |
| 38 | 3.02 | 17.8 | 0.615 | 0.2128 | 2.1 |
| 39 | 3.09 | 17.8 | 0.594 | 0.2284 | 2.0 |
| 40 | 3.15 | 17.8 | 0.589 | 0.2388 | 1.7 |
| 41 | 3.20 | 17.8 | 0.673 | 0.2515 | 2.4 |
| 42 | 3.27 | 17.8 | 0.682 | 0.2517 | 2.2 |
| 43 | 3.33 | 17.7 | 0.696 | 0.2407 | 2.6 |
| 44 | 3.38 | 17.7 | 0.688 | 0.2548 | 2.1 |
| 45 | 3.43 | 17.7 | 0.750 | 0.2487 | 2.5 |
| 46 | 3.49 | 17.7 | 0.689 | 0.2565 | 2.1 |
| 47 | 3.55 | 17.7 | 0.768 | 0.2314 | 2.9 |
| 48 | 3.60 | 17.7 | 0.796 | 0.2354 | 3.1 |
| 49 | 3.64 | 17.7 | 0.747 | 0.2321 | 2.8 |
| 50 | 3.70 | 17.6 | 0.615 | 0.2324 | 2.1 |
| 51 | 3.75 | 17.6 | 0.621 | 0.2268 | 2.3 |
| 52 | 3.81 | 17.6 | 0.581 | 0.2332 | 1.7 |
| 53 | 3.86 | 17.6 | 0.607 | 0.2370 | 1.8 |
| 54 | 3.91 | 17.6 | 0.637 | 0.2442 | 2.1 |
| 55 | 3.96 | 17.6 | 0.636 | 0.2474 | 1.9 |
| 56 | 4.02 | 17.5 | 0.638 | 0.2462 | 2.4 |
| 57 | 4.08 | 17.5 | 0.620 | 0.2591 | 1.7 |
| 58 | 4.14 | 17.5 | 0.603 | 0.2560 | 1.6 |
| 59 | 4.19 | 17.5 | 0.619 | 0.2626 | 1.8 |
| 60 | 4.25 | 17.5 | 0.507 | 0.2658 | 1.1 |
| 61 | 4.32 | 17.5 | 0.544 | 0.2755 | 1.3 |
| 62 | 4.38 | 17.4 | 0.533 | 0.2623 | 1.2 |
| 63 | 4.44 | 17.4 | 0.492 | 0.2591 | 1.1 |
| 64 | 4.50 | 17.4 | 0.557 | 0.2683 | 1.6 |
| 65 | 4.55 | 17.4 | 0.475 | 0.2690 | 0.9 |
| 66 | 4.61 | 17.4 | 0.449 | 0.2649 | 0.9 |
| 67 | 4.66 | 17.3 | 0.539 | 0.2634 | 1.2 |
| 68 | 4.72 | 17.3 | 0.561 | 0.2746 | 1.4 |
| 69 | 4.76 | 17.3 | 0.514 | 0.2636 | 1.2 |
| 70 | 4.82 | 17.3 | 0.473 | 0.2698 | 0.9 |
| 71 | 4.87 | 17.3 | 0.492 | 0.2619 | 1.1 |
| 72 | 4.91 | 17.3 | 0.478 | 0.2686 | 1.0 |
| 73 | 4.95 | 17.2 | 0.428 | 0.2725 | 0.8 |
| 74 | 4.99 | 17.2 | 0.407 | 0.2789 | 0.8 |
| 75 | 5.04 | 17.2 | 0.396 | 0.2806 | 0.7 |
| 76 | 5.08 | 17.2 | 0.372 | 0.2886 | 0.6 |
| 77 | 5.12 | 17.2 | 0.406 | 0.2892 | 0.7 |
| 78 | 5.16 | 17.2 | 0.342 | 0.2983 | 0.4 |
| 79 | 5.20 | 17.1 | 0.346 | 0.2947 | 0.5 |
| 80 | 5.25 | 17.1 | 0.417 | 0.3073 | 0.6 |
| 81 | 5.28 | 17.1 | 0.348 | 0.3077 | 0.4 |
| 82 | 5.32 | 17.1 | 0.358 | 0.3164 | 0.4 |
| 83 | 5.36 | 17.1 | 0.326 | 0.3194 | 0.4 |
| 84 | 5.39 | 17.1 | 0.301 | 0.3118 | 0.3 |
| 85 | 5.42 | 17.1 | 0.315 | 0.3201 | 0.4 |
| 86 | 5.46 | 17.0 | 0.313 | 0.3192 | 0.4 |
| 87 | 5.50 | 17.0 | 0.312 | 0.3171 | 0.3 |
| 88 | 5.53 | 17.0 | 0.317 | 0.3159 | 0.4 |
| 89 | 5.55 | 17.0 | 0.274 | 0.3201 | 0.3 |
| 90 | 5.59 | 17.0 | 0.332 | 0.3137 | 0.4 |
| 91 | 5.62 | 17.0 | 0.340 | 0.3113 | 0.4 |
| 92 | 5.66 | 17.0 | 0.420 | 0.3123 | 0.7 |
| 93 | 5.70 | 17.0 | 0.346 | 0.3066 | 0.5 |
| 94 | 5.73 | 16.9 | 0.400 | 0.3066 | 0.6 |
| 95 | 5.77 | 16.9 | 0.384 | 0.3085 | 0.6 |
| 96 | 5.81 | 16.9 | 0.393 | 0.3032 | 0.5 |
| 97 | 5.85 | 16.9 | 0.462 | 0.3113 | 0.8 |
| 98 | 5.89 | 16.9 | 0.428 | 0.3156 | 0.6 |
| 99 | 5.93 | 16.9 | 0.404 | 0.3182 | 0.6 |
| 100 | 5.96 | 16.8 | 0.481 | 0.3162 | 0.9 |
| 101 | 6.01 | 16.8 | 0.577 | 0.3078 | 1.4 |
| 102 | 6.04 | 16.8 | 0.553 | 0.3113 | 1.3 |
| 103 | 6.08 | 16.8 | 0.573 | 0.3043 | 1.4 |
| 104 | 6.13 | 16.8 | 0.549 | 0.3097 | 1.3 |
| 105 | 6.18 | 16.8 | 0.543 | 0.3190 | 1.1 |
| 106 | 6.22 | 16.7 | 0.408 | 0.3193 | 0.6 |
| 107 | 6.28 | 16.7 | 0.498 | 0.3291 | 0.9 |
| 108 | 6.33 | 16.7 | 0.492 | 0.3423 | 0.8 |
| 109 | 6.38 | 16.7 | 0.467 | 0.3406 | 0.7 |
| 110 | 6.43 | 16.6 | 0.433 | 0.3441 | 0.7 |
| 111 | 6.48 | 16.6 | 0.385 | 0.3562 | 0.4 |
| 112 | 6.54 | 16.6 | 0.402 | 0.3540 | 0.5 |
| 113 | 6.59 | 16.6 | 0.558 | 0.3611 | 1.0 |
| 114 | 6.64 | 16.5 | 0.466 | 0.3633 | 0.6 |
| 115 | 6.71 | 16.5 | 0.571 | 0.3652 | 1.1 |
| 116 | 6.77 | 16.5 | 0.623 | 0.3646 | 1.3 |
| 117 | 6.84 | 16.5 | 0.539 | 0.3878 | 0.8 |
| 118 | 6.90 | 16.4 | 0.422 | 0.4047 | 0.5 |
| 119 | 6.97 | 16.4 | 0.511 | 0.4227 | 0.6 |
| 120 | 7.06 | 16.3 | 0.547 | 0.4255 | 0.8 |
| 121 | 7.14 | 16.3 | 0.542 | 0.4346 | 0.7 |
| 122 | 7.23 | 16.3 | 0.519 | 0.4503 | 0.6 |
| 123 | 7.32 | 16.2 | 0.519 | 0.4879 | 0.6 |
| 124 | 7.39 | 16.2 | 0.434 | 0.5238 | 0.4 |
| 125 | 7.46 | 16.2 | 0.491 | 0.5170 | 0.5 |
| 126 | 7.52 | 16.1 | 0.476 | 0.5255 | 0.4 |
| 127 | 7.59 | 16.1 | 0.453 | 0.5426 | 0.4 |
| 128 | 7.68 | 16.0 | 0.399 | 0.5502 | 0.3 |
| 129 | 7.81 | 16.0 | 0.466 | 0.5611 | 0.4 |
| 130 | 8.12 | 15.8 | 0.477 | 0.6186 | 0.4 |
| 131 | 8.28 | 15.7 | 0.682 | 0.6269 | 0.7 |
| 132 | 8.43 | 15.6 | 0.644 | 0.6344 | 0.7 |
| 133 | 8.54 | 15.6 | 0.580 | 0.6247 | 0.7 |
| 134 | 8.64 | 15.5 | 0.515 | 0.5633 | 0.6 |
| 135 | 8.76 | 15.5 | 0.678 | 0.6807 | 0.7 |
| 136 | 8.86 | 15.4 | 0.753 | 0.6904 | 0.8 |
| 137 | 8.98 | 15.3 | 0.737 | 0.7093 | 0.8 |
| 138 | 9.06 | 15.3 | 0.821 | 0.7174 | 1.1 |
| 139 | 9.17 | 15.2 | 0.693 | 0.6854 | 0.7 |
| 140 | 9.25 | 15.2 | 0.767 | 0.7050 | 0.8 |
| 141 | 9.36 | 15.1 | 0.690 | 0.6921 | 0.7 |
| 142 | 9.47 | 15.1 | 0.640 | 0.7317 | 0.6 |
| 143 | 9.57 | 15.0 | 0.689 | 0.7425 | 0.6 |
| 144 | 9.67 | 14.9 | 0.747 | 0.7685 | 0.7 |
| 145 | 9.80 | 14.9 | 0.836 | 0.7694 | 0.9 |
| 146 | 9.91 | 14.8 | 0.594 | 0.7672 | 0.4 |
| 147 | 9.99 | 14.7 | 0.546 | 0.7587 | 0.4 |
| 148 | 10.09 | 14.7 | 0.602 | 0.8104 | 0.4 |
| 149 | 10.22 | 14.6 | 0.870 | 0.8301 | 0.9 |
| 150 | 10.38 | 14.5 | 0.926 | 0.8600 | 0.9 |
| 151 | 10.51 | 14.4 | 0.571 | 0.7636 | 0.4 |
| 152 | 10.58 | 14.4 | 0.683 | 0.7818 | 0.6 |
| 153 | 10.75 | 14.3 | 1.077 | 0.8639 | 1.2 |
| 154 | 10.88 | 14.2 | 1.076 | 0.8985 | 1.2 |
| 155 | 11.03 | 14.1 | 1.135 | 0.9043 | 1.2 |
| 156 | 11.16 | 14.0 | 1.034 | 0.9057 | 1.1 |
| 157 | 11.30 | 13.9 | 0.898 | 0.8708 | 0.8 |
| 158 | 11.45 | 13.8 | 1.208 | 0.9394 | 1.3 |
| 159 | 11.59 | 13.7 | 0.885 | 0.8853 | 0.8 |
| 160 | 11.70 | 13.7 | 0.918 | 0.8794 | 0.8 |
| 161 | 11.82 | 13.6 | 0.998 | 0.8373 | 1.0 |
| 162 | 11.96 | 13.5 | 1.132 | 0.8023 | 1.5 |
| 163 | 12.13 | 13.4 | 1.120 | 0.8215 | 1.3 |
| 164 | 12.26 | 13.3 | 1.247 | 0.8552 | 1.6 |
| 165 | 12.40 | 13.2 | 0.967 | 0.8550 | 1.2 |
| 166 | 12.54 | 13.1 | 0.950 | 0.8864 | 1.1 |
| 167 | 12.67 | 13.0 | 0.706 | 0.8778 | 0.5 |
| 168 | 12.85 | 12.9 | 0.184 | 0.9169 | 0.0 |
| 169 | 13.60 | 12.4 | 0.813 | 1.0715 | 0.6 |
| 170 | 13.87 | 12.2 | 1.114 | 1.0273 | 1.0 |
| 171 | 14.09 | 12.1 | 1.047 | 1.0092 | 0.8 |
| 172 | 14.31 | 11.9 | 1.182 | 1.0098 | 1.1 |
| 173 | 14.51 | 11.8 | 1.190 | 1.0345 | 1.3 |
| 174 | 14.65 | 11.7 | 0.899 | 1.0095 | 0.7 |
| 175 | 14.78 | 11.6 | 0.828 | 0.9762 | 0.5 |
| 176 | 14.94 | 11.5 | 0.866 | 0.9339 | 0.6 |
| 177 | 15.16 | 11.4 | 0.916 | 0.8231 | 0.7 |
| 178 | 15.35 | 11.2 | 0.715 | 0.8652 | 0.4 |
| 179 | 15.74 | 11.0 | 0.633 | 0.9911 | 0.3 |
| 180 | 16.00 | 10.8 | 0.254 | 0.9257 | 0.0 |

The heat capacity comes to 2.94 MJ/(m³ K), and the last column to 0.402 W/(m K). The mean mode moves at 0.54 km/s and has a width of 0.39 THz, against a mean spacing between branches of 16.09/180 = 0.089 THz. Weighted by the particle conductivity, the median speed is 1.49 km/s, the median lifetime 3.8 ps and the median mean free path 3.4 nm.

#### The conductivity

Conductivities are in W/(m K). x, y and z are the Cartesian axes in which the conventional cell's unit vectors are a = (−0.010, −1.000, 0.001), b = (−1.000, −0.002, 0.001), c = (−0.297, −0.296, −0.908).

| T (K) | xx | yy | zz | yz | xz | xy | Mean as particles | Mean between branches | Mean in total | Width ÷ frequency, capped at 100%, mean by heat capacity |
| --- | --- | --- | --- | --- | --- | --- | --- | --- | --- | --- |
| 50 | 3.732 | 3.803 | 2.961 | −0.044 | 0.051 | 0.164 | 3.376 | 0.122 | 3.499 | 0.6% |
| 100 | 1.801 | 1.766 | 1.509 | −0.010 | 0.018 | 0.029 | 1.282 | 0.410 | 1.692 | 1.7% |
| 150 | 1.469 | 1.436 | 1.291 | 0.003 | 0.015 | 0.008 | 0.812 | 0.587 | 1.399 | 2.8% |
| 200 | 1.336 | 1.308 | 1.214 | 0.009 | 0.016 | 0.000 | 0.603 | 0.683 | 1.286 | 4.0% |
| 300 | 1.198 | 1.177 | 1.131 | 0.013 | 0.017 | −0.006 | 0.402 | 0.767 | 1.169 | 6.1% |
| 400 | 1.115 | 1.098 | 1.076 | 0.013 | 0.018 | −0.008 | 0.303 | 0.794 | 1.096 | 8.3% |
| 500 | 1.055 | 1.042 | 1.032 | 0.012 | 0.018 | −0.010 | 0.243 | 0.800 | 1.043 | 10.4% |
| 600 | 1.009 | 0.998 | 0.995 | 0.012 | 0.019 | −0.011 | 0.203 | 0.798 | 1.001 | 12.5% |
| 750 | 0.954 | 0.947 | 0.949 | 0.010 | 0.019 | −0.012 | 0.162 | 0.788 | 0.950 | 15.6% |
| 900 | 0.912 | 0.906 | 0.910 | 0.009 | 0.018 | −0.013 | 0.135 | 0.774 | 0.909 | 18.8% |

At 300 K the principal values are 1.12, 1.18 and 1.20, and the terms between branches give 66% of the mean. From 300 to 600 K the mean goes as T to the power −0.22, where particles with a classical heat capacity would give −1. The value at 50 K hangs on few modes, and is the least sure.

With the heat capacity C, the mean conductivity gives the diffusivity κ/C, which sets how fast a change of temperature spreads, and the effusivity √(κC), which sets how much heat a surface takes up.

| T (K) | κ (W/(m K)) | C (MJ/(m³ K)) | Diffusivity (mm²/s) | Effusivity (W √s/(m² K)) |
| --- | --- | --- | --- | --- |
| 100 | 1.69 | 1.77 | 0.957 | 1730 |
| 300 | 1.17 | 2.94 | 0.398 | 1850 |
| 600 | 1.00 | 3.18 | 0.315 | 1780 |

#### Which phonons carry it

| Frequency (THz) | Particle conductivity at 300 K (mW/(m K)) |
| --- | --- |
| 0.00 to 0.80 | 151.2 |
| 0.80 to 1.61 | 83.5 |
| 1.61 to 2.41 | 21.2 |
| 2.41 to 3.22 | 15.1 |
| 3.22 to 4.02 | 32.8 |
| 4.02 to 4.83 | 18.9 |
| 4.83 to 5.63 | 11.3 |
| 5.63 to 6.43 | 15.8 |
| 6.43 to 7.24 | 8.8 |
| 7.24 to 8.04 | 3.4 |
| 8.04 to 8.85 | 4.7 |
| 8.85 to 9.65 | 5.6 |
| 9.65 to 10.46 | 4.5 |
| 10.46 to 11.26 | 5.6 |
| 11.26 to 12.06 | 6.2 |
| 12.06 to 12.87 | 5.9 |
| 12.87 to 13.67 | 0.8 |
| 13.67 to 14.48 | 3.5 |
| 14.48 to 15.28 | 3.1 |
| 15.28 to 16.09 | 0.7 |

| Mean free path up to (nm) | Share of the particle conductivity |
| --- | --- |
| 0.12 | 1.2% |
| 0.24 | 8.7% |
| 0.48 | 24.0% |
| 0.96 | 38.3% |
| 1.9 | 44.6% |
| 3.9 | 50.6% |
| 7.7 | 56.3% |
| 15 | 64.2% |
| 31 | 74.2% |

Walls a distance L apart add a rate of about v/L to each mode. This is the mean conductivity with them, taking the terms between branches as unchanged, beside that of an isotopically pure crystal.

| T (K) | Large crystal | L = 10 nm | L = 30 nm | L = 100 nm | L = 1,000 nm | No isotopes |
| --- | --- | --- | --- | --- | --- | --- |
| 100 | 1.69 | 0.873 | 1.05 | 1.28 | 1.61 | 1.70 |
| 300 | 1.17 | 1.02 | 1.07 | 1.12 | 1.16 | 1.17 |
| 600 | 1.00 | 0.945 | 0.970 | 0.988 | 0.999 | 1.00 |

#### Convergence

At 300 K, as means over directions in W/(m K):

| Run | Wave vectors | Range of the constants (Å) | As particles | Between branches | Total |
| --- | --- | --- | --- | --- | --- |
| Main | 75 | 5.12 | 0.402 | 0.767 | 1.169 |
| Coarser mesh | 32 | 5.12 | 0.291 | 0.792 | 1.083 |
| Coarser mesh and shorter range | 32 | 4.20 | 0.289 | 0.791 | 1.081 |

The runs' differences give an error bar on the mean at 300 K. Where the finer mesh gives more, what a mesh misses is taken to go as its spacing.

| Source | Arithmetic | Change (W/(m K)) |
| --- | --- | --- |
| Mesh, carried on to an endless one | (1.169 − 1.083)/(∛(75/32) − 1) | 0.262 |
| Range of the constants | 1.081 − 1.083 | −0.002 |

The root of the sum of their squares is 0.262 W/(m K).

A finite mesh misses the longest sound waves, and relaxation times treat collisions that keep the crystal momentum as if they resisted the flow. Both tend to make the value too low, and leaving out four-phonon scattering and defects makes it too high.

### The polymorph's values

| T (K) | Mean over directions (W/(m K)) | Share from coherence between branches | Spread among orderings |
| --- | --- | --- | --- |
| 100 | 1.90 | 22% | 0.19 |
| 200 | 1.36 | 51% | 0.066 |
| 300 | 1.21 | 63% | 0.039 |
| 600 | 1.02 | 78% | 0.016 |
| 900 | 0.917 | 84% | 0.0075 |

At 300 K the mean is 1.2 ± 0.3 W/(m K). That bar is the mean's alone, and covers the mesh and the range of the third-order constants, but those constants weren't tested against DFT for ordering F2-1 or ordering F2-128. It doesn't cover the harmonic supercell's size, four-phonon scattering, the shift of frequencies with temperature or defects, which may matter more.

At 300 K ordering F2-1 conducts 1.38, 1.06 and 1.31 W/(m K) along its conventional axes a, b and c. Half of its particle part comes from mean free paths under 14 nm, and grains of 30 nm would bring the average over the orderings down to 1.08 W/(m K).

The error bar is the weighted mean of the orderings' own, which are 0.263 for ordering F2-1 and 0.262 for ordering F2-128. The formula for the coherence counts beating within one layer, chain or molecular unit as flow, even where no force joins that unit to the next. So it can overstate the conductivity across weak bonds, and with it the mean, which the bar doesn't cover. In ordering F2-1 a coarser mesh changes the value at 300 K by −13%, so it isn't converged to better than that. In ordering F2-1 52% of the rms force at 600 K isn't harmonic, so its values at that temperature and above are rough. For Ag in ordering F2-1 50% of the rms force isn't harmonic at 300 K, so that element's motion is rough from there. In ordering F2-128 57% of the rms force at 600 K isn't harmonic, so its values at that temperature and above are rough. For Ag in ordering F2-128 55% of the rms force isn't harmonic at 300 K, so that element's motion is rough from there. No separate long-range electric term is added to the phonons, so the splitting of longitudinal from transverse optical modes is missing at Γ and rough near it. The values are for a perfect crystal, and assume that the phase survives at each temperature.



## Inelastic neutron scattering of polymorph F2

The phonons here are calculated in the learned interatomic potential that was used for the structure search.

A neutron that creates a phonon loses that phonon's energy, so the scattering at each momentum transfer Q maps the spectrum. For one mode of angular frequency ω and eigenvector e, the strength is |Σ b·exp(−Q·U·Q/2)·(Q·e)/√m|²·(n + 1)·ħ/(2ω). Σ runs over the primitive cell's N atoms, b is the natural element's coherent scattering length in pymatgen's table, U the atom's mean square displacement, m its mass and n the mode's occupation. The dynamical matrix is taken at Q with the atoms' positions in its phases, so e already holds the phase factor through which the atoms interfere. S(Q, E) is the sum of the strengths in an energy bin, averaged over the directions of Q, and divided by N and by the bin's width. Modes under 0.1 THz are left out.

Polymorph F2 is an ensemble of orderings. This covers ordering F2-1 (Cm, 60 atoms) and ordering F2-128 (P-1, 60 atoms), which stand for 52% and 45% of its weight at 300 K, each for itself and for any uncalculated orderings that are assigned to it.

### Ordering F2-1

The phonons are the learned potential's, from a supercell of 3420 atoms. In each of 40 shells of Q, 0.25 1/Å thick, 100 vectors were drawn at random. The table gives S(Q, E) in thousandths of fm² per meV and atom, averaged over ranges of Q in 1/Å. Empty rows are skipped. Below the optical modes the scattering comes from few of the vectors, and is the least sure. Warming fills the low modes, but its thermal factor also weakens every one-phonon line, so the warm spectrum can lie under the cold one at high energies.

| Energy (meV) | 20 K, Q 0 to 2 | 20 K, Q 2 to 4 | 20 K, Q 4 to 6 | 20 K, Q 6 to 8 | 20 K, Q 8 to 10 | 300 K, Q 2 to 10 |
| --- | --- | --- | --- | --- | --- | --- |
| 0.0 to 1.7 | 0.1 | 1.2 | 3.1 | 8.4 | 11.0 | 37.5 |
| 1.7 to 3.4 | 0.1 | 4.0 | 16.0 | 39.9 | 47.2 | 128.6 |
| 3.4 to 5.2 | 1.5 | 22.2 | 54.1 | 109.4 | 138.0 | 224.8 |
| 5.2 to 6.9 | 3.1 | 40.4 | 100.5 | 186.5 | 283.5 | 375.5 |
| 6.9 to 8.6 | 3.6 | 50.4 | 122.0 | 231.5 | 337.0 | 402.6 |
| 8.6 to 10.3 | 1.3 | 26.6 | 58.7 | 106.2 | 156.5 | 161.2 |
| 10.3 to 12.1 | 0.9 | 15.4 | 38.3 | 73.1 | 94.5 | 92.8 |
| 12.1 to 13.8 | 2.4 | 32.3 | 75.1 | 144.6 | 187.8 | 171.7 |
| 13.8 to 15.5 | 2.5 | 33.0 | 75.8 | 152.0 | 208.8 | 162.1 |
| 15.5 to 17.2 | 2.3 | 34.1 | 77.9 | 149.7 | 216.3 | 150.4 |
| 17.2 to 19.0 | 2.6 | 31.0 | 80.3 | 149.8 | 208.6 | 138.4 |
| 19.0 to 20.7 | 3.1 | 32.6 | 80.9 | 145.7 | 202.5 | 127.8 |
| 20.7 to 22.4 | 3.9 | 39.6 | 99.1 | 177.1 | 249.7 | 148.9 |
| 22.4 to 24.1 | 4.7 | 39.6 | 99.0 | 175.2 | 255.0 | 144.1 |
| 24.1 to 25.9 | 4.5 | 29.7 | 75.6 | 135.5 | 191.5 | 106.2 |
| 25.9 to 27.6 | 3.5 | 22.0 | 52.8 | 97.2 | 140.5 | 74.2 |
| 27.6 to 29.3 | 2.5 | 14.4 | 34.2 | 66.0 | 92.2 | 47.6 |
| 29.3 to 31.0 | 3.0 | 16.4 | 42.7 | 71.0 | 103.6 | 52.0 |
| 31.0 to 32.8 | 1.6 | 7.3 | 19.5 | 32.1 | 45.3 | 22.8 |
| 32.8 to 34.5 | 1.2 | 5.9 | 15.9 | 26.4 | 36.3 | 18.3 |
| 34.5 to 36.2 | 1.8 | 10.8 | 29.1 | 49.4 | 72.3 | 33.5 |
| 36.2 to 37.9 | 1.6 | 10.6 | 25.3 | 46.1 | 67.5 | 30.6 |
| 37.9 to 39.7 | 1.7 | 10.3 | 26.8 | 46.1 | 68.6 | 30.6 |
| 39.7 to 41.4 | 0.9 | 5.4 | 15.0 | 24.7 | 35.7 | 16.4 |
| 41.4 to 43.1 | 1.2 | 7.8 | 21.3 | 34.3 | 51.5 | 22.8 |
| 43.1 to 44.8 | 1.0 | 6.0 | 16.6 | 27.6 | 41.5 | 18.0 |
| 44.8 to 46.5 | 1.2 | 6.3 | 16.9 | 29.0 | 42.0 | 18.5 |
| 46.5 to 48.3 | 1.5 | 7.2 | 19.7 | 31.5 | 46.5 | 20.5 |
| 48.3 to 50.0 | 0.8 | 4.7 | 12.4 | 20.0 | 32.3 | 13.3 |
| 50.0 to 51.7 | 0.7 | 3.3 | 9.6 | 15.2 | 26.3 | 10.5 |
| 51.7 to 53.4 | 0.7 | 2.3 | 6.8 | 11.1 | 19.3 | 7.6 |
| 53.4 to 55.2 | 0.9 | 4.0 | 11.4 | 17.1 | 27.6 | 11.7 |
| 55.2 to 56.9 | 0.2 | 0.9 | 3.2 | 4.1 | 5.9 | 2.8 |
| 56.9 to 58.6 | 0.8 | 2.6 | 7.2 | 11.9 | 17.5 | 7.4 |
| 58.6 to 60.3 | 1.0 | 3.9 | 10.4 | 17.8 | 26.7 | 11.0 |
| 60.3 to 62.1 | 0.8 | 3.0 | 8.4 | 14.1 | 21.4 | 8.7 |
| 62.1 to 63.8 | 1.1 | 3.7 | 9.4 | 15.0 | 23.6 | 9.5 |
| 63.8 to 65.5 | 1.0 | 2.8 | 7.2 | 13.5 | 19.2 | 7.8 |
| 65.5 to 67.2 | 0.5 | 1.4 | 3.9 | 6.3 | 10.3 | 4.0 |

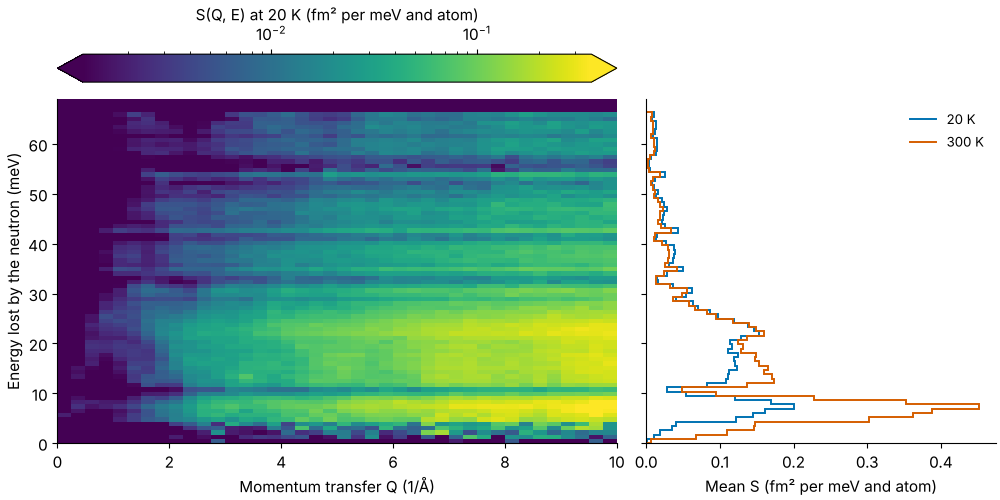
The coherent one-phonon scattering by a powder of ordering F2-1 at 20 K (left, on a logarithmic scale), and its mean over Q from 2 to 10 1/Å at two temperatures (right). The speckle comes from sampling 100 vectors in each shell of Q.

These are the peaks of the mean spectrum at 20 K. A peak is a bin, 0.86 meV wide, that stands over three combined standard errors above the dip between it and any higher one. The search starts after the first bin that lies wholly above 0.1 THz, and at most the ten highest are listed.

| Energy (meV) | THz | S (fm² per meV and atom) | Standard error of S over ten batches of directions |
| --- | --- | --- | --- |
| 7.3 | 1.77 | 0.2011 | ±0.0029 |
| 17.7 | 4.27 | 0.1242 | ±0.0019 |
| 22.0 | 5.31 | 0.1535 | ±0.0012 |
| 30.6 | 7.40 | 0.0626 | ±0.0003 |
| 34.9 | 8.44 | 0.0501 | ±0.0007 |
| 38.4 | 9.28 | 0.0388 | ±0.0009 |
| 42.7 | 10.32 | 0.0427 | ±0.0010 |
| 47.0 | 11.36 | 0.0286 | ±0.0007 |
| 50.4 | 12.19 | 0.0160 | ±0.0003 |
| 53.9 | 13.03 | 0.0250 | ±0.0004 |

### Ordering F2-128

The phonons are the learned potential's, from a supercell of 2940 atoms. In each of 40 shells of Q, 0.25 1/Å thick, 100 vectors were drawn at random. The table gives S(Q, E) in thousandths of fm² per meV and atom, averaged over ranges of Q in 1/Å. Empty rows are skipped. Below the optical modes the scattering comes from few of the vectors, and is the least sure. Warming fills the low modes, but its thermal factor also weakens every one-phonon line, so the warm spectrum can lie under the cold one at high energies.

| Energy (meV) | 20 K, Q 0 to 2 | 20 K, Q 2 to 4 | 20 K, Q 4 to 6 | 20 K, Q 6 to 8 | 20 K, Q 8 to 10 | 300 K, Q 2 to 10 |
| --- | --- | --- | --- | --- | --- | --- |
| 0.0 to 1.7 | 0.0 | 0.7 | 29.9 | 16.2 | 13.3 | 112.4 |
| 1.7 to 3.5 | 0.2 | 6.3 | 14.0 | 17.9 | 62.9 | 113.1 |
| 3.5 to 5.2 | 2.9 | 32.7 | 77.8 | 143.6 | 227.3 | 295.8 |
| 5.2 to 6.9 | 2.7 | 34.2 | 86.5 | 163.0 | 232.2 | 324.2 |
| 6.9 to 8.7 | 3.1 | 53.6 | 127.3 | 244.8 | 354.3 | 424.2 |
| 8.7 to 10.4 | 1.3 | 26.5 | 62.4 | 109.0 | 166.4 | 161.7 |
| 10.4 to 12.1 | 1.2 | 13.6 | 36.5 | 74.0 | 97.5 | 92.0 |
| 12.1 to 13.8 | 2.5 | 34.9 | 79.1 | 158.0 | 207.5 | 183.4 |
| 13.8 to 15.6 | 2.5 | 35.1 | 83.0 | 158.2 | 211.1 | 167.8 |
| 15.6 to 17.3 | 2.3 | 32.9 | 78.8 | 156.0 | 217.8 | 150.8 |
| 17.3 to 19.0 | 2.4 | 30.2 | 71.0 | 133.7 | 180.6 | 122.0 |
| 19.0 to 20.8 | 3.3 | 35.1 | 83.2 | 149.7 | 208.1 | 131.4 |
| 20.8 to 22.5 | 4.2 | 40.7 | 99.3 | 180.1 | 243.1 | 147.0 |
| 22.5 to 24.2 | 4.9 | 40.6 | 102.4 | 176.2 | 252.6 | 143.2 |
| 24.2 to 26.0 | 4.1 | 28.0 | 70.3 | 126.0 | 180.1 | 98.6 |
| 26.0 to 27.7 | 3.5 | 20.8 | 53.4 | 90.7 | 131.9 | 70.5 |
| 27.7 to 29.4 | 2.3 | 13.0 | 32.8 | 59.6 | 86.3 | 44.4 |
| 29.4 to 31.1 | 2.6 | 13.3 | 35.7 | 63.3 | 89.3 | 44.2 |
| 31.1 to 32.9 | 2.1 | 8.7 | 22.2 | 37.6 | 56.6 | 26.4 |
| 32.9 to 34.6 | 1.0 | 5.4 | 13.8 | 24.0 | 34.0 | 16.4 |
| 34.6 to 36.3 | 1.6 | 9.8 | 26.1 | 45.9 | 67.2 | 30.8 |
| 36.3 to 38.1 | 1.2 | 8.8 | 23.9 | 42.1 | 59.9 | 27.4 |
| 38.1 to 39.8 | 1.5 | 9.7 | 25.2 | 42.7 | 63.4 | 28.1 |
| 39.8 to 41.5 | 1.3 | 9.3 | 23.3 | 41.0 | 59.7 | 26.6 |
| 41.5 to 43.3 | 1.0 | 6.6 | 17.9 | 31.6 | 44.4 | 20.1 |
| 43.3 to 45.0 | 1.3 | 7.1 | 20.2 | 34.1 | 47.7 | 21.5 |
| 45.0 to 46.7 | 1.0 | 5.4 | 15.2 | 25.2 | 39.7 | 16.8 |
| 46.7 to 48.4 | 1.3 | 5.8 | 16.5 | 27.8 | 43.1 | 18.2 |
| 48.4 to 50.2 | 1.2 | 5.5 | 15.1 | 24.6 | 39.7 | 16.4 |
| 50.2 to 51.9 | 1.0 | 4.6 | 12.7 | 19.5 | 32.1 | 13.3 |
| 51.9 to 53.6 | 1.3 | 4.5 | 12.2 | 19.2 | 34.1 | 13.3 |
| 53.6 to 55.4 | 0.1 | 0.4 | 1.1 | 1.2 | 2.3 | 1.0 |
| 55.4 to 57.1 | 0.5 | 2.1 | 6.0 | 9.2 | 15.5 | 6.1 |
| 57.1 to 58.8 | 0.7 | 3.0 | 6.7 | 11.5 | 19.0 | 7.5 |
| 58.8 to 60.6 | 0.9 | 3.5 | 9.1 | 14.7 | 22.5 | 9.2 |
| 60.6 to 62.3 | 1.2 | 4.2 | 11.6 | 18.1 | 28.1 | 11.4 |
| 62.3 to 64.0 | 1.0 | 2.8 | 7.8 | 12.8 | 19.3 | 7.8 |
| 64.0 to 65.7 | 0.6 | 1.5 | 4.2 | 6.8 | 11.3 | 4.3 |
| 65.7 to 67.5 | 0.6 | 1.3 | 3.8 | 6.2 | 9.2 | 3.7 |

These are the peaks of the mean spectrum at 20 K. A peak is a bin, 0.87 meV wide, that stands over three combined standard errors above the dip between it and any higher one. The search starts after the first bin that lies wholly above 0.1 THz, and at most the ten highest are listed.

| Energy (meV) | THz | S (fm² per meV and atom) | Standard error of S over ten batches of directions |
| --- | --- | --- | --- |
| 4.8 | 1.15 | 0.1765 | ±0.0053 |
| 8.2 | 1.99 | 0.2112 | ±0.0032 |
| 16.0 | 3.87 | 0.1284 | ±0.0016 |
| 22.9 | 5.54 | 0.1595 | ±0.0017 |
| 30.7 | 7.43 | 0.0541 | ±0.0006 |
| 35.9 | 8.68 | 0.0379 | ±0.0008 |
| 37.6 | 9.10 | 0.0380 | ±0.0009 |
| 41.1 | 9.94 | 0.0374 | ±0.0005 |
| 43.7 | 10.56 | 0.0330 | ±0.0008 |
| 48.9 | 11.82 | 0.0260 | ±0.0006 |

### Limits

As a test, six supercells were drawn from the harmonic phonons' own distribution of displacements, with zero-point motion. This is the rms force that the harmonic constants miss in them, as a share of the whole, at the first of 100, 300 and 600 K where it passes 40%. The test's supercell is smaller than the phonons', and has harmonic constants of its own. A large share need not shift an element's mean frequency much.

| T (K) | All atoms of ordering F2-1 | F | K | Zn | Ag | Au | Tl |
| --- | --- | --- | --- | --- | --- | --- | --- |
| 300 | 35% | 33% | 39% | 36% | 50% | 29% | 30% |
| 600 | 52% | 51% | 62% | 46% | 70% | 40% | 46% |

| T (K) | All atoms of ordering F2-128 | Ag | Au | Tl | Zn | F | K |
| --- | --- | --- | --- | --- | --- | --- | --- |
| 300 | 36% | 55% | 31% | 32% | 33% | 35% | 44% |
| 600 | 57% | 80% | 43% | 49% | 49% | 56% | 54% |

The bars cover the sampling alone. Incoherent scattering, absorption, scattering by several phonons and the modes' widths are left out, as is which Q and E an instrument can reach. In ordering F2-1 52% of the rms force at 600 K isn't harmonic, so its values at that temperature and above are rough. For Ag in ordering F2-1 50% of the rms force isn't harmonic at 300 K, so that element's motion is rough from there. In ordering F2-128 57% of the rms force at 600 K isn't harmonic, so its values at that temperature and above are rough. For Ag in ordering F2-128 55% of the rms force isn't harmonic at 300 K, so that element's motion is rough from there. No separate long-range electric term is added to the phonons, so the splitting of longitudinal from transverse optical modes is missing at Γ and rough near it.

## Powder patterns and thermal motion of polymorph F2

DFT here is VASP in r²SCAN+rVV10.

The phonons here are calculated in the learned interatomic potential that was used for the structure search.

A powder pattern is how a laboratory would recognise the phase. The lines' places follow from the cell by Bragg's law, λ = 2d sin θ, and their strengths from the structure factor F = Σ f·exp(−2π² g·U·g)·exp(2πi g·r), summed over the atoms. Here g is the reciprocal vector of length 1/d, r an atom's place, U its tensor of mean square displacements, and f its scattering strength. For X-rays f starts at the atomic number and falls with sin θ/λ, and for neutrons it's a fixed length, which doesn't grow with the atomic number. Both come from standard tables for neutral, natural atoms. The wavelength is set to λ = 1.5406 Å (copper Kα₁) throughout.

Polymorph F2 is an ensemble of orderings. Patterns were simulated for ordering F2-1 (Cm, 60 atoms) and ordering F2-128 (P-1, 60 atoms), which stand for 52% and 45% of its weight at 300 K, each for itself and for any uncalculated orderings that are assigned to it. The drawn pattern is their sum with those weights. Each is a periodic ordering, so disorder within a crystal isn't included.

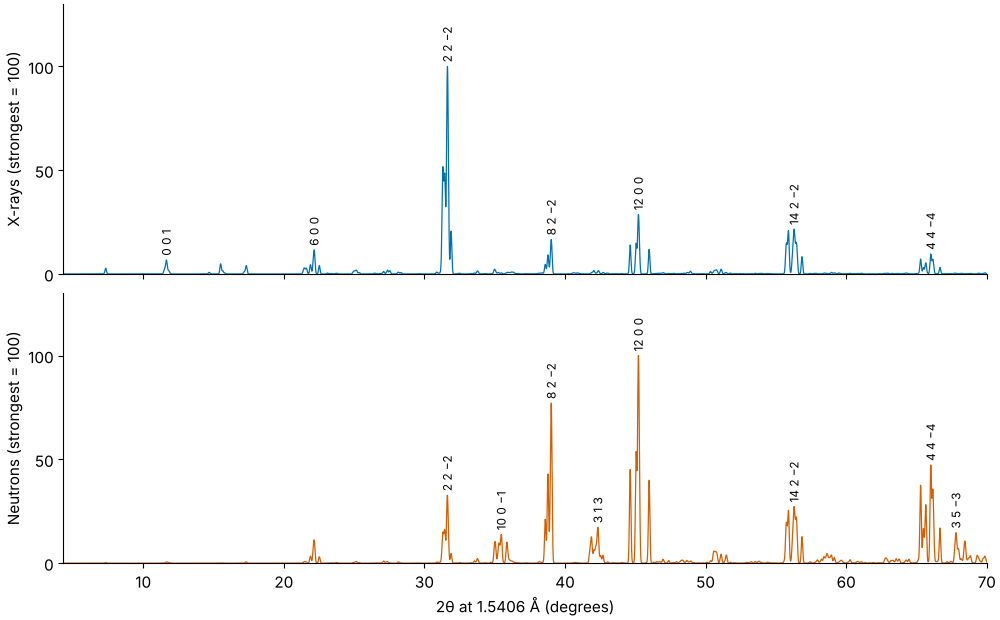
The calculated powder pattern of ordering F2-1 and ordering F2-128, added by their weights as separate crystallites, for X-rays (top) and neutrons (bottom). Lines are given a full width of 0.12°, and some strong peaks are labelled, in the conventional cell of ordering F2-1, by the reflection that adds the most at their top.

### Ordering F2-1

DFT's static cell, in Cm, has a = 25.137, b = 8.088 and c = 7.838 Å, with α = 90.0°, β = 107.6° and γ = 90.0°. The thermal strain comes from the learned potential's phonons in twelve strained cells. To first order it is the elastic compliance times Σ E·γ/V, where E is a mode's energy with its zero-point part, γ its Grüneisen tensor and V the volume. At 300 K that gives 0.72%, 0.33% and 0.65% along a, b and c. The cell then has a = 25.318, b = 8.114 and c = 7.889 Å, with α = 90.0°, β = 107.6° and γ = 90.0°, which is 1.7% larger in volume. The fractional coordinates are left as DFT's.

#### Thermal motion

An atom of mass m has U = Σ E·e·e*/(m·ω²), averaged over the mesh's wave vectors and summed over the branches, where E is a mode's energy with its zero-point part and e the atom's part of its eigenvector. These come from the learned potential's harmonic phonons, on a mesh of 8×8×4. A finite mesh misses a little of the longest waves' motion. At 300 K the distinct sites have the following, in Å², with B = 8π²U for the mean.

| Element and Wyckoff letter | x | y | z | Least U | Middle | Greatest | Mean U | B |
| --- | --- | --- | --- | --- | --- | --- | --- | --- |
| F b | 0.6649 | 0.2232 | 0.7792 | 0.0071 | 0.0161 | 0.0200 | 0.0144 | 1.14 |
| F b | 0.5002 | 0.2904 | 0.1238 | 0.0074 | 0.0135 | 0.0232 | 0.0147 | 1.16 |
| F b | 0.9996 | 0.2472 | 0.5523 | 0.0064 | 0.0176 | 0.0184 | 0.0141 | 1.12 |
| F b | 0.8333 | 0.2968 | 0.8831 | 0.0076 | 0.0140 | 0.0200 | 0.0139 | 1.09 |
| F a | 0.9005 | 0.0000 | 0.0481 | 0.0094 | 0.0112 | 0.0182 | 0.0129 | 1.02 |
| F a | 0.9136 | 0.5000 | 0.5272 | 0.0074 | 0.0168 | 0.0189 | 0.0143 | 1.13 |
| F b | 0.9256 | 0.2061 | 0.7653 | 0.0070 | 0.0150 | 0.0169 | 0.0130 | 1.02 |
| F b | 0.5904 | 0.8000 | 0.4331 | 0.0069 | 0.0154 | 0.0171 | 0.0131 | 1.04 |
| F b | 0.9098 | 0.6984 | 0.2386 | 0.0069 | 0.0152 | 0.0165 | 0.0129 | 1.02 |
| F b | 0.5743 | 0.2957 | 0.9205 | 0.0070 | 0.0148 | 0.0171 | 0.0130 | 1.02 |
| F a | 0.5784 | 0.5000 | 0.6428 | 0.0074 | 0.0169 | 0.0198 | 0.0147 | 1.16 |
| F a | 0.5795 | 0.0000 | 0.1458 | 0.0077 | 0.0164 | 0.0262 | 0.0168 | 1.32 |
| F b | 0.8337 | 0.7416 | 0.4425 | 0.0066 | 0.0174 | 0.0188 | 0.0143 | 1.13 |
| F b | 0.6678 | 0.2182 | 0.2209 | 0.0071 | 0.0157 | 0.0208 | 0.0146 | 1.15 |
| F a | 0.5704 | 0.0000 | 0.7224 | 0.0087 | 0.0133 | 0.0199 | 0.0140 | 1.10 |
| F a | 0.5994 | 0.5000 | 0.2546 | 0.0102 | 0.0110 | 0.0181 | 0.0131 | 1.04 |
| F b | 0.7582 | 0.2962 | 0.0796 | 0.0070 | 0.0150 | 0.0169 | 0.0130 | 1.02 |
| F b | 0.7415 | 0.7952 | 0.5660 | 0.0070 | 0.0151 | 0.0175 | 0.0132 | 1.04 |
| F a | 0.7634 | 0.0000 | 0.2737 | 0.0092 | 0.0127 | 0.0180 | 0.0133 | 1.05 |
| F a | 0.7335 | 0.5000 | 0.7462 | 0.0100 | 0.0112 | 0.0183 | 0.0132 | 1.04 |
| F a | 0.7537 | 0.5000 | 0.3580 | 0.0076 | 0.0170 | 0.0205 | 0.0150 | 1.19 |
| F a | 0.7496 | 0.0000 | 0.8557 | 0.0077 | 0.0173 | 0.0222 | 0.0157 | 1.24 |
| F a | 0.9357 | 0.5000 | 0.9658 | 0.0087 | 0.0114 | 0.0198 | 0.0133 | 1.05 |
| F a | 0.9206 | 0.0000 | 0.4785 | 0.0075 | 0.0167 | 0.0186 | 0.0142 | 1.12 |
| K a | 0.5002 | 0.0000 | 0.3331 | 0.0111 | 0.0112 | 0.0147 | 0.0123 | 0.97 |
| Zn b | 0.9170 | 0.2516 | 0.0019 | 0.0061 | 0.0074 | 0.0092 | 0.0076 | 0.60 |
| Zn b | 0.5823 | 0.7485 | 0.6737 | 0.0063 | 0.0068 | 0.0081 | 0.0071 | 0.56 |
| Zn b | 0.5832 | 0.2467 | 0.1764 | 0.0064 | 0.0073 | 0.0082 | 0.0073 | 0.58 |
| Zn b | 0.7504 | 0.2520 | 0.3250 | 0.0064 | 0.0068 | 0.0083 | 0.0072 | 0.57 |
| Zn b | 0.7499 | 0.7526 | 0.8247 | 0.0064 | 0.0074 | 0.0083 | 0.0074 | 0.58 |
| Zn b | 0.9170 | 0.2511 | 0.4998 | 0.0059 | 0.0070 | 0.0081 | 0.0070 | 0.55 |
| Ag a | 0.9996 | 0.0000 | 0.8191 | 0.0113 | 0.0150 | 0.0411 | 0.0225 | 1.77 |
| Ag a | 0.8331 | 0.5000 | 0.6516 | 0.0107 | 0.0150 | 0.0244 | 0.0167 | 1.32 |
| Ag a | 0.6664 | 0.0000 | 0.5014 | 0.0121 | 0.0148 | 0.0439 | 0.0236 | 1.87 |
| Ag a | 0.5002 | 0.5000 | 0.3486 | 0.0107 | 0.0146 | 0.0219 | 0.0157 | 1.24 |
| Ag a | 0.8335 | 0.5000 | 0.1797 | 0.0110 | 0.0146 | 0.0352 | 0.0203 | 1.60 |
| Ag a | 0.6659 | 0.0000 | 0.9980 | 0.0122 | 0.0140 | 0.0296 | 0.0186 | 1.47 |
| Au a | 0.5004 | 0.0000 | 0.8334 | 0.0084 | 0.0117 | 0.0138 | 0.0113 | 0.89 |
| Au a | 0.6662 | 0.5000 | 0.5004 | 0.0083 | 0.0124 | 0.0130 | 0.0112 | 0.89 |
| Au a | 0.8333 | 0.0000 | 0.1657 | 0.0084 | 0.0128 | 0.0136 | 0.0116 | 0.92 |
| Tl a | 0.6661 | 0.5000 | 0.0001 | 0.0105 | 0.0109 | 0.0130 | 0.0115 | 0.91 |
| Tl a | 0.8339 | 0.0000 | 0.6680 | 0.0105 | 0.0108 | 0.0129 | 0.0114 | 0.90 |

| T (K) | Mean U of F | Mean U of K | Mean U of Zn | Mean U of Ag | Mean U of Au | Mean U of Tl |
| --- | --- | --- | --- | --- | --- | --- |
| 0 | 0.0044 | 0.0032 | 0.0017 | 0.0025 | 0.0014 | 0.0014 |
| 100 | 0.0061 | 0.0050 | 0.0029 | 0.0068 | 0.0040 | 0.0040 |
| 200 | 0.0098 | 0.0085 | 0.0050 | 0.0132 | 0.0076 | 0.0077 |
| 300 | 0.0139 | 0.0123 | 0.0072 | 0.0196 | 0.0114 | 0.0114 |
| 400 | 0.0181 | 0.0163 | 0.0095 | 0.0260 | 0.0151 | 0.0152 |
| 600 | 0.0267 | 0.0242 | 0.0142 | 0.0390 | 0.0227 | 0.0228 |
| 900 | 0.0397 | 0.0361 | 0.0212 | 0.0584 | 0.0340 | 0.0342 |

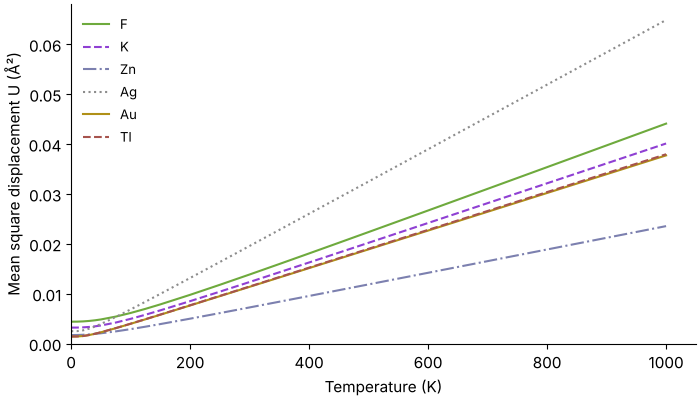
The harmonic mean square displacement along one direction in ordering F2-1, averaged over directions and over each element's atoms. What remains at 0 K is zero-point motion.

#### The strongest X-ray line, worked through

For 2 2 −2, d = 2.8281 Å, so 2θ = 31.61° and sin θ/λ = 0.1768 per Å. Each element's sum is over its atoms in the calculated cell of 60, and holds their phases and thermal factors.

| Element | f (electrons) | Sum, real part | Imaginary part |
| --- | --- | --- | --- |
| F | 7.11 | 4.437 | −8.123 |
| K | 14.43 | −0.488 | 0.836 |
| Zn | 25.12 | −5.827 | 10.180 |
| Ag | 39.56 | −2.825 | 4.889 |
| Au | 69.18 | −1.460 | 2.517 |
| Tl | 70.69 | −0.956 | 1.690 |

Adding f times each sum gives |F| = 804.8 electrons. The line's strength is |F|² times the number of equivalent reflections, 4, times the Lorentz and polarisation factor (1 + cos²2θ)/(sin²θ·cos θ) = 24.2. Neutrons have the same form without the factor 1 + cos²2θ.

#### Lines

From 2θ = 3.1° to 70°, 119 distinct reflections reach 1% of the strongest for X-rays or for neutrons. Reflections that overlap are listed apart.

| h k l | d (Å) | 2θ (°) | Equivalents | X-ray F (electrons) | X-ray strength (strongest = 100) | Neutron F (fm) | Neutron strength (strongest = 100) |
| --- | --- | --- | --- | --- | --- | --- | --- |
| 2 0 0 | 12.0632 | 7.32 | 2 | 56.8 | 5.0 | 3.5 | 0.5 |
| 1 1 0 | 7.6908 | 11.50 | 4 | 57.4 | 4.1 | 3.1 | 0.3 |
| 0 0 1 | 7.5176 | 11.76 | 2 | 53.5 | 1.7 | 3.6 | 0.2 |
| 2 0 −1 | 7.4786 | 11.82 | 2 | 67.0 | 2.7 | 6.4 | 0.6 |
| 4 0 0 | 6.0316 | 14.67 | 2 | 58.8 | 1.3 | 3.1 | 0.1 |
| 3 1 0 | 5.7119 | 15.50 | 4 | 124.8 | 10.7 | 3.2 | 0.2 |
| 2 0 1 | 5.6566 | 15.65 | 2 | 55.1 | 1.0 | 1.9 | 0.0 |
| 1 1 −1 | 5.6561 | 15.65 | 4 | 57.7 | 2.2 | 2.9 | 0.1 |
| 4 0 −1 | 5.6070 | 15.79 | 2 | 56.1 | 1.0 | 2.5 | 0.0 |
| 1 1 1 | 5.1336 | 17.26 | 4 | 52.7 | 1.5 | 4.0 | 0.2 |
| 3 1 −1 | 5.1088 | 17.34 | 4 | 67.3 | 2.5 | 5.6 | 0.4 |
| 5 1 0 | 4.1473 | 21.41 | 4 | 57.1 | 1.1 | 4.6 | 0.2 |
| 3 1 1 | 4.1389 | 21.45 | 4 | 66.1 | 1.5 | 6.3 | 0.4 |
| 5 1 −1 | 4.1129 | 21.59 | 4 | 55.7 | 1.1 | 5.3 | 0.2 |
| 0 2 0 | 4.0570 | 21.89 | 2 | 240.8 | 9.7 | 38.6 | 6.4 |
| 6 0 0 | 4.0211 | 22.09 | 2 | 229.9 | 8.7 | 45.9 | 8.9 |
| 2 0 −2 | 3.9443 | 22.52 | 2 | 236.5 | 8.8 | 38.0 | 5.9 |
| 2 2 −1 | 3.5661 | 24.95 | 4 | 63.6 | 1.0 | 6.0 | 0.2 |
| 1 1 2 | 3.2552 | 27.38 | 4 | 139.0 | 4.1 | 14.2 | 1.1 |
| 5 1 −2 | 3.2362 | 27.54 | 4 | 130.0 | 3.5 | 7.8 | 0.3 |
| 6 2 0 | 2.8560 | 31.29 | 4 | 792.3 | 99.1 | 74.8 | 24.3 |
| 4 0 2 | 2.8283 | 31.61 | 2 | 780.9 | 47.1 | 71.7 | 11.0 |
| 2 2 −2 | 2.8281 | 31.61 | 4 | 804.8 | 100.0 | 90.5 | 34.9 |
| 8 0 −2 | 2.8035 | 31.90 | 2 | 772.1 | 45.1 | 65.2 | 8.9 |
| 7 1 1 | 2.6682 | 33.56 | 4 | 62.1 | 0.5 | 23.3 | 2.1 |
| 9 1 −1 | 2.6542 | 33.74 | 4 | 50.0 | 0.3 | 18.3 | 1.3 |
| 3 3 0 | 2.5636 | 34.97 | 4 | 176.2 | 3.8 | 53.7 | 10.2 |
| 1 3 −1 | 2.5585 | 35.04 | 4 | 123.8 | 1.9 | 63.9 | 14.4 |
| 6 2 −2 | 2.5544 | 35.10 | 4 | 60.7 | 0.5 | 17.7 | 1.1 |
| 9 1 0 | 2.5454 | 35.23 | 4 | 97.4 | 1.2 | 14.6 | 0.7 |
| 8 0 1 | 2.5450 | 35.24 | 2 | 3.5 | 0.0 | 44.5 | 3.4 |
| 10 0 −1 | 2.5314 | 35.43 | 2 | 13.7 | 0.0 | 53.6 | 5.0 |
| 0 0 3 | 2.5059 | 35.80 | 2 | 92.5 | 0.5 | 43.6 | 3.2 |
| 1 3 1 | 2.5043 | 35.83 | 4 | 48.5 | 0.3 | 17.7 | 1.1 |
| 3 1 −3 | 2.5015 | 35.87 | 4 | 24.9 | 0.1 | 65.9 | 14.6 |
| 3 3 −1 | 2.5014 | 35.87 | 4 | 69.1 | 0.6 | 21.7 | 1.6 |
| 6 2 1 | 2.4972 | 35.93 | 4 | 61.7 | 0.4 | 21.5 | 1.6 |
| 6 0 −3 | 2.4929 | 36.00 | 2 | 81.5 | 0.4 | 33.5 | 1.9 |
| 3 3 1 | 2.3578 | 38.14 | 4 | 75.3 | 0.6 | 19.4 | 1.1 |
| 4 2 2 | 2.3201 | 38.78 | 4 | 439.9 | 19.1 | 166.1 | 80.7 |
| 1 1 3 | 2.3175 | 38.83 | 4 | 90.6 | 0.8 | 23.9 | 1.7 |
| 8 2 −2 | 2.3064 | 39.02 | 4 | 432.4 | 18.2 | 159.1 | 73.2 |
| 5 3 1 | 2.1614 | 41.76 | 4 | 24.3 | 0.0 | 62.1 | 9.9 |
| 8 2 1 | 2.1559 | 41.87 | 4 | 80.9 | 0.5 | 31.0 | 2.5 |
| 7 3 −1 | 2.1558 | 41.87 | 4 | 35.1 | 0.1 | 71.8 | 13.1 |
| 10 2 −1 | 2.1476 | 42.04 | 4 | 75.4 | 0.5 | 25.4 | 1.6 |
| 7 1 2 | 2.1469 | 42.05 | 4 | 159.5 | 2.1 | 39.9 | 4.0 |
| 3 1 3 | 2.1321 | 42.36 | 4 | 104.8 | 0.9 | 50.6 | 6.4 |
| 0 2 3 | 2.1320 | 42.36 | 4 | 8.8 | 0.0 | 44.3 | 4.9 |
| 11 1 −2 | 2.1306 | 42.39 | 4 | 160.7 | 2.1 | 42.0 | 4.4 |
| 6 2 −3 | 2.1240 | 42.53 | 4 | 17.7 | 0.0 | 52.7 | 6.9 |
| 9 1 −3 | 2.1161 | 42.69 | 4 | 107.4 | 0.9 | 53.8 | 7.1 |
| 0 4 0 | 2.0285 | 44.63 | 2 | 912.2 | 30.0 | 274.1 | 85.7 |
| 12 0 0 | 2.0105 | 45.06 | 2 | 935.3 | 30.9 | 298.6 | 100.0 |
| 4 0 −4 | 1.9722 | 45.98 | 2 | 874.7 | 25.8 | 265.4 | 76.2 |
| 5 1 3 | 1.9333 | 46.96 | 4 | 60.3 | 0.2 | 30.6 | 2.0 |
| 11 1 −3 | 1.9175 | 47.37 | 4 | 90.0 | 0.5 | 34.0 | 2.4 |
| 3 3 −3 | 1.8854 | 48.23 | 4 | 71.2 | 0.3 | 24.1 | 1.2 |
| 0 0 4 | 1.8794 | 48.39 | 2 | 88.2 | 0.2 | 32.9 | 1.1 |
| 12 0 −3 | 1.8690 | 48.68 | 2 | 79.4 | 0.2 | 37.9 | 1.4 |
| 6 4 0 | 1.8111 | 50.34 | 4 | 202.7 | 2.3 | 26.7 | 1.3 |
| 2 4 −2 | 1.8039 | 50.56 | 4 | 166.4 | 1.5 | 61.2 | 6.9 |
| 12 2 0 | 1.8015 | 50.63 | 4 | 177.2 | 1.7 | 52.1 | 5.0 |
| 10 0 2 | 1.7977 | 50.74 | 2 | 181.4 | 0.9 | 42.4 | 1.7 |
| 14 0 −2 | 1.7849 | 51.13 | 2 | 196.8 | 1.0 | 29.0 | 0.8 |
| 2 0 4 | 1.7769 | 51.38 | 2 | 177.0 | 0.8 | 37.6 | 1.3 |
| 4 2 −4 | 1.7737 | 51.48 | 4 | 155.2 | 1.3 | 62.3 | 6.9 |
| 7 3 2 | 1.7189 | 53.25 | 4 | 86.5 | 0.4 | 26.1 | 1.2 |
| 4 4 2 | 1.6484 | 55.72 | 4 | 674.3 | 19.8 | 123.3 | 23.9 |
| 14 2 −1 | 1.6476 | 55.75 | 4 | 64.4 | 0.2 | 26.4 | 1.1 |
| 10 2 2 | 1.6436 | 55.90 | 4 | 660.6 | 18.9 | 108.3 | 18.4 |
| 8 4 −2 | 1.6434 | 55.90 | 4 | 668.6 | 19.3 | 117.0 | 21.4 |
| 14 2 −2 | 1.6338 | 56.26 | 4 | 669.3 | 19.1 | 118.4 | 21.8 |
| 2 2 4 | 1.6276 | 56.49 | 4 | 651.2 | 17.9 | 115.1 | 20.4 |
| 10 2 −4 | 1.6181 | 56.86 | 4 | 660.8 | 18.2 | 126.6 | 24.5 |
| 3 5 0 | 1.5907 | 57.93 | 4 | 75.1 | 0.2 | 30.6 | 1.4 |
| 1 5 −1 | 1.5895 | 57.97 | 4 | 9.3 | 0.0 | 32.8 | 1.6 |
| 11 3 1 | 1.5830 | 58.23 | 4 | 67.0 | 0.2 | 36.7 | 2.0 |
| 10 4 −1 | 1.5830 | 58.24 | 4 | 14.5 | 0.0 | 30.2 | 1.3 |
| 14 0 1 | 1.5787 | 58.41 | 2 | 79.1 | 0.1 | 37.5 | 1.0 |
| 13 3 −1 | 1.5786 | 58.41 | 4 | 76.1 | 0.2 | 47.5 | 3.3 |
| 9 1 3 | 1.5736 | 58.62 | 4 | 10.0 | 0.0 | 38.0 | 2.1 |
| 16 0 −1 | 1.5733 | 58.63 | 2 | 89.4 | 0.2 | 48.7 | 1.7 |
| 1 3 −4 | 1.5653 | 58.96 | 4 | 142.7 | 0.8 | 33.3 | 1.6 |
| 7 3 −4 | 1.5610 | 59.14 | 4 | 144.7 | 0.8 | 36.9 | 2.0 |
| 15 1 −3 | 1.5607 | 59.15 | 4 | 5.4 | 0.0 | 43.7 | 2.7 |
| 2 0 −5 | 1.5508 | 59.56 | 2 | 5.9 | 0.0 | 40.9 | 1.2 |
| 5 1 −5 | 1.5487 | 59.65 | 4 | 85.4 | 0.3 | 39.2 | 2.2 |
| 7 1 −5 | 1.5344 | 60.27 | 4 | 88.2 | 0.3 | 31.6 | 1.4 |
| 5 5 1 | 1.4791 | 62.77 | 4 | 77.6 | 0.2 | 52.6 | 3.6 |
| 7 5 −1 | 1.4773 | 62.85 | 4 | 72.4 | 0.2 | 46.1 | 2.8 |
| 1 5 2 | 1.4762 | 62.91 | 4 | 128.2 | 0.5 | 32.3 | 1.4 |
| 2 2 −5 | 1.4486 | 64.25 | 4 | 50.9 | 0.1 | 32.4 | 1.3 |
| 8 2 −5 | 1.4444 | 64.46 | 4 | 68.3 | 0.1 | 52.6 | 3.5 |
| 13 3 1 | 1.4312 | 65.12 | 4 | 43.8 | 0.1 | 38.8 | 1.9 |
| 12 4 0 | 1.4280 | 65.29 | 4 | 705.2 | 15.2 | 234.5 | 68.3 |
| 15 3 −1 | 1.4274 | 65.32 | 4 | 63.3 | 0.1 | 42.8 | 2.3 |
| 8 0 4 | 1.4141 | 66.01 | 2 | 695.4 | 7.2 | 247.7 | 37.5 |
| 4 4 −4 | 1.4140 | 66.02 | 4 | 660.7 | 13.1 | 201.9 | 49.8 |
| 7 5 1 | 1.4072 | 66.38 | 4 | 54.4 | 0.1 | 32.0 | 1.2 |
| 16 0 −4 | 1.4017 | 66.67 | 2 | 681.3 | 6.8 | 230.7 | 32.1 |
| 15 3 0 | 1.3824 | 67.72 | 4 | 171.5 | 0.8 | 91.5 | 9.9 |
| 3 5 −3 | 1.3810 | 67.81 | 4 | 46.9 | 0.1 | 116.9 | 16.1 |
| 9 3 3 | 1.3796 | 67.88 | 4 | 61.9 | 0.1 | 32.9 | 1.3 |
| 0 4 4 | 1.3786 | 67.94 | 4 | 71.2 | 0.1 | 31.2 | 1.1 |
| 12 0 3 | 1.3775 | 68.00 | 2 | 81.6 | 0.1 | 59.1 | 2.1 |
| 12 4 −3 | 1.3745 | 68.17 | 4 | 65.3 | 0.1 | 41.4 | 2.0 |
| 15 3 −3 | 1.3710 | 68.37 | 4 | 59.0 | 0.1 | 30.3 | 1.1 |
| 18 0 −3 | 1.3667 | 68.61 | 2 | 73.9 | 0.1 | 45.5 | 1.2 |
| 4 0 5 | 1.3650 | 68.71 | 2 | 35.8 | 0.0 | 84.7 | 4.1 |
| 5 3 −5 | 1.3628 | 68.84 | 4 | 101.7 | 0.3 | 71.7 | 5.9 |
| 3 3 −5 | 1.3554 | 69.27 | 4 | 54.7 | 0.1 | 37.1 | 1.6 |
| 14 0 −5 | 1.3545 | 69.32 | 2 | 42.3 | 0.0 | 98.5 | 5.5 |
| 7 3 −5 | 1.3531 | 69.40 | 4 | 87.5 | 0.2 | 49.9 | 2.8 |
| 0 6 0 | 1.3523 | 69.45 | 2 | 231.9 | 0.7 | 55.0 | 1.7 |
| 12 4 1 | 1.3506 | 69.55 | 4 | 40.9 | 0.0 | 36.2 | 1.5 |
| 14 4 −1 | 1.3476 | 69.72 | 4 | 68.6 | 0.1 | 40.9 | 1.9 |
| 1 5 3 | 1.3475 | 69.73 | 4 | 79.3 | 0.2 | 35.8 | 1.5 |
| 10 4 2 | 1.3454 | 69.86 | 4 | 146.3 | 0.6 | 55.7 | 3.5 |

### Ordering F2-128

DFT's static cell, in P-1, has a = 7.976, b = 7.982 and c = 13.143 Å, with α = 72.7°, β = 72.7° and γ = 89.5°. The thermal strain comes from the learned potential's phonons in twelve strained cells. To first order it is the elastic compliance times Σ E·γ/V, where E is a mode's energy with its zero-point part, γ its Grüneisen tensor and V the volume. At 300 K that gives 0.54%, 0.31% and 0.76% along a, b and c. The cell then has a = 8.019, b = 8.006 and c = 13.243 Å, with α = 72.6°, β = 72.8° and γ = 89.6°, which is 1.6% larger in volume. The fractional coordinates are left as DFT's.

#### Thermal motion

An atom of mass m has U = Σ E·e·e*/(m·ω²), averaged over the mesh's wave vectors and summed over the branches, where E is a mode's energy with its zero-point part and e the atom's part of its eigenvector. These come from the learned potential's harmonic phonons, on a mesh of 8×8×4. A finite mesh misses a little of the longest waves' motion. At 300 K the distinct sites have the following, in Å², with B = 8π²U for the mean.

| Element and Wyckoff letter | x | y | z | Least U | Middle | Greatest | Mean U | B |
| --- | --- | --- | --- | --- | --- | --- | --- | --- |
| Ag i | 0.6631 | 0.6612 | 0.6645 | 0.0119 | 0.0132 | 0.0367 | 0.0206 | 1.63 |
| Ag i | 0.1732 | 0.6647 | 0.6645 | 0.0129 | 0.0131 | 0.0492 | 0.0251 | 1.98 |
| Au c | 0.9995 | 0.4997 | 0.0002 | 0.0088 | 0.0108 | 0.0133 | 0.0109 | 0.86 |
| Tl i | 0.8289 | 0.8306 | 0.3356 | 0.0106 | 0.0111 | 0.0113 | 0.0110 | 0.87 |
| Zn i | 0.3368 | 0.8382 | 0.8346 | 0.0064 | 0.0067 | 0.0087 | 0.0073 | 0.57 |
| Zn h | 0.5006 | 0.5000 | 0.4999 | 0.0060 | 0.0069 | 0.0070 | 0.0067 | 0.53 |
| Zn b | 0.0006 | 0.0001 | 0.5000 | 0.0066 | 0.0070 | 0.0080 | 0.0072 | 0.57 |
| Zn f | 0.5006 | 0.0000 | 0.5001 | 0.0063 | 0.0073 | 0.0074 | 0.0070 | 0.55 |
| F i | 0.1095 | 0.6254 | 0.3319 | 0.0074 | 0.0161 | 0.0189 | 0.0141 | 1.12 |
| F i | 0.8776 | 0.9629 | 0.6685 | 0.0077 | 0.0146 | 0.0191 | 0.0138 | 1.09 |
| F i | 0.4444 | 0.4070 | 0.6652 | 0.0064 | 0.0202 | 0.0205 | 0.0157 | 1.24 |
| F i | 0.2449 | 0.7219 | 0.9997 | 0.0070 | 0.0157 | 0.0162 | 0.0130 | 1.02 |
| F i | 0.5802 | 0.8674 | 0.8705 | 0.0085 | 0.0129 | 0.0202 | 0.0139 | 1.10 |
| F i | 0.0956 | 0.3806 | 0.8094 | 0.0073 | 0.0155 | 0.0159 | 0.0129 | 1.02 |
| F i | 0.3838 | 0.5998 | 0.8168 | 0.0072 | 0.0144 | 0.0211 | 0.0142 | 1.12 |
| F i | 0.4838 | 0.2561 | 0.4848 | 0.0067 | 0.0189 | 0.0193 | 0.0150 | 1.18 |
| F i | 0.8802 | 0.0641 | 0.8687 | 0.0091 | 0.0122 | 0.0152 | 0.0122 | 0.96 |
| F i | 0.9565 | 0.7363 | 0.5303 | 0.0074 | 0.0149 | 0.0196 | 0.0140 | 1.10 |
| F i | 0.7596 | 0.4743 | 0.4854 | 0.0068 | 0.0176 | 0.0209 | 0.0151 | 1.19 |
| F i | 0.2370 | 0.9557 | 0.5250 | 0.0072 | 0.0160 | 0.0186 | 0.0139 | 1.10 |
| Ag i | 0.6559 | 0.1763 | 0.6679 | 0.0125 | 0.0135 | 0.0385 | 0.0215 | 1.70 |
| K e | 0.5000 | 0.5000 | 0.0000 | 0.0104 | 0.0116 | 0.0154 | 0.0125 | 0.99 |
| Zn g | 0.0006 | 0.5002 | 0.4998 | 0.0063 | 0.0073 | 0.0075 | 0.0071 | 0.56 |
| Zn i | 0.1567 | 0.1662 | 0.1689 | 0.0070 | 0.0074 | 0.0077 | 0.0074 | 0.58 |
| Zn i | 0.6656 | 0.6598 | 0.1655 | 0.0065 | 0.0067 | 0.0077 | 0.0069 | 0.55 |
| Zn i | 0.1642 | 0.6602 | 0.1659 | 0.0064 | 0.0066 | 0.0087 | 0.0072 | 0.57 |
| Au a | 0.9998 | 0.0002 | 0.0000 | 0.0089 | 0.0112 | 0.0121 | 0.0107 | 0.85 |
| Au d | 0.4999 | 0.9999 | 0.9999 | 0.0082 | 0.0114 | 0.0145 | 0.0114 | 0.90 |
| F i | 0.4680 | 0.9360 | 0.6676 | 0.0073 | 0.0160 | 0.0196 | 0.0143 | 1.13 |
| F i | 0.2092 | 0.3106 | 0.0006 | 0.0080 | 0.0141 | 0.0159 | 0.0127 | 1.00 |
| F i | 0.8965 | 0.1808 | 0.1956 | 0.0075 | 0.0150 | 0.0168 | 0.0131 | 1.03 |
| F i | 0.4180 | 0.6819 | 0.1583 | 0.0068 | 0.0176 | 0.0235 | 0.0160 | 1.26 |
| F i | 0.6760 | 0.9106 | 0.1663 | 0.0071 | 0.0153 | 0.0208 | 0.0144 | 1.14 |
| F i | 0.8101 | 0.6021 | 0.8080 | 0.0073 | 0.0141 | 0.0243 | 0.0153 | 1.21 |

| T (K) | Mean U of Ag | Mean U of Au | Mean U of Tl | Mean U of Zn | Mean U of F | Mean U of K |
| --- | --- | --- | --- | --- | --- | --- |
| 0 | 0.0026 | 0.0014 | 0.0014 | 0.0017 | 0.0044 | 0.0033 |
| 100 | 0.0078 | 0.0038 | 0.0038 | 0.0029 | 0.0062 | 0.0050 |
| 200 | 0.0150 | 0.0074 | 0.0074 | 0.0049 | 0.0099 | 0.0086 |
| 300 | 0.0224 | 0.0110 | 0.0110 | 0.0071 | 0.0141 | 0.0125 |
| 400 | 0.0298 | 0.0147 | 0.0146 | 0.0094 | 0.0184 | 0.0165 |
| 600 | 0.0446 | 0.0219 | 0.0219 | 0.0140 | 0.0271 | 0.0245 |
| 900 | 0.0668 | 0.0329 | 0.0328 | 0.0208 | 0.0404 | 0.0366 |

#### The strongest X-ray line, worked through

For 0 2 −2, d = 2.8410 Å, so 2θ = 31.46° and sin θ/λ = 0.1760 per Å. Each element's sum is over its atoms in the calculated cell of 60, and holds their phases and thermal factors.

| Element | f (electrons) | Sum, real part | Imaginary part |
| --- | --- | --- | --- |
| Ag | 39.60 | −2.821 | −4.938 |
| Au | 69.25 | −1.452 | −2.527 |
| Tl | 70.75 | −0.959 | −1.689 |
| Zn | 25.15 | −5.844 | −10.222 |
| F | 7.12 | 5.364 | 9.368 |
| K | 14.46 | −0.480 | −0.838 |

Adding f times each sum gives |F| = 797.7 electrons. The line's strength is |F|² times the number of equivalent reflections, 2, times the Lorentz and polarisation factor (1 + cos²2θ)/(sin²θ·cos θ) = 24.4. Neutrons have the same form without the factor 1 + cos²2θ.

#### Lines

From 2θ = 3.1° to 70°, 171 distinct reflections reach 1% of the strongest for X-rays or for neutrons. These are the 150 strongest. Reflections that overlap are listed apart.

| h k l | d (Å) | 2θ (°) | Equivalents | X-ray F (electrons) | X-ray strength (strongest = 100) | Neutron F (fm) | Neutron strength (strongest = 100) |
| --- | --- | --- | --- | --- | --- | --- | --- |
| 0 0 1 | 12.0236 | 7.35 | 2 | 29.3 | 2.7 | 1.2 | 0.1 |
| 1 0 0 | 7.6288 | 11.59 | 2 | 75.9 | 7.2 | 2.6 | 0.1 |
| 0 1 0 | 7.6098 | 11.62 | 2 | 75.2 | 7.0 | 2.3 | 0.1 |
| 1 0 1 | 7.5846 | 11.66 | 2 | 103.1 | 13.1 | 6.9 | 0.8 |
| 0 1 1 | 7.5819 | 11.66 | 2 | 98.3 | 11.9 | 6.0 | 0.6 |
| 0 0 2 | 6.0118 | 14.72 | 2 | 39.2 | 1.2 | 0.6 | 0.0 |
| 1 1 0 | 5.1621 | 17.16 | 2 | 87.0 | 4.2 | 4.1 | 0.1 |
| 1 1 2 | 5.1175 | 17.31 | 2 | 92.3 | 4.7 | 5.8 | 0.3 |
| −1 1 1 | 5.1152 | 17.32 | 2 | 103.7 | 5.9 | 7.6 | 0.4 |
| 1 −1 1 | 5.1054 | 17.36 | 2 | 82.5 | 3.7 | 4.7 | 0.2 |
| 1 1 −1 | 4.1541 | 21.37 | 2 | 86.4 | 2.7 | 6.9 | 0.2 |
| 1 0 −2 | 4.1421 | 21.44 | 2 | 102.4 | 3.7 | 7.9 | 0.3 |
| 0 1 −2 | 4.1339 | 21.48 | 2 | 97.9 | 3.4 | 7.5 | 0.3 |
| −1 1 2 | 4.1205 | 21.55 | 2 | 84.6 | 2.5 | 7.8 | 0.3 |
| 0 1 3 | 4.1116 | 21.60 | 2 | 76.7 | 2.0 | 2.2 | 0.0 |
| 1 −1 2 | 4.1103 | 21.60 | 2 | 95.9 | 3.2 | 10.1 | 0.5 |
| 1 1 3 | 4.1077 | 21.62 | 2 | 81.6 | 2.3 | 6.3 | 0.2 |
| 1 0 3 | 4.1069 | 21.62 | 2 | 78.9 | 2.2 | 2.4 | 0.0 |
| 2 0 1 | 4.0092 | 22.15 | 2 | 232.5 | 17.8 | 42.1 | 8.3 |
| 0 0 3 | 4.0079 | 22.16 | 2 | 234.6 | 18.2 | 41.6 | 8.1 |
| 0 2 1 | 4.0029 | 22.19 | 2 | 234.5 | 18.1 | 41.6 | 8.1 |
| 2 1 1 | 3.5613 | 24.98 | 2 | 83.1 | 1.8 | 7.7 | 0.2 |
| 1 2 1 | 3.5572 | 25.01 | 2 | 83.3 | 1.8 | 8.3 | 0.3 |
| 2 1 2 | 3.5494 | 25.07 | 2 | 90.1 | 2.1 | 5.2 | 0.1 |
| 1 2 2 | 3.5470 | 25.09 | 2 | 105.8 | 2.9 | 13.5 | 0.7 |
| 2 −1 0 | 3.5389 | 25.14 | 2 | 119.9 | 3.6 | 17.7 | 1.2 |
| 1 −2 0 | 3.5333 | 25.18 | 2 | 93.0 | 2.2 | 4.7 | 0.1 |
| 2 −1 1 | 3.5329 | 25.19 | 2 | 89.0 | 2.0 | 11.8 | 0.5 |
| −1 2 1 | 3.5321 | 25.19 | 2 | 69.3 | 1.2 | 5.6 | 0.1 |
| 0 1 −3 | 3.1640 | 28.18 | 2 | 84.2 | 1.4 | 11.6 | 0.4 |
| 0 1 4 | 3.1499 | 28.31 | 2 | 93.1 | 1.7 | 3.4 | 0.0 |
| 1 0 4 | 3.1467 | 28.34 | 2 | 80.8 | 1.3 | 1.0 | 0.0 |
| 2 1 −1 | 2.8953 | 30.86 | 2 | 99.2 | 1.6 | 11.6 | 0.3 |
| 1 2 −1 | 2.8913 | 30.90 | 2 | 106.1 | 1.8 | 13.8 | 0.5 |
| −1 2 3 | 2.8657 | 31.19 | 2 | 115.0 | 2.1 | 12.4 | 0.4 |
| 1 2 4 | 2.8641 | 31.20 | 2 | 96.8 | 1.5 | 20.5 | 1.0 |
| 2 −1 3 | 2.8610 | 31.24 | 2 | 94.5 | 1.4 | 10.0 | 0.2 |
| 2 0 −2 | 2.8483 | 31.38 | 2 | 794.8 | 99.9 | 81.0 | 15.9 |
| 2 2 2 | 2.8426 | 31.45 | 2 | 795.4 | 99.6 | 81.7 | 16.1 |
| 0 2 −2 | 2.8410 | 31.46 | 2 | 797.7 | 100.0 | 82.3 | 16.4 |
| 0 2 4 | 2.8236 | 31.66 | 2 | 786.7 | 95.9 | 74.7 | 13.3 |
| 2 −2 0 | 2.8228 | 31.67 | 2 | 782.2 | 94.8 | 72.9 | 12.7 |
| 2 0 4 | 2.8208 | 31.69 | 2 | 785.0 | 95.3 | 73.8 | 13.0 |
| 3 0 2 | 2.6536 | 33.75 | 2 | 112.2 | 1.7 | 13.4 | 0.4 |
| 1 −1 4 | 2.6505 | 33.79 | 2 | 122.6 | 2.0 | 37.7 | 3.0 |
| 0 3 2 | 2.6505 | 33.79 | 2 | 120.1 | 1.9 | 12.7 | 0.3 |
| 1 1 5 | 2.6451 | 33.86 | 2 | 102.4 | 1.4 | 12.5 | 0.3 |
| 3 0 0 | 2.5429 | 35.27 | 2 | 60.4 | 0.4 | 50.6 | 5.0 |
| 1 0 −4 | 2.5423 | 35.28 | 2 | 44.8 | 0.2 | 45.0 | 3.9 |
| 3 1 2 | 2.5406 | 35.30 | 2 | 38.5 | 0.2 | 41.6 | 3.4 |
| 0 1 −4 | 2.5392 | 35.32 | 2 | 63.2 | 0.5 | 51.6 | 5.2 |
| 1 3 2 | 2.5374 | 35.35 | 2 | 64.2 | 0.5 | 51.9 | 5.2 |
| 0 3 0 | 2.5366 | 35.36 | 2 | 43.3 | 0.2 | 44.1 | 3.8 |
| 3 −1 1 | 2.5299 | 35.45 | 2 | 29.0 | 0.1 | 36.1 | 2.5 |
| 0 1 5 | 2.5298 | 35.45 | 2 | 76.2 | 0.7 | 62.7 | 7.6 |
| 3 0 3 | 2.5282 | 35.48 | 2 | 78.0 | 0.7 | 64.6 | 8.1 |
| 1 0 5 | 2.5275 | 35.49 | 2 | 31.8 | 0.1 | 34.6 | 2.3 |
| 0 3 3 | 2.5273 | 35.49 | 2 | 32.6 | 0.1 | 34.0 | 2.2 |
| −1 3 1 | 2.5267 | 35.50 | 2 | 81.6 | 0.8 | 64.9 | 8.1 |
| 1 3 1 | 2.4872 | 36.08 | 2 | 95.4 | 1.1 | 26.1 | 1.3 |
| 3 1 3 | 2.4801 | 36.19 | 2 | 108.9 | 1.4 | 29.6 | 1.6 |
| 3 0 −1 | 2.3459 | 38.34 | 2 | 131.4 | 1.8 | 22.1 | 0.8 |
| 2 2 −1 | 2.3310 | 38.59 | 2 | 450.4 | 20.4 | 174.9 | 50.7 |
| −2 2 3 | 2.3105 | 38.95 | 2 | 434.4 | 18.6 | 163.3 | 43.5 |
| 2 2 5 | 2.3065 | 39.02 | 2 | 432.8 | 18.4 | 160.4 | 41.9 |
| 2 −2 3 | 2.3051 | 39.04 | 2 | 430.6 | 18.2 | 160.1 | 41.6 |
| 3 1 −1 | 2.1567 | 41.85 | 2 | 65.1 | 0.4 | 47.2 | 3.2 |
| 2 1 −3 | 2.1563 | 41.86 | 2 | 27.0 | 0.1 | 29.3 | 1.2 |
| 3 2 1 | 2.1548 | 41.89 | 2 | 31.2 | 0.1 | 31.1 | 1.4 |
| 1 2 −3 | 2.1539 | 41.91 | 2 | 62.1 | 0.3 | 47.1 | 3.2 |
| 2 3 1 | 2.1531 | 41.93 | 2 | 61.6 | 0.3 | 45.4 | 3.0 |
| 1 3 −1 | 2.1525 | 41.94 | 2 | 30.1 | 0.1 | 31.3 | 1.4 |
| −3 1 2 | 2.1463 | 42.06 | 2 | 78.7 | 0.5 | 58.7 | 4.9 |
| −2 1 4 | 2.1462 | 42.07 | 2 | 29.6 | 0.1 | 29.9 | 1.3 |
| 3 2 4 | 2.1421 | 42.15 | 2 | 30.4 | 0.1 | 31.1 | 1.4 |
| 2 3 4 | 2.1414 | 42.17 | 2 | 83.5 | 0.6 | 65.2 | 6.0 |
| 1 −2 4 | 2.1406 | 42.18 | 2 | 77.5 | 0.5 | 60.9 | 5.3 |
| 1 −3 2 | 2.1401 | 42.19 | 2 | 29.9 | 0.1 | 33.0 | 1.5 |
| −1 2 5 | 2.1382 | 42.23 | 2 | 74.8 | 0.5 | 57.3 | 4.6 |
| −3 2 1 | 2.1381 | 42.23 | 2 | 42.3 | 0.1 | 43.6 | 2.7 |
| 1 3 5 | 2.1353 | 42.29 | 2 | 44.4 | 0.2 | 45.2 | 2.9 |
| 3 1 5 | 2.1350 | 42.30 | 2 | 75.5 | 0.5 | 57.5 | 4.7 |
| −2 3 2 | 2.1345 | 42.31 | 2 | 65.7 | 0.4 | 51.6 | 3.7 |
| 2 −3 1 | 2.1342 | 42.31 | 2 | 70.9 | 0.4 | 56.1 | 4.4 |
| 2 −1 5 | 2.1341 | 42.32 | 2 | 40.1 | 0.1 | 41.4 | 2.4 |
| 1 2 6 | 2.1337 | 42.33 | 2 | 73.4 | 0.4 | 55.9 | 4.4 |
| 3 −1 4 | 2.1324 | 42.35 | 2 | 70.9 | 0.4 | 51.7 | 3.7 |
| 4 0 2 | 2.0046 | 45.20 | 2 | 905.1 | 57.9 | 280.9 | 99.0 |
| 0 0 6 | 2.0039 | 45.21 | 2 | 912.6 | 58.8 | 282.5 | 100.0 |
| 0 4 2 | 2.0014 | 45.27 | 2 | 907.8 | 58.0 | 281.1 | 98.8 |
| 3 −3 1 | 1.8585 | 48.97 | 2 | 89.8 | 0.5 | 36.3 | 1.4 |
| 4 0 −1 | 1.7998 | 50.68 | 2 | 168.8 | 1.6 | 50.8 | 2.7 |
| 2 0 −5 | 1.7995 | 50.69 | 2 | 168.2 | 1.5 | 54.5 | 3.1 |
| 4 2 3 | 1.7974 | 50.75 | 2 | 168.0 | 1.5 | 53.3 | 2.9 |
| 0 2 −5 | 1.7963 | 50.78 | 2 | 173.4 | 1.6 | 50.2 | 2.6 |
| 2 4 3 | 1.7957 | 50.80 | 2 | 177.0 | 1.7 | 46.9 | 2.3 |
| 0 4 −1 | 1.7950 | 50.83 | 2 | 170.1 | 1.6 | 53.5 | 2.9 |
| 0 2 7 | 1.7875 | 51.05 | 2 | 185.7 | 1.8 | 37.7 | 1.4 |
| 4 −2 1 | 1.7874 | 51.06 | 2 | 171.9 | 1.6 | 46.2 | 2.2 |
| 0 4 5 | 1.7862 | 51.09 | 2 | 176.3 | 1.7 | 47.3 | 2.3 |
| 4 0 5 | 1.7859 | 51.10 | 2 | 183.5 | 1.8 | 36.0 | 1.3 |
| −2 4 1 | 1.7857 | 51.11 | 2 | 184.2 | 1.8 | 36.0 | 1.3 |
| 2 0 7 | 1.7856 | 51.11 | 2 | 177.4 | 1.7 | 45.5 | 2.1 |
| 4 2 0 | 1.6471 | 55.77 | 2 | 653.8 | 18.7 | 107.9 | 10.3 |
| 2 2 −4 | 1.6466 | 55.79 | 2 | 658.8 | 19.0 | 109.4 | 10.6 |
| 2 4 0 | 1.6448 | 55.85 | 2 | 658.6 | 19.0 | 111.0 | 10.9 |
| −4 2 2 | 1.6360 | 56.18 | 2 | 657.3 | 18.6 | 115.7 | 11.7 |
| −2 2 6 | 1.6360 | 56.18 | 2 | 655.2 | 18.5 | 108.2 | 10.2 |
| 4 2 6 | 1.6331 | 56.29 | 2 | 653.8 | 18.3 | 109.4 | 10.4 |
| 2 4 6 | 1.6328 | 56.30 | 2 | 660.3 | 18.7 | 114.9 | 11.5 |
| 2 −2 6 | 1.6321 | 56.32 | 2 | 664.0 | 18.9 | 117.3 | 12.0 |
| 2 −4 2 | 1.6318 | 56.33 | 2 | 654.4 | 18.3 | 109.5 | 10.4 |
| −2 4 4 | 1.6304 | 56.39 | 2 | 670.7 | 19.2 | 129.5 | 14.6 |
| 2 2 8 | 1.6293 | 56.43 | 2 | 674.9 | 19.4 | 130.1 | 14.7 |
| 4 −2 4 | 1.6288 | 56.45 | 2 | 669.4 | 19.1 | 129.3 | 14.5 |
| −4 1 3 | 1.5765 | 58.50 | 2 | 45.9 | 0.1 | 40.8 | 1.4 |
| 3 4 5 | 1.5728 | 58.65 | 2 | 45.4 | 0.1 | 42.5 | 1.5 |
| 1 −3 5 | 1.5722 | 58.67 | 2 | 48.9 | 0.1 | 44.3 | 1.6 |
| 0 1 8 | 1.5701 | 58.76 | 2 | 42.2 | 0.1 | 46.9 | 1.8 |
| 5 0 4 | 1.5696 | 58.78 | 2 | 46.5 | 0.1 | 50.0 | 2.0 |
| −1 5 2 | 1.5680 | 58.85 | 2 | 40.3 | 0.1 | 50.4 | 2.1 |
| 4 1 7 | 1.5658 | 58.94 | 2 | 46.1 | 0.1 | 39.4 | 1.3 |
| 3 −4 1 | 1.5657 | 58.94 | 2 | 44.6 | 0.1 | 39.0 | 1.2 |
| 1 −2 7 | 1.4632 | 63.53 | 2 | 20.2 | 0.0 | 46.8 | 1.6 |
| 2 5 5 | 1.4630 | 63.54 | 2 | 21.4 | 0.0 | 47.4 | 1.6 |
| 1 2 9 | 1.4586 | 63.76 | 2 | 19.2 | 0.0 | 47.3 | 1.6 |
| −2 5 3 | 1.4581 | 63.78 | 2 | 23.9 | 0.0 | 47.5 | 1.6 |
| 1 3 −5 | 1.4283 | 65.27 | 2 | 107.4 | 0.4 | 50.0 | 1.7 |
| 4 0 −4 | 1.4241 | 65.49 | 2 | 695.0 | 14.8 | 239.3 | 39.8 |
| 4 4 4 | 1.4213 | 65.63 | 2 | 688.8 | 14.5 | 232.4 | 37.4 |
| 0 4 −4 | 1.4205 | 65.68 | 2 | 694.2 | 14.7 | 234.5 | 38.0 |
| 3 1 9 | 1.4156 | 65.93 | 2 | 107.8 | 0.4 | 41.9 | 1.2 |
| 0 4 8 | 1.4118 | 66.13 | 2 | 683.2 | 14.0 | 224.0 | 34.4 |
| 4 −4 0 | 1.4114 | 66.15 | 2 | 675.3 | 13.7 | 221.8 | 33.7 |
| 4 0 8 | 1.4104 | 66.21 | 2 | 680.7 | 13.9 | 222.7 | 33.9 |
| 1 −5 2 | 1.3926 | 67.17 | 2 | 91.9 | 0.2 | 49.7 | 1.7 |
| 5 −1 6 | 1.3871 | 67.47 | 2 | 97.4 | 0.3 | 46.6 | 1.4 |
| 5 0 −2 | 1.3809 | 67.81 | 2 | 47.6 | 0.1 | 61.7 | 2.5 |
| 3 0 −6 | 1.3807 | 67.82 | 2 | 87.3 | 0.2 | 103.7 | 7.1 |
| 5 3 4 | 1.3788 | 67.93 | 2 | 89.9 | 0.2 | 101.1 | 6.8 |
| 0 3 −6 | 1.3780 | 67.97 | 2 | 39.7 | 0.0 | 56.2 | 2.1 |
| 3 5 4 | 1.3778 | 67.98 | 2 | 41.0 | 0.0 | 59.5 | 2.3 |
| 0 5 −2 | 1.3772 | 68.02 | 2 | 86.6 | 0.2 | 99.8 | 6.6 |
| 5 3 3 | 1.3716 | 68.33 | 2 | 101.3 | 0.3 | 44.5 | 1.3 |
| 0 3 9 | 1.3705 | 68.40 | 2 | 31.2 | 0.0 | 43.1 | 1.2 |
| 5 −3 1 | 1.3703 | 68.41 | 2 | 106.1 | 0.3 | 111.9 | 8.2 |
| 0 5 7 | 1.3697 | 68.44 | 2 | 92.7 | 0.2 | 113.1 | 8.4 |
| −3 5 1 | 1.3693 | 68.46 | 2 | 26.0 | 0.0 | 49.9 | 1.6 |
| 5 0 7 | 1.3692 | 68.47 | 2 | 32.1 | 0.0 | 44.8 | 1.3 |
| 3 0 9 | 1.3690 | 68.48 | 2 | 94.8 | 0.3 | 112.5 | 8.3 |

### Limits

As a test, six supercells were drawn from the harmonic phonons' own distribution of displacements, with zero-point motion. This is the rms force that the harmonic constants miss in them, as a share of the whole, at the first of 100, 300 and 600 K where it passes 40%. The test's supercell is smaller than the phonons', and has harmonic constants of its own. A large share need not shift an element's mean frequency much.

| T (K) | All atoms of ordering F2-1 | F | K | Zn | Ag | Au | Tl |
| --- | --- | --- | --- | --- | --- | --- | --- |
| 300 | 35% | 33% | 39% | 36% | 50% | 29% | 30% |
| 600 | 52% | 51% | 62% | 46% | 70% | 40% | 46% |

| T (K) | All atoms of ordering F2-128 | Ag | Au | Tl | Zn | F | K |
| --- | --- | --- | --- | --- | --- | --- | --- |
| 300 | 36% | 55% | 31% | 32% | 33% | 35% | 44% |
| 600 | 57% | 80% | 43% | 49% | 49% | 56% | 54% |

Texture, absorption, anomalous scattering and diffuse scattering are left out. Each ordering is periodic, so lines that come only from its order would be weaker, broader or absent in a disordered sample. In ordering F2-1 52% of the rms force at 600 K isn't harmonic, so its values at that temperature and above are rough. For Ag in ordering F2-1 50% of the rms force isn't harmonic at 300 K, so that element's motion is rough from there. In ordering F2-128 57% of the rms force at 600 K isn't harmonic, so its values at that temperature and above are rough. For Ag in ordering F2-128 55% of the rms force isn't harmonic at 300 K, so that element's motion is rough from there. No separate long-range electric term is added to the phonons, so the splitting of longitudinal from transverse optical modes is missing at Γ and rough near it.

## Local structure and the atoms' vibrations of polymorph F2

The phonons here are calculated in the learned interatomic potential that was used for the structure search.

Total scattering and X-ray absorption fine structure see distances between atoms, blurred by vibration. Neighbours tend to move together, so the blur is less than their separate motions would give. For two atoms joined by the unit vector d, the mean square relative displacement is σ² = d·U₁·d + d·U₂·d − 2⟨(d·u₁)(d·u₂)⟩, where U is an atom's own mean square displacement and the last term is summed over all the phonons with their phases.

Polymorph F2 is an ensemble of orderings. This covers ordering F2-1 (Cm, 60 atoms) and ordering F2-128 (P-1, 60 atoms), which stand for 52% and 45% of its weight at 300 K, each for itself and for any uncalculated orderings that are assigned to it.

### Ordering F2-1

The phonons are the learned potential's, from a supercell of 3420 atoms and a mesh of 8×8×4 wave vectors. Distances are those of its static structure, with no thermal expansion.

#### Near contacts

Each row is a set of contacts that symmetry makes equal, in the first shell of its two elements. Two elements are listed if their shortest distance is within 1.25 times the larger of their nearest-neighbour distances. A shell ends at the widest gap in their distances that begins within 1.35 times the shortest. σ² is in Å². The last column is the share of the two atoms' separate motion at 300 K that their moving together removes.

| Pair | Length (Å) | In the primitive cell | σ² at 20 K | σ² at 100 K | σ² at 200 K | σ² at 300 K | σ² at 450 K | σ² at 600 K | Correlation |
| --- | --- | --- | --- | --- | --- | --- | --- | --- | --- |
| K–F | 2.678 | 2 | 0.0072 | 0.0087 | 0.0133 | 0.0186 | 0.0271 | 0.0357 | 38% |
| K–F | 2.700 | 2 | 0.0071 | 0.0085 | 0.0129 | 0.0181 | 0.0262 | 0.0346 | 33% |
| K–F | 2.715 | 2 | 0.0072 | 0.0088 | 0.0135 | 0.0190 | 0.0276 | 0.0364 | 30% |
| K–F | 2.787 | 1 | 0.0090 | 0.0124 | 0.0206 | 0.0296 | 0.0435 | 0.0576 | 21% |
| K–F | 2.844 | 1 | 0.0085 | 0.0112 | 0.0183 | 0.0261 | 0.0383 | 0.0507 | 21% |
| K–F | 2.888 | 2 | 0.0094 | 0.0134 | 0.0225 | 0.0325 | 0.0479 | 0.0635 | 8% |
| K–F | 2.983 | 1 | 0.0091 | 0.0132 | 0.0223 | 0.0321 | 0.0473 | 0.0627 | −2% |
| K–F | 3.006 | 1 | 0.0093 | 0.0134 | 0.0225 | 0.0325 | 0.0479 | 0.0634 | 3% |
| Zn–F | 1.958 | 2 | 0.0029 | 0.0030 | 0.0035 | 0.0043 | 0.0058 | 0.0073 | 67% |
| Zn–F | 1.967 | 2 | 0.0030 | 0.0031 | 0.0036 | 0.0045 | 0.0061 | 0.0078 | 66% |
| Zn–F | 1.983 | 2 | 0.0029 | 0.0031 | 0.0037 | 0.0047 | 0.0063 | 0.0081 | 63% |
| Zn–F | 1.983 | 2 | 0.0030 | 0.0032 | 0.0039 | 0.0048 | 0.0066 | 0.0084 | 65% |
| Zn–F | 1.990 | 2 | 0.0031 | 0.0033 | 0.0040 | 0.0050 | 0.0068 | 0.0088 | 64% |
| Zn–F | 1.999 | 2 | 0.0031 | 0.0033 | 0.0040 | 0.0051 | 0.0070 | 0.0089 | 61% |
| Zn–F | 1.999 | 2 | 0.0031 | 0.0033 | 0.0040 | 0.0051 | 0.0070 | 0.0089 | 60% |
| Zn–F | 2.000 | 2 | 0.0032 | 0.0034 | 0.0041 | 0.0052 | 0.0072 | 0.0092 | 61% |
| Zn–F | 2.000 | 2 | 0.0031 | 0.0033 | 0.0041 | 0.0051 | 0.0070 | 0.0090 | 63% |
| Zn–F | 2.001 | 2 | 0.0032 | 0.0034 | 0.0042 | 0.0053 | 0.0073 | 0.0094 | 67% |
| Zn–F | 2.001 | 2 | 0.0032 | 0.0034 | 0.0042 | 0.0053 | 0.0073 | 0.0093 | 61% |
| Zn–F | 2.002 | 2 | 0.0032 | 0.0034 | 0.0042 | 0.0053 | 0.0072 | 0.0093 | 63% |
| Zn–F | 2.005 | 2 | 0.0032 | 0.0034 | 0.0043 | 0.0054 | 0.0075 | 0.0096 | 62% |
| Zn–F | 2.005 | 2 | 0.0032 | 0.0034 | 0.0042 | 0.0053 | 0.0073 | 0.0093 | 62% |
| Zn–F | 2.011 | 2 | 0.0033 | 0.0035 | 0.0044 | 0.0056 | 0.0078 | 0.0100 | 65% |
| Zn–F | 2.012 | 2 | 0.0032 | 0.0034 | 0.0043 | 0.0055 | 0.0075 | 0.0097 | 58% |
| Zn–F | 2.017 | 2 | 0.0033 | 0.0036 | 0.0045 | 0.0058 | 0.0079 | 0.0102 | 64% |
| Zn–F | 2.023 | 2 | 0.0033 | 0.0036 | 0.0045 | 0.0059 | 0.0081 | 0.0104 | 62% |
| Zn–F | 2.026 | 2 | 0.0033 | 0.0036 | 0.0046 | 0.0059 | 0.0081 | 0.0105 | 59% |
| Zn–F | 2.029 | 2 | 0.0034 | 0.0037 | 0.0047 | 0.0061 | 0.0084 | 0.0109 | 59% |
| Zn–F | 2.032 | 2 | 0.0035 | 0.0038 | 0.0048 | 0.0063 | 0.0087 | 0.0113 | 58% |
| Zn–F | 2.038 | 2 | 0.0035 | 0.0038 | 0.0048 | 0.0062 | 0.0086 | 0.0112 | 57% |
| Zn–F | 2.046 | 2 | 0.0035 | 0.0038 | 0.0049 | 0.0064 | 0.0090 | 0.0116 | 58% |
| Zn–F | 2.046 | 2 | 0.0036 | 0.0039 | 0.0051 | 0.0066 | 0.0092 | 0.0120 | 56% |
| Zn–F | 2.048 | 2 | 0.0037 | 0.0040 | 0.0052 | 0.0068 | 0.0095 | 0.0123 | 56% |
| Zn–F | 2.049 | 2 | 0.0038 | 0.0041 | 0.0053 | 0.0070 | 0.0098 | 0.0127 | 55% |
| Zn–F | 2.061 | 2 | 0.0039 | 0.0042 | 0.0056 | 0.0074 | 0.0103 | 0.0134 | 53% |
| Zn–F | 2.062 | 2 | 0.0037 | 0.0041 | 0.0054 | 0.0071 | 0.0099 | 0.0129 | 51% |
| Zn–F | 2.064 | 2 | 0.0037 | 0.0042 | 0.0055 | 0.0073 | 0.0103 | 0.0133 | 51% |
| Zn–F | 2.065 | 2 | 0.0037 | 0.0041 | 0.0054 | 0.0071 | 0.0100 | 0.0129 | 54% |
| Zn–F | 2.108 | 2 | 0.0043 | 0.0048 | 0.0066 | 0.0089 | 0.0127 | 0.0166 | 50% |
| Zn–F | 2.115 | 2 | 0.0043 | 0.0049 | 0.0068 | 0.0091 | 0.0130 | 0.0170 | 47% |
| Zn–F | 2.130 | 2 | 0.0045 | 0.0052 | 0.0073 | 0.0099 | 0.0142 | 0.0185 | 44% |
| Zn–F | 2.138 | 2 | 0.0047 | 0.0054 | 0.0076 | 0.0104 | 0.0149 | 0.0195 | 44% |
| Zn–F | 2.146 | 2 | 0.0047 | 0.0056 | 0.0080 | 0.0109 | 0.0157 | 0.0205 | 41% |
| Zn–F | 2.155 | 2 | 0.0049 | 0.0057 | 0.0082 | 0.0113 | 0.0162 | 0.0213 | 39% |
| Ag–F | 2.440 | 2 | 0.0053 | 0.0064 | 0.0097 | 0.0136 | 0.0198 | 0.0261 | 52% |
| Ag–F | 2.442 | 2 | 0.0054 | 0.0066 | 0.0101 | 0.0141 | 0.0205 | 0.0271 | 52% |
| Ag–F | 2.446 | 2 | 0.0053 | 0.0066 | 0.0101 | 0.0142 | 0.0206 | 0.0272 | 46% |
| Ag–F | 2.446 | 2 | 0.0054 | 0.0067 | 0.0103 | 0.0145 | 0.0210 | 0.0277 | 51% |
| Ag–F | 2.451 | 2 | 0.0054 | 0.0068 | 0.0105 | 0.0148 | 0.0215 | 0.0284 | 45% |
| Ag–F | 2.457 | 2 | 0.0055 | 0.0069 | 0.0107 | 0.0151 | 0.0220 | 0.0291 | 50% |
| Ag–F | 2.460 | 2 | 0.0056 | 0.0071 | 0.0110 | 0.0154 | 0.0225 | 0.0297 | 49% |
| Ag–F | 2.463 | 2 | 0.0055 | 0.0070 | 0.0108 | 0.0152 | 0.0221 | 0.0291 | 49% |
| Ag–F | 2.467 | 2 | 0.0056 | 0.0071 | 0.0111 | 0.0156 | 0.0228 | 0.0300 | 46% |
| Ag–F | 2.475 | 2 | 0.0057 | 0.0073 | 0.0114 | 0.0161 | 0.0235 | 0.0311 | 45% |
| Ag–F | 2.502 | 1 | 0.0063 | 0.0087 | 0.0142 | 0.0203 | 0.0298 | 0.0394 | 38% |
| Ag–F | 2.503 | 1 | 0.0066 | 0.0092 | 0.0152 | 0.0218 | 0.0320 | 0.0423 | 39% |
| Ag–F | 2.546 | 2 | 0.0065 | 0.0090 | 0.0147 | 0.0210 | 0.0309 | 0.0409 | 33% |
| Ag–F | 2.554 | 1 | 0.0071 | 0.0105 | 0.0176 | 0.0254 | 0.0374 | 0.0496 | 30% |
| Ag–F | 2.557 | 2 | 0.0066 | 0.0092 | 0.0152 | 0.0217 | 0.0319 | 0.0423 | 31% |
| Ag–F | 2.579 | 1 | 0.0076 | 0.0118 | 0.0203 | 0.0295 | 0.0436 | 0.0578 | 25% |
| Ag–F | 2.706 | 1 | 0.0091 | 0.0167 | 0.0301 | 0.0441 | 0.0655 | 0.0870 | 3% |
| Ag–F | 2.727 | 1 | 0.0083 | 0.0150 | 0.0266 | 0.0389 | 0.0577 | 0.0766 | 9% |
| Ag–F | 2.728 | 1 | 0.0080 | 0.0137 | 0.0241 | 0.0351 | 0.0520 | 0.0690 | 16% |
| Ag–F | 2.755 | 1 | 0.0078 | 0.0132 | 0.0230 | 0.0336 | 0.0496 | 0.0659 | 16% |
| Ag–F | 2.767 | 1 | 0.0082 | 0.0144 | 0.0254 | 0.0372 | 0.0551 | 0.0731 | 7% |
| Ag–F | 2.795 | 1 | 0.0101 | 0.0198 | 0.0362 | 0.0532 | 0.0792 | 0.1052 | −8% |
| Ag–F | 2.827 | 2 | 0.0098 | 0.0202 | 0.0370 | 0.0545 | 0.0811 | 0.1077 | −3% |
| Ag–F | 2.827 | 1 | 0.0093 | 0.0189 | 0.0344 | 0.0505 | 0.0751 | 0.0998 | −4% |
| Ag–F | 2.831 | 2 | 0.0096 | 0.0195 | 0.0357 | 0.0526 | 0.0782 | 0.1039 | −1% |
| Ag–F | 2.838 | 2 | 0.0086 | 0.0159 | 0.0285 | 0.0418 | 0.0620 | 0.0824 | 4% |
| Ag–F | 2.838 | 1 | 0.0077 | 0.0125 | 0.0217 | 0.0316 | 0.0467 | 0.0619 | 11% |
| Ag–F | 2.844 | 2 | 0.0094 | 0.0184 | 0.0335 | 0.0492 | 0.0731 | 0.0972 | −4% |
| Ag–F | 2.852 | 1 | 0.0079 | 0.0131 | 0.0229 | 0.0333 | 0.0493 | 0.0654 | 9% |
| Ag–F | 2.879 | 1 | 0.0086 | 0.0165 | 0.0297 | 0.0436 | 0.0647 | 0.0859 | −1% |
| Ag–F | 2.903 | 2 | 0.0088 | 0.0172 | 0.0312 | 0.0458 | 0.0680 | 0.0903 | 1% |
| Ag–F | 2.908 | 2 | 0.0104 | 0.0219 | 0.0405 | 0.0597 | 0.0889 | 0.1183 | −10% |
| Ag–F | 2.912 | 1 | 0.0090 | 0.0183 | 0.0332 | 0.0489 | 0.0726 | 0.0965 | −4% |
| Ag–F | 2.916 | 1 | 0.0081 | 0.0137 | 0.0240 | 0.0351 | 0.0519 | 0.0689 | 7% |
| Ag–F | 2.952 | 1 | 0.0087 | 0.0177 | 0.0322 | 0.0473 | 0.0703 | 0.0934 | −4% |
| Ag–F | 3.013 | 1 | 0.0087 | 0.0153 | 0.0273 | 0.0400 | 0.0593 | 0.0787 | 3% |
| Au–F | 2.115 | 1 | 0.0029 | 0.0030 | 0.0037 | 0.0048 | 0.0065 | 0.0084 | 75% |
| Au–F | 2.119 | 1 | 0.0029 | 0.0031 | 0.0038 | 0.0049 | 0.0067 | 0.0086 | 75% |
| Au–F | 2.131 | 1 | 0.0031 | 0.0033 | 0.0042 | 0.0055 | 0.0077 | 0.0099 | 72% |
| Au–F | 2.144 | 1 | 0.0032 | 0.0035 | 0.0045 | 0.0059 | 0.0082 | 0.0107 | 72% |
| Au–F | 2.152 | 1 | 0.0033 | 0.0036 | 0.0048 | 0.0064 | 0.0090 | 0.0117 | 68% |
| Au–F | 2.158 | 1 | 0.0034 | 0.0037 | 0.0050 | 0.0066 | 0.0093 | 0.0120 | 70% |
| Tl–F | 2.746 | 2 | 0.0061 | 0.0084 | 0.0137 | 0.0197 | 0.0289 | 0.0382 | 33% |
| Tl–F | 2.754 | 2 | 0.0057 | 0.0076 | 0.0123 | 0.0175 | 0.0256 | 0.0339 | 31% |
| Tl–F | 2.763 | 2 | 0.0058 | 0.0077 | 0.0124 | 0.0176 | 0.0258 | 0.0341 | 32% |
| Tl–F | 2.763 | 2 | 0.0058 | 0.0078 | 0.0126 | 0.0179 | 0.0262 | 0.0347 | 31% |
| Tl–F | 2.777 | 2 | 0.0058 | 0.0079 | 0.0128 | 0.0183 | 0.0268 | 0.0354 | 29% |
| Tl–F | 2.843 | 2 | 0.0068 | 0.0101 | 0.0172 | 0.0248 | 0.0366 | 0.0485 | 22% |
| Tl–F | 2.869 | 2 | 0.0070 | 0.0105 | 0.0180 | 0.0260 | 0.0384 | 0.0509 | 20% |
| Tl–F | 2.890 | 1 | 0.0070 | 0.0106 | 0.0181 | 0.0262 | 0.0387 | 0.0513 | 19% |
| Tl–F | 2.936 | 1 | 0.0064 | 0.0093 | 0.0155 | 0.0223 | 0.0328 | 0.0434 | 26% |
| Tl–F | 2.946 | 2 | 0.0071 | 0.0108 | 0.0184 | 0.0267 | 0.0395 | 0.0523 | 15% |
| Tl–F | 2.949 | 1 | 0.0065 | 0.0097 | 0.0163 | 0.0235 | 0.0346 | 0.0458 | 22% |
| Tl–F | 2.954 | 1 | 0.0066 | 0.0098 | 0.0166 | 0.0239 | 0.0352 | 0.0467 | 21% |
| Tl–F | 2.962 | 1 | 0.0066 | 0.0104 | 0.0177 | 0.0257 | 0.0379 | 0.0502 | 9% |
| Tl–F | 2.965 | 1 | 0.0070 | 0.0110 | 0.0190 | 0.0275 | 0.0406 | 0.0539 | 12% |
| Tl–F | 2.967 | 1 | 0.0069 | 0.0108 | 0.0184 | 0.0267 | 0.0395 | 0.0523 | 11% |
| Tl–F | 3.030 | 1 | 0.0068 | 0.0106 | 0.0181 | 0.0262 | 0.0386 | 0.0512 | 14% |
| Tl–Zn | 3.411 | 2 | 0.0027 | 0.0045 | 0.0079 | 0.0116 | 0.0171 | 0.0227 | 37% |
| Tl–Zn | 3.426 | 2 | 0.0026 | 0.0045 | 0.0079 | 0.0116 | 0.0172 | 0.0228 | 37% |
| Tl–Zn | 3.428 | 2 | 0.0026 | 0.0045 | 0.0079 | 0.0115 | 0.0171 | 0.0226 | 37% |
| Tl–Zn | 3.435 | 2 | 0.0026 | 0.0044 | 0.0076 | 0.0111 | 0.0165 | 0.0219 | 38% |
| Tl–Zn | 3.489 | 2 | 0.0027 | 0.0047 | 0.0083 | 0.0121 | 0.0179 | 0.0237 | 36% |
| Tl–Zn | 3.500 | 2 | 0.0027 | 0.0046 | 0.0081 | 0.0118 | 0.0175 | 0.0232 | 36% |
| Tl–Zn | 3.504 | 2 | 0.0027 | 0.0046 | 0.0081 | 0.0119 | 0.0176 | 0.0233 | 36% |
| Tl–Zn | 3.513 | 2 | 0.0026 | 0.0045 | 0.0080 | 0.0116 | 0.0172 | 0.0228 | 37% |

Where a shell is narrow, a measurement sees its thermal σ² and the static variance of its lengths added together. By kind, and split at any gap of over 0.2 Å, these are:

| Pair | Contacts in the primitive cell | Mean length (Å) | Static variance (Å²) | Thermal σ² at 20 K (Å²) | At 300 K | Range of lengths (Å) | Range of σ² at 300 K |
| --- | --- | --- | --- | --- | --- | --- | --- |
| K–F | 12 | 2.799 | 0.0131 | 0.0081 | 0.0247 | 2.678 to 3.006 | 0.0181 to 0.0325 |
| Zn–F | 72 | 2.037 | 0.0025 | 0.0035 | 0.0065 | 1.958 to 2.155 | 0.0043 to 0.0113 |
| Ag–F | 54 | 2.656 | 0.0366 | 0.0073 | 0.0307 | 2.440 to 3.013 | 0.0136 to 0.0597 |
| Au–F | 6 | 2.137 | 0.0003 | 0.0031 | 0.0057 | 2.115 to 2.158 | 0.0048 to 0.0066 |
| Tl–F | 24 | 2.857 | 0.0084 | 0.0064 | 0.0225 | 2.746 to 3.030 | 0.0175 to 0.0275 |
| Tl–Zn | 16 | 3.463 | 0.0015 | 0.0026 | 0.0116 | 3.411 to 3.513 | 0.0111 to 0.0121 |

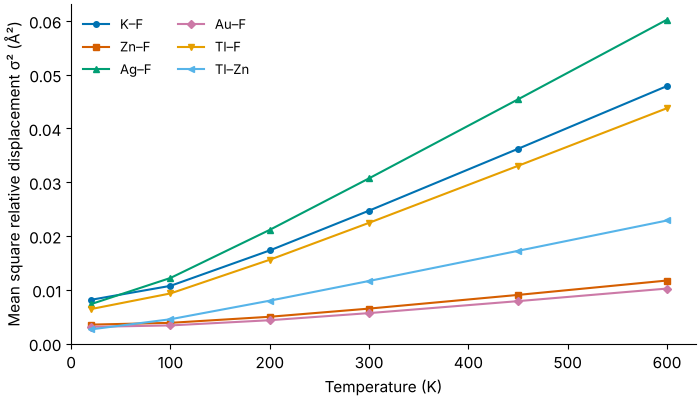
The mean σ² of each kind of near contact in ordering F2-1. A stiff bond has a small value that rises slowly.

#### Pair distribution

Every pair within 13.5 Å adds a Gaussian of variance σ² at its distance. With ρᵢⱼ(r) the pairs of two elements per Å and per atom, each counted from both of its atoms, ρ the atoms per Å³ and w an element's weight, G(r) = Σ wᵢ·wⱼ·ρᵢⱼ(r)/(⟨w⟩²·r) − 4πr·ρ. Here ρ = 1/12.675. For X-rays w is taken as the atomic number, and for neutrons it is the natural element's scattering length in pymatgen's table. At 300 K, in 1/Å²:

| r (Å) | X-rays | neutrons |
| --- | --- | --- |
| 1.20 | −1.19 | −1.19 |
| 1.30 | −1.29 | −1.29 |
| 1.40 | −1.39 | −1.39 |
| 1.50 | −1.49 | −1.49 |
| 1.60 | −1.59 | −1.59 |
| 1.70 | −1.68 | −1.68 |
| 1.80 | −1.72 | −1.67 |
| 1.90 | −0.91 | −0.09 |
| 2.00 | 0.82 | 3.06 |
| 2.10 | 0.25 | 1.66 |
| 2.20 | −1.14 | −0.73 |
| 2.30 | −1.68 | −1.50 |
| 2.40 | −1.44 | −1.21 |
| 2.50 | −1.21 | −0.80 |
| 2.60 | −1.01 | 0.00 |
| 2.70 | −0.55 | 1.70 |
| 2.80 | −0.18 | 3.14 |
| 2.90 | −0.25 | 3.05 |
| 3.00 | −0.69 | 1.69 |
| 3.10 | −1.12 | 0.08 |
| 3.20 | −0.57 | −0.76 |
| 3.30 | 2.29 | −0.33 |
| 3.40 | 5.98 | 0.56 |
| 3.50 | 5.60 | 0.18 |
| 3.60 | 1.66 | −1.36 |
| 3.70 | −0.94 | −2.48 |
| 3.80 | −0.46 | −2.45 |
| 3.90 | 1.98 | −1.19 |
| 4.00 | 3.15 | 0.09 |
| 4.10 | 1.66 | 0.34 |
| 4.20 | −0.46 | 0.08 |
| 4.30 | −1.92 | −0.32 |
| 4.40 | −2.50 | −0.46 |
| 4.50 | −2.24 | 0.04 |
| 4.60 | −1.48 | 0.99 |
| 4.70 | −0.74 | 1.88 |
| 4.80 | −0.28 | 2.50 |
| 4.90 | −0.41 | 2.35 |
| 5.00 | −1.36 | 1.05 |
| 5.10 | −2.61 | −0.78 |
| 5.20 | −3.32 | −2.10 |
| 5.30 | −3.08 | −2.57 |
| 5.40 | −1.66 | −2.15 |
| 5.50 | 1.07 | −0.79 |
| 5.60 | 3.81 | 0.79 |
| 5.70 | 3.94 | 1.33 |
| 5.80 | 1.44 | 0.97 |
| 5.90 | −0.83 | 0.86 |
| 6.00 | −1.94 | 0.64 |
| 6.10 | −2.60 | −0.25 |
| 6.20 | −2.94 | −1.32 |
| 6.30 | −2.20 | −1.69 |
| 6.40 | 0.58 | −0.97 |
| 6.50 | 5.01 | 0.44 |
| 6.60 | 8.16 | 1.46 |
| 6.70 | 7.48 | 1.34 |
| 6.80 | 4.74 | 0.73 |
| 6.90 | 2.44 | 0.41 |
| 7.00 | 0.52 | 0.27 |
| 7.10 | −1.22 | 0.15 |
| 7.20 | −2.29 | 0.19 |
| 7.30 | −2.77 | 0.29 |
| 7.40 | −3.10 | 0.10 |
| 7.50 | −3.45 | −0.49 |
| 7.60 | −3.63 | −1.12 |
| 7.70 | −3.37 | −1.38 |
| 7.80 | −2.65 | −1.14 |
| 7.90 | −2.08 | −0.89 |
| 8.00 | −2.25 | −0.96 |

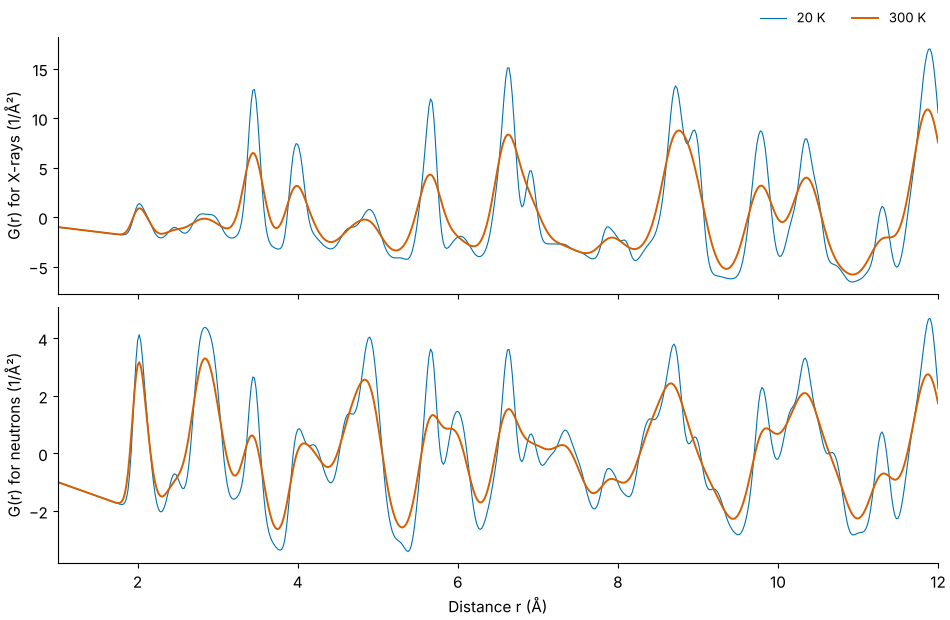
The reduced pair distribution function of ordering F2-1 at 20 and 300 K, weighted for X-rays and for neutrons. The peaks' widths come from harmonic vibration alone, with no instrument's blur.

#### Kinetic energies and isotopes

An atom's kinetic energy K is half of its share of every mode's energy, and its mean force constant is its mass times its mean square angular frequency. K exceeds the classical 3kT/2 by an amount that, when hot, goes as the force constant over the mass, so among one element's sites the stiffest draws the heavy isotopes most. Modes too soft to count elsewhere are given their classical energy here. For a nominal isotope one unit heavier than the element's mean mass m, whether or not it has one, ln β = (K/kT − 3/2)/(m + 1), to first order in the mass. For the first site below at 300 K that is (44.324/25.852 − 1.5)/(19.00 + 1) = 10.73×10⁻³. Between two phases at equilibrium the difference of their 1000 ln β is the vibrational part of the fractionation, per thousand. In the heaviest elements the nucleus's size matters more.

| Element | Atoms | Nearest neighbour (Å) | K at 20 K (meV) | K at 300 K | K at 600 K | Force constant (N/m) | 1000 ln β at 300 K | At 600 K |
| --- | --- | --- | --- | --- | --- | --- | --- | --- |
| F | 2 | 2.000 | 23.551 | 44.324 | 80.435 | 88 | 10.73 | 2.78 |
| F | 2 | 2.032 | 23.271 | 44.135 | 80.329 | 85 | 10.36 | 2.68 |
| F | 2 | 1.983 | 25.186 | 45.287 | 80.966 | 104 | 12.59 | 3.30 |
| F | 2 | 2.049 | 22.666 | 43.773 | 80.134 | 79 | 9.66 | 2.49 |
| F | 1 | 2.131 | 24.393 | 44.378 | 80.444 | 88 | 10.83 | 2.79 |
| F | 1 | 2.029 | 23.858 | 44.463 | 80.509 | 90 | 11.00 | 2.86 |
| F | 2 | 1.967 | 24.764 | 44.816 | 80.698 | 96 | 11.68 | 3.04 |
| F | 2 | 2.000 | 25.430 | 45.182 | 80.897 | 102 | 12.39 | 3.23 |
| F | 2 | 1.958 | 25.551 | 45.246 | 80.932 | 103 | 12.51 | 3.26 |
| F | 2 | 1.990 | 24.706 | 44.767 | 80.669 | 95 | 11.58 | 3.01 |
| F | 1 | 2.023 | 23.521 | 44.400 | 80.481 | 89 | 10.87 | 2.83 |
| F | 1 | 2.001 | 24.276 | 44.902 | 80.756 | 98 | 11.85 | 3.09 |
| F | 2 | 1.999 | 24.385 | 44.832 | 80.715 | 97 | 11.71 | 3.06 |
| F | 2 | 2.001 | 23.483 | 44.293 | 80.418 | 87 | 10.67 | 2.77 |
| F | 1 | 2.115 | 24.603 | 44.529 | 80.525 | 90 | 11.12 | 2.87 |
| F | 1 | 2.115 | 24.465 | 44.434 | 80.475 | 89 | 10.94 | 2.82 |
| F | 2 | 1.983 | 24.965 | 44.942 | 80.766 | 98 | 11.92 | 3.10 |
| F | 2 | 2.005 | 24.841 | 44.885 | 80.736 | 97 | 11.81 | 3.08 |
| F | 1 | 2.130 | 24.580 | 44.455 | 80.484 | 89 | 10.98 | 2.83 |
| F | 1 | 2.119 | 24.653 | 44.516 | 80.518 | 90 | 11.10 | 2.86 |
| F | 1 | 2.017 | 23.566 | 44.471 | 80.521 | 91 | 11.01 | 2.87 |
| F | 1 | 2.011 | 23.632 | 44.542 | 80.560 | 92 | 11.15 | 2.91 |
| F | 1 | 2.108 | 24.789 | 44.619 | 80.573 | 92 | 11.30 | 2.92 |
| F | 1 | 2.046 | 22.983 | 44.007 | 80.263 | 83 | 10.11 | 2.62 |
| K | 1 | 2.678 | 13.937 | 40.578 | 78.465 | 57 | 1.74 | 0.44 |
| Zn | 2 | 1.958 | 17.528 | 41.941 | 79.179 | 170 | 1.84 | 0.47 |
| Zn | 2 | 1.999 | 18.130 | 42.078 | 79.247 | 177 | 1.92 | 0.49 |
| Zn | 2 | 1.990 | 17.749 | 41.949 | 79.180 | 170 | 1.85 | 0.47 |
| Zn | 2 | 2.001 | 17.972 | 42.014 | 79.213 | 173 | 1.89 | 0.48 |
| Zn | 2 | 1.983 | 17.510 | 41.861 | 79.133 | 165 | 1.80 | 0.46 |
| Zn | 2 | 1.983 | 18.044 | 42.041 | 79.227 | 175 | 1.90 | 0.49 |
| Ag | 1 | 2.442 | 7.316 | 39.376 | 77.857 | 52 | 0.21 | 0.05 |
| Ag | 1 | 2.451 | 7.494 | 39.361 | 77.850 | 50 | 0.21 | 0.05 |
| Ag | 1 | 2.446 | 7.178 | 39.353 | 77.846 | 50 | 0.20 | 0.05 |
| Ag | 1 | 2.446 | 7.616 | 39.377 | 77.858 | 52 | 0.21 | 0.05 |
| Ag | 1 | 2.440 | 7.427 | 39.386 | 77.862 | 53 | 0.22 | 0.05 |
| Ag | 1 | 2.467 | 7.330 | 39.348 | 77.843 | 49 | 0.20 | 0.05 |
| Au | 1 | 2.152 | 7.495 | 39.539 | 77.944 | 122 | 0.15 | 0.04 |
| Au | 1 | 2.115 | 7.606 | 39.613 | 77.984 | 135 | 0.16 | 0.04 |
| Au | 1 | 2.131 | 7.421 | 39.552 | 77.952 | 125 | 0.15 | 0.04 |
| Tl | 1 | 2.754 | 6.236 | 39.159 | 77.747 | 62 | 0.07 | 0.02 |
| Tl | 1 | 2.746 | 6.299 | 39.169 | 77.753 | 64 | 0.07 | 0.02 |

### Ordering F2-128

The phonons are the learned potential's, from a supercell of 2940 atoms and a mesh of 8×8×4 wave vectors. Distances are those of its static structure, with no thermal expansion.

#### Near contacts

Each row is a set of contacts that symmetry makes equal, in the first shell of its two elements. Two elements are listed if their shortest distance is within 1.25 times the larger of their nearest-neighbour distances. A shell ends at the widest gap in their distances that begins within 1.35 times the shortest. σ² is in Å². The last column is the share of the two atoms' separate motion at 300 K that their moving together removes.

| Pair | Length (Å) | In the primitive cell | σ² at 20 K | σ² at 100 K | σ² at 200 K | σ² at 300 K | σ² at 450 K | σ² at 600 K | Correlation |
| --- | --- | --- | --- | --- | --- | --- | --- | --- | --- |
| K–F | 2.679 | 2 | 0.0069 | 0.0083 | 0.0125 | 0.0175 | 0.0254 | 0.0334 | 34% |
| K–F | 2.741 | 2 | 0.0079 | 0.0102 | 0.0163 | 0.0232 | 0.0339 | 0.0448 | 26% |
| K–F | 2.795 | 2 | 0.0089 | 0.0124 | 0.0206 | 0.0297 | 0.0437 | 0.0578 | 15% |
| K–F | 2.799 | 2 | 0.0078 | 0.0099 | 0.0156 | 0.0222 | 0.0324 | 0.0428 | 23% |
| K–F | 2.867 | 2 | 0.0096 | 0.0137 | 0.0231 | 0.0334 | 0.0492 | 0.0652 | 12% |
| K–F | 2.897 | 2 | 0.0090 | 0.0124 | 0.0205 | 0.0295 | 0.0434 | 0.0575 | 14% |
| Zn–F | 1.977 | 2 | 0.0029 | 0.0030 | 0.0036 | 0.0045 | 0.0061 | 0.0078 | 64% |
| Zn–F | 1.985 | 2 | 0.0030 | 0.0032 | 0.0038 | 0.0048 | 0.0065 | 0.0083 | 67% |
| Zn–F | 1.987 | 2 | 0.0030 | 0.0032 | 0.0039 | 0.0049 | 0.0066 | 0.0085 | 64% |
| Zn–F | 1.991 | 2 | 0.0031 | 0.0033 | 0.0040 | 0.0050 | 0.0068 | 0.0087 | 64% |
| Zn–F | 2.000 | 2 | 0.0032 | 0.0034 | 0.0041 | 0.0052 | 0.0071 | 0.0091 | 65% |
| Zn–F | 2.002 | 2 | 0.0032 | 0.0034 | 0.0042 | 0.0053 | 0.0072 | 0.0093 | 62% |
| Zn–F | 2.002 | 2 | 0.0031 | 0.0033 | 0.0041 | 0.0052 | 0.0070 | 0.0090 | 61% |
| Zn–F | 2.003 | 2 | 0.0032 | 0.0034 | 0.0042 | 0.0054 | 0.0073 | 0.0095 | 60% |
| Zn–F | 2.004 | 2 | 0.0032 | 0.0034 | 0.0041 | 0.0053 | 0.0072 | 0.0092 | 61% |
| Zn–F | 2.005 | 2 | 0.0032 | 0.0034 | 0.0042 | 0.0054 | 0.0074 | 0.0095 | 60% |
| Zn–F | 2.005 | 2 | 0.0032 | 0.0034 | 0.0043 | 0.0055 | 0.0075 | 0.0097 | 60% |
| Zn–F | 2.013 | 2 | 0.0034 | 0.0036 | 0.0044 | 0.0057 | 0.0078 | 0.0101 | 64% |
| Zn–F | 2.014 | 2 | 0.0033 | 0.0035 | 0.0044 | 0.0057 | 0.0078 | 0.0101 | 60% |
| Zn–F | 2.018 | 2 | 0.0033 | 0.0036 | 0.0045 | 0.0057 | 0.0079 | 0.0102 | 59% |
| Zn–F | 2.022 | 2 | 0.0034 | 0.0036 | 0.0045 | 0.0058 | 0.0081 | 0.0104 | 59% |
| Zn–F | 2.025 | 2 | 0.0032 | 0.0035 | 0.0044 | 0.0057 | 0.0079 | 0.0102 | 59% |
| Zn–F | 2.026 | 2 | 0.0034 | 0.0037 | 0.0047 | 0.0060 | 0.0083 | 0.0108 | 57% |
| Zn–F | 2.027 | 2 | 0.0034 | 0.0037 | 0.0047 | 0.0061 | 0.0084 | 0.0108 | 63% |
| Zn–F | 2.029 | 2 | 0.0033 | 0.0036 | 0.0045 | 0.0059 | 0.0081 | 0.0104 | 58% |
| Zn–F | 2.031 | 2 | 0.0034 | 0.0037 | 0.0047 | 0.0061 | 0.0084 | 0.0108 | 57% |
| Zn–F | 2.032 | 2 | 0.0034 | 0.0037 | 0.0048 | 0.0062 | 0.0086 | 0.0111 | 63% |
| Zn–F | 2.034 | 2 | 0.0034 | 0.0036 | 0.0046 | 0.0060 | 0.0083 | 0.0107 | 58% |
| Zn–F | 2.034 | 2 | 0.0035 | 0.0038 | 0.0049 | 0.0063 | 0.0087 | 0.0113 | 58% |
| Zn–F | 2.036 | 2 | 0.0035 | 0.0038 | 0.0048 | 0.0063 | 0.0087 | 0.0113 | 56% |
| Zn–F | 2.041 | 2 | 0.0037 | 0.0040 | 0.0051 | 0.0066 | 0.0092 | 0.0120 | 58% |
| Zn–F | 2.041 | 2 | 0.0035 | 0.0038 | 0.0049 | 0.0064 | 0.0089 | 0.0115 | 57% |
| Zn–F | 2.044 | 2 | 0.0036 | 0.0039 | 0.0051 | 0.0066 | 0.0092 | 0.0120 | 56% |
| Zn–F | 2.045 | 2 | 0.0035 | 0.0039 | 0.0050 | 0.0065 | 0.0090 | 0.0117 | 56% |
| Zn–F | 2.045 | 2 | 0.0036 | 0.0039 | 0.0050 | 0.0066 | 0.0092 | 0.0119 | 56% |
| Zn–F | 2.049 | 2 | 0.0037 | 0.0040 | 0.0052 | 0.0068 | 0.0095 | 0.0124 | 56% |
| Zn–F | 2.070 | 2 | 0.0039 | 0.0043 | 0.0057 | 0.0075 | 0.0106 | 0.0138 | 50% |
| Zn–F | 2.074 | 2 | 0.0039 | 0.0044 | 0.0059 | 0.0078 | 0.0109 | 0.0142 | 52% |
| Zn–F | 2.087 | 2 | 0.0041 | 0.0045 | 0.0061 | 0.0081 | 0.0115 | 0.0150 | 51% |
| Zn–F | 2.101 | 2 | 0.0041 | 0.0047 | 0.0064 | 0.0087 | 0.0123 | 0.0160 | 47% |
| Zn–F | 2.183 | 2 | 0.0050 | 0.0062 | 0.0092 | 0.0127 | 0.0184 | 0.0241 | 32% |
| Zn–F | 2.190 | 2 | 0.0050 | 0.0062 | 0.0093 | 0.0130 | 0.0187 | 0.0246 | 28% |
| Ag–F | 2.429 | 2 | 0.0052 | 0.0064 | 0.0098 | 0.0137 | 0.0198 | 0.0261 | 50% |
| Ag–F | 2.432 | 2 | 0.0053 | 0.0065 | 0.0098 | 0.0137 | 0.0199 | 0.0262 | 52% |
| Ag–F | 2.434 | 2 | 0.0053 | 0.0065 | 0.0099 | 0.0139 | 0.0202 | 0.0266 | 52% |
| Ag–F | 2.435 | 2 | 0.0053 | 0.0064 | 0.0098 | 0.0137 | 0.0198 | 0.0261 | 52% |
| Ag–F | 2.440 | 2 | 0.0051 | 0.0063 | 0.0095 | 0.0133 | 0.0192 | 0.0253 | 50% |
| Ag–F | 2.443 | 2 | 0.0054 | 0.0067 | 0.0104 | 0.0146 | 0.0212 | 0.0279 | 47% |
| Ag–F | 2.444 | 2 | 0.0052 | 0.0064 | 0.0096 | 0.0135 | 0.0195 | 0.0257 | 50% |
| Ag–F | 2.448 | 2 | 0.0055 | 0.0068 | 0.0106 | 0.0149 | 0.0216 | 0.0285 | 49% |
| Ag–F | 2.460 | 2 | 0.0057 | 0.0071 | 0.0111 | 0.0156 | 0.0227 | 0.0300 | 49% |
| Ag–F | 2.469 | 2 | 0.0057 | 0.0073 | 0.0115 | 0.0163 | 0.0238 | 0.0314 | 46% |
| Ag–F | 2.475 | 2 | 0.0060 | 0.0077 | 0.0122 | 0.0174 | 0.0254 | 0.0335 | 48% |
| Ag–F | 2.491 | 2 | 0.0061 | 0.0080 | 0.0127 | 0.0181 | 0.0264 | 0.0349 | 43% |
| Au–F | 2.115 | 2 | 0.0029 | 0.0031 | 0.0038 | 0.0049 | 0.0068 | 0.0087 | 76% |
| Au–F | 2.162 | 2 | 0.0034 | 0.0038 | 0.0051 | 0.0068 | 0.0096 | 0.0125 | 68% |
| Au–F | 2.187 | 2 | 0.0037 | 0.0043 | 0.0061 | 0.0083 | 0.0118 | 0.0155 | 64% |
| Tl–F | 2.757 | 2 | 0.0059 | 0.0080 | 0.0131 | 0.0187 | 0.0274 | 0.0362 | 29% |
| Tl–F | 2.763 | 2 | 0.0060 | 0.0083 | 0.0135 | 0.0193 | 0.0284 | 0.0375 | 32% |
| Tl–F | 2.802 | 2 | 0.0064 | 0.0090 | 0.0150 | 0.0215 | 0.0317 | 0.0419 | 28% |
| Tl–F | 2.803 | 2 | 0.0064 | 0.0090 | 0.0149 | 0.0213 | 0.0314 | 0.0416 | 27% |
| Tl–F | 2.810 | 2 | 0.0061 | 0.0085 | 0.0139 | 0.0199 | 0.0292 | 0.0386 | 28% |
| Tl–F | 2.816 | 2 | 0.0061 | 0.0085 | 0.0140 | 0.0201 | 0.0295 | 0.0391 | 24% |
| Tl–F | 2.864 | 2 | 0.0067 | 0.0098 | 0.0164 | 0.0237 | 0.0349 | 0.0463 | 21% |
| Tl–F | 2.876 | 2 | 0.0070 | 0.0104 | 0.0177 | 0.0255 | 0.0377 | 0.0500 | 19% |
| Tl–F | 2.880 | 2 | 0.0058 | 0.0082 | 0.0134 | 0.0192 | 0.0282 | 0.0373 | 25% |
| Tl–F | 2.902 | 2 | 0.0070 | 0.0108 | 0.0185 | 0.0268 | 0.0395 | 0.0524 | 15% |
| Tl–F | 2.912 | 2 | 0.0070 | 0.0105 | 0.0178 | 0.0258 | 0.0381 | 0.0505 | 15% |
| Tl–F | 2.983 | 2 | 0.0071 | 0.0110 | 0.0189 | 0.0275 | 0.0406 | 0.0538 | 10% |
| Tl–Zn | 3.419 | 2 | 0.0026 | 0.0044 | 0.0077 | 0.0112 | 0.0165 | 0.0219 | 37% |
| Tl–Zn | 3.434 | 2 | 0.0026 | 0.0044 | 0.0078 | 0.0113 | 0.0168 | 0.0223 | 38% |
| Tl–Zn | 3.444 | 2 | 0.0026 | 0.0044 | 0.0078 | 0.0113 | 0.0167 | 0.0222 | 37% |
| Tl–Zn | 3.450 | 2 | 0.0026 | 0.0044 | 0.0078 | 0.0114 | 0.0168 | 0.0224 | 36% |
| Tl–Zn | 3.459 | 2 | 0.0027 | 0.0045 | 0.0080 | 0.0116 | 0.0172 | 0.0228 | 36% |
| Tl–Zn | 3.473 | 2 | 0.0026 | 0.0044 | 0.0077 | 0.0112 | 0.0165 | 0.0219 | 36% |
| Tl–Zn | 3.477 | 2 | 0.0026 | 0.0045 | 0.0079 | 0.0115 | 0.0170 | 0.0225 | 37% |
| Tl–Zn | 3.489 | 2 | 0.0026 | 0.0044 | 0.0076 | 0.0111 | 0.0165 | 0.0219 | 37% |

Where a shell is narrow, a measurement sees its thermal σ² and the static variance of its lengths added together. By kind, and split at any gap of over 0.2 Å, these are:

| Pair | Contacts in the primitive cell | Mean length (Å) | Static variance (Å²) | Thermal σ² at 20 K (Å²) | At 300 K | Range of lengths (Å) | Range of σ² at 300 K |
| --- | --- | --- | --- | --- | --- | --- | --- |
| K–F | 12 | 2.796 | 0.0053 | 0.0084 | 0.0259 | 2.679 to 2.897 | 0.0175 to 0.0334 |
| Zn–F | 72 | 2.035 | 0.0021 | 0.0035 | 0.0064 | 1.977 to 2.190 | 0.0045 to 0.0130 |
| Ag–F | 24 | 2.450 | 0.0004 | 0.0055 | 0.0149 | 2.429 to 2.491 | 0.0133 to 0.0181 |
| Au–F | 6 | 2.155 | 0.0009 | 0.0033 | 0.0067 | 2.115 to 2.187 | 0.0049 to 0.0083 |
| Tl–F | 24 | 2.847 | 0.0041 | 0.0065 | 0.0224 | 2.757 to 2.983 | 0.0187 to 0.0275 |
| Tl–Zn | 16 | 3.456 | 0.0005 | 0.0026 | 0.0113 | 3.419 to 3.489 | 0.0111 to 0.0116 |

#### Pair distribution

Every pair within 13.5 Å adds a Gaussian of variance σ² at its distance. With ρᵢⱼ(r) the pairs of two elements per Å and per atom, each counted from both of its atoms, ρ the atoms per Å³ and w an element's weight, G(r) = Σ wᵢ·wⱼ·ρᵢⱼ(r)/(⟨w⟩²·r) − 4πr·ρ. Here ρ = 1/12.671. For X-rays w is taken as the atomic number, and for neutrons it is the natural element's scattering length in pymatgen's table. At 300 K, in 1/Å²:

| r (Å) | X-rays | neutrons |
| --- | --- | --- |
| 1.20 | −1.19 | −1.19 |
| 1.30 | −1.29 | −1.29 |
| 1.40 | −1.39 | −1.39 |
| 1.50 | −1.49 | −1.49 |
| 1.60 | −1.59 | −1.59 |
| 1.70 | −1.69 | −1.68 |
| 1.80 | −1.73 | −1.69 |
| 1.90 | −0.96 | −0.19 |
| 2.00 | 0.90 | 3.22 |
| 2.10 | 0.22 | 1.69 |
| 2.20 | −1.19 | −0.85 |
| 2.30 | −1.59 | −1.41 |
| 2.40 | −1.40 | −1.16 |
| 2.50 | −1.28 | −0.89 |
| 2.60 | −1.10 | −0.14 |
| 2.70 | −0.50 | 1.76 |
| 2.80 | 0.03 | 3.47 |
| 2.90 | −0.11 | 3.24 |
| 3.00 | −0.77 | 1.51 |
| 3.10 | −1.26 | −0.19 |
| 3.20 | −0.59 | −0.87 |
| 3.30 | 2.35 | −0.31 |
| 3.40 | 5.92 | 0.62 |
| 3.50 | 5.46 | 0.24 |
| 3.60 | 1.62 | −1.31 |
| 3.70 | −0.95 | −2.49 |
| 3.80 | −0.56 | −2.57 |
| 3.90 | 2.05 | −1.29 |
| 4.00 | 3.55 | 0.22 |
| 4.10 | 1.69 | 0.32 |
| 4.20 | −0.64 | −0.06 |
| 4.30 | −1.96 | −0.36 |
| 4.40 | −2.47 | −0.51 |
| 4.50 | −2.30 | −0.05 |
| 4.60 | −1.59 | 1.12 |
| 4.70 | −0.72 | 2.38 |
| 4.80 | −0.19 | 2.96 |
| 4.90 | −0.42 | 2.34 |
| 5.00 | −1.37 | 0.73 |
| 5.10 | −2.50 | −1.05 |
| 5.20 | −3.26 | −2.27 |
| 5.30 | −3.21 | −2.65 |
| 5.40 | −1.77 | −2.11 |
| 5.50 | 1.26 | −0.71 |
| 5.60 | 4.13 | 0.75 |
| 5.70 | 3.93 | 1.09 |
| 5.80 | 1.27 | 0.80 |
| 5.90 | −0.76 | 1.16 |
| 6.00 | −1.70 | 1.25 |
| 6.10 | −2.61 | −0.09 |
| 6.20 | −3.22 | −1.65 |
| 6.30 | −2.60 | −2.17 |
| 6.40 | 0.46 | −1.28 |
| 6.50 | 5.78 | 0.64 |
| 6.60 | 9.19 | 1.98 |
| 6.70 | 7.55 | 1.58 |
| 6.80 | 3.93 | 0.55 |
| 6.90 | 1.48 | 0.14 |
| 7.00 | −0.10 | 0.23 |
| 7.10 | −1.33 | 0.37 |
| 7.20 | −2.14 | 0.38 |
| 7.30 | −2.64 | 0.22 |
| 7.40 | −3.08 | −0.19 |
| 7.50 | −3.52 | −0.79 |
| 7.60 | −3.79 | −1.25 |
| 7.70 | −3.66 | −1.36 |
| 7.80 | −2.88 | −1.04 |
| 7.90 | −1.72 | −0.49 |
| 8.00 | −1.59 | −0.51 |

#### Kinetic energies and isotopes

An atom's kinetic energy K is half of its share of every mode's energy, and its mean force constant is its mass times its mean square angular frequency. K exceeds the classical 3kT/2 by an amount that, when hot, goes as the force constant over the mass, so among one element's sites the stiffest draws the heavy isotopes most. Modes too soft to count elsewhere are given their classical energy here. For a nominal isotope one unit heavier than the element's mean mass m, whether or not it has one, ln β = (K/kT − 3/2)/(m + 1), to first order in the mass. For the first site below at 300 K that is (44.262/25.852 − 1.5)/(19.00 + 1) = 10.61×10⁻³. Between two phases at equilibrium the difference of their 1000 ln β is the vibrational part of the fractionation, per thousand. In the heaviest elements the nucleus's size matters more.

| Element | Atoms | Nearest neighbour (Å) | K at 20 K (meV) | K at 300 K | K at 600 K | Force constant (N/m) | 1000 ln β at 300 K | At 600 K |
| --- | --- | --- | --- | --- | --- | --- | --- | --- |
| F | 2 | 2.026 | 23.632 | 44.262 | 80.397 | 87 | 10.61 | 2.75 |
| F | 2 | 2.013 | 23.337 | 44.109 | 80.314 | 84 | 10.31 | 2.67 |
| F | 2 | 1.977 | 24.653 | 45.087 | 80.859 | 101 | 12.20 | 3.19 |
| F | 2 | 1.987 | 25.133 | 45.129 | 80.874 | 102 | 12.28 | 3.21 |
| F | 2 | 2.041 | 24.555 | 44.570 | 80.550 | 91 | 11.20 | 2.90 |
| F | 2 | 2.022 | 24.278 | 44.497 | 80.521 | 90 | 11.06 | 2.87 |
| F | 2 | 2.002 | 24.609 | 44.806 | 80.692 | 96 | 11.66 | 3.03 |
| F | 2 | 2.002 | 23.983 | 44.639 | 80.610 | 93 | 11.34 | 2.95 |
| F | 2 | 2.087 | 25.538 | 44.833 | 80.683 | 95 | 11.71 | 3.02 |
| F | 2 | 2.034 | 23.495 | 44.213 | 80.371 | 86 | 10.51 | 2.72 |
| F | 2 | 2.004 | 23.917 | 44.587 | 80.580 | 92 | 11.24 | 2.92 |
| F | 2 | 2.018 | 23.876 | 44.399 | 80.471 | 89 | 10.87 | 2.82 |
| F | 2 | 2.036 | 23.532 | 44.252 | 80.393 | 87 | 10.59 | 2.74 |
| F | 2 | 2.070 | 24.872 | 44.589 | 80.555 | 91 | 11.24 | 2.90 |
| F | 2 | 2.000 | 24.652 | 44.753 | 80.662 | 95 | 11.56 | 3.00 |
| F | 2 | 2.003 | 24.053 | 44.780 | 80.691 | 96 | 11.61 | 3.03 |
| F | 2 | 2.005 | 23.690 | 44.472 | 80.520 | 91 | 11.01 | 2.87 |
| F | 2 | 1.985 | 24.509 | 44.899 | 80.748 | 98 | 11.84 | 3.09 |
| K | 1 | 2.679 | 13.581 | 40.482 | 78.416 | 54 | 1.64 | 0.41 |
| Zn | 2 | 1.991 | 17.711 | 41.946 | 79.178 | 170 | 1.85 | 0.47 |
| Zn | 1 | 1.977 | 18.860 | 42.342 | 79.386 | 191 | 2.08 | 0.53 |
| Zn | 1 | 2.018 | 17.602 | 41.850 | 79.125 | 164 | 1.79 | 0.46 |
| Zn | 1 | 2.002 | 18.113 | 42.036 | 79.223 | 174 | 1.90 | 0.49 |
| Zn | 1 | 2.004 | 18.013 | 41.999 | 79.204 | 172 | 1.88 | 0.48 |
| Zn | 2 | 1.985 | 17.836 | 41.977 | 79.193 | 171 | 1.86 | 0.48 |
| Zn | 2 | 2.005 | 17.968 | 41.975 | 79.191 | 171 | 1.86 | 0.48 |
| Zn | 2 | 1.987 | 17.718 | 41.938 | 79.174 | 169 | 1.84 | 0.47 |
| Ag | 2 | 2.429 | 7.410 | 39.383 | 77.861 | 52 | 0.22 | 0.05 |
| Ag | 2 | 2.432 | 7.262 | 39.378 | 77.858 | 52 | 0.21 | 0.05 |
| Ag | 2 | 2.443 | 7.252 | 39.353 | 77.846 | 50 | 0.20 | 0.05 |
| Au | 1 | 2.187 | 7.336 | 39.466 | 77.906 | 110 | 0.13 | 0.03 |
| Au | 1 | 2.115 | 7.728 | 39.628 | 77.992 | 137 | 0.17 | 0.04 |
| Au | 1 | 2.162 | 7.387 | 39.507 | 77.928 | 117 | 0.14 | 0.04 |
| Tl | 2 | 2.757 | 6.352 | 39.172 | 77.754 | 64 | 0.07 | 0.02 |

### Limits

As a test, six supercells were drawn from the harmonic phonons' own distribution of displacements, with zero-point motion. This is the rms force that the harmonic constants miss in them, as a share of the whole, at the first of 100, 300 and 600 K where it passes 40%. The test's supercell is smaller than the phonons', and has harmonic constants of its own. A large share need not shift an element's mean frequency much.

| T (K) | All atoms of ordering F2-1 | F | K | Zn | Ag | Au | Tl |
| --- | --- | --- | --- | --- | --- | --- | --- |
| 300 | 35% | 33% | 39% | 36% | 50% | 29% | 30% |
| 600 | 52% | 51% | 62% | 46% | 70% | 40% | 46% |

| T (K) | All atoms of ordering F2-128 | Ag | Au | Tl | Zn | F | K |
| --- | --- | --- | --- | --- | --- | --- | --- |
| 300 | 36% | 55% | 31% | 32% | 33% | 35% | 44% |
| 600 | 57% | 80% | 43% | 49% | 49% | 56% | 54% |

The motion is harmonic, so the peaks are symmetric. These values have no error bar of their own. In ordering F2-1 52% of the rms force at 600 K isn't harmonic, so its values at that temperature and above are rough. For Ag in ordering F2-1 50% of the rms force isn't harmonic at 300 K, so that element's motion is rough from there. In ordering F2-128 57% of the rms force at 600 K isn't harmonic, so its values at that temperature and above are rough. For Ag in ordering F2-128 55% of the rms force isn't harmonic at 300 K, so that element's motion is rough from there. No separate long-range electric term is added to the phonons, so the splitting of longitudinal from transverse optical modes is missing at Γ and rough near it. A shell ends at the widest gap in its distances that begins within 1.35 times the shortest. For loose contacts a small change of structure can move that end far, so their counts and means can't be compared between polymorphs. The Tl–F contacts stop at 3.030 Å, and the next is at 4.787 Å.

## Optical properties of KTl2Zn12Ag6Au3F36 in polymorph F2

Values are weighted means over 2 orderings of this polymorph, ordering F2-1 (Cm) (52%) and ordering F2-128 (P-1) (45%), which together stand for 98% of its weight at 300 K. Each one's share includes the orderings that it stands for, which have no DFT of their own.

### Ordering F2-1 (Cm)

#### Set-up

The cell has 60 atoms, and these vectors in Å, which fix the axes x, y and z and all fractional coordinates: a₁ = (2.3785, 0.0000, -7.4685); a₂ = (0.0000, -8.0876, 0.0000); a₃ = (-12.5686, 4.0438, -0.0096). The ground state is that of r²SCAN+rVV10 in VASP, at 600 eV on a 3×2×2 mesh, with 606 valence electrons.

```
       N       E                     dE             d eps       ncg     rms          rms(c)
DAV:   1    -0.702377300275E+03   -0.70238E+03   -0.16701E+01  7072   0.336E+01    0.719E+00
DAV:   2    -0.701865839779E+03    0.51146E+00   -0.28840E+00  6584   0.306E+01    0.505E+00
DAV:   3    -0.701867261624E+03   -0.14218E-02   -0.49639E-01  7392   0.962E+00    0.279E+00
DAV:   4    -0.701861769600E+03    0.54920E-02   -0.87577E-02  6936   0.588E+00    0.409E-01
DAV:   5    -0.701860487115E+03    0.12825E-02   -0.15293E-02  7032   0.287E+00    0.125E-01
DAV:   6    -0.701861178507E+03   -0.69139E-03   -0.67379E-03  6968   0.618E-01    0.106E-01
DAV:   7    -0.701861330832E+03   -0.15233E-03   -0.18751E-03  5152   0.543E-01    0.636E-02
DAV:   8    -0.701861351500E+03   -0.20668E-04   -0.48618E-04  4072   0.735E-01    0.306E-02
DAV:   9    -0.701861355278E+03   -0.37777E-05   -0.17625E-04  5136   0.948E-02
   1 F= -.70186136E+03 E0= -.70186136E+03  d E =-.645950E-55
```

Its density was then held while many empty bands were found on other meshes. ε₂ is the sum of the squared dipoles of all the vertical transitions at each energy, broadened by Gaussians of 0.1 eV, since tetrahedra need too much memory in so large a cell. This treats electrons and holes as independent, so it has no excitons, no local fields and no transitions that need a phonon. These are the optical run's main settings.

```
ENCUT = 600
NBANDS = 520
ISMEAR = 0
SIGMA = 0.1
METAGGA = R2SCAN
LUSE_VDW = True
BPARAM = 11.95
CPARAM = 0.0093
ICHARG = 11
LOPTICS = True
OMEGAMAX = 120
NEDOS = 12001
CSHIFT = 1e-06
```

#### Convergence

On the 2×2×1 mesh VASP's real part begins with the static tensor:

```
  frequency dependent      REAL DIELECTRIC FUNCTION (independent particle, no local field effects) density-density
     E(ev)        X           Y           Z
    0.000000    2.910781    2.929028    2.941673
```

On the 3×3×2 mesh VASP's real part begins with the static tensor:

```
  frequency dependent      REAL DIELECTRIC FUNCTION (independent particle, no local field effects) density-density
     E(ev)        X           Y           Z
    0.000000    2.926109    2.929861    2.942662
```

| Mesh | Distinct points | Bands | Complete to (eV) | Least direct gap (eV) | ε₁(0) along x | Along y | Along z | Mean |
| --- | --- | --- | --- | --- | --- | --- | --- | --- |
| 2×2×1 | 4 | 528 | 26.55 | 1.976 | 2.911 | 2.929 | 2.942 | 2.927 |
| 3×3×2 | 10 | 528 | 26.53 | 1.976 | 2.926 | 2.930 | 2.942 | 2.933 |

A run is complete up to its top band's lowest level, measured from the valence top. VASP rounds the number of bands up to suit its processors, so two meshes can have unlike numbers. The finer mesh is the one used from here on. As a check, the static limit was also summed directly from the dipoles at the mesh's points, as ε = 1 + (8π e²/V) Σ w r²/ΔE, where r² is the squared dipole as a mean over x, y and z, with e² = 14.400 eV Å, V = 759.36 Å³ and w each point's weight with its spins. That gives 2.933, against 2.933 from VASP. Up to 24 eV, where both runs are complete, this sum is 2.817 on the coarser mesh and 2.823 on the finer. The table shows how this sum and the oscillator strengths build up with the transitions' energy.

| Up to (eV) | ε₁(0) so far | Electrons' worth of strength |
| --- | --- | --- |
| 2 | 1.000 | 0.00 |
| 3 | 1.016 | 0.07 |
| 4 | 1.128 | 0.87 |
| 5 | 1.225 | 1.93 |
| 6 | 1.363 | 4.30 |
| 7 | 1.512 | 7.77 |
| 8 | 1.670 | 12.68 |
| 9 | 1.834 | 19.20 |
| 10 | 1.995 | 27.13 |
| 12 | 2.213 | 41.40 |
| 14 | 2.376 | 56.51 |
| 16 | 2.510 | 73.00 |
| 18 | 2.613 | 89.45 |
| 20 | 2.685 | 103.71 |
| 22 | 2.760 | 121.99 |
| 24 | 2.823 | 140.02 |
| 26 | 2.866 | 154.91 |
| 28 | 2.897 | 167.32 |
| 30 | 2.913 | 174.52 |
| all | 2.933 | 191.92 |

A complete set of bands would give about the cell's 606 electrons, so 414 are missing, all in transitions above 26.53 eV. One electron's strength at the energy ΔE adds (4π e² ħ²/mV)/ΔE² = 1.82 eV²/ΔE² to the static permittivity. So the permittivity here is too low, by at most 414 × 1.82/26.53² = 1.07, and by less as far as those transitions lie higher.

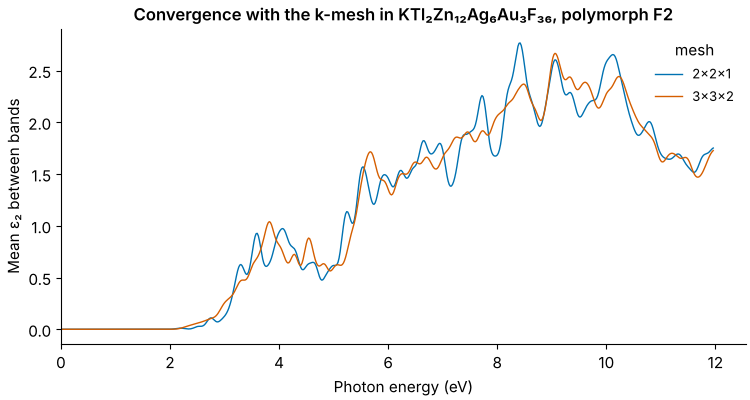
Ordering F2-1 (Cm). The mean ε₂ of transitions between bands on each k-mesh, as calculated, with no shift and no further smoothing.

#### The gap

The band edges were sought on the finer mesh and in a further run at the held density, at Γ and at the band edges' own points. These are VASP's levels in eV round the gap, where the edges and the least direct gap lie.

```
 k-point     1 :       0.0000    0.0000    0.0000
  band No.  band energies     occupation
    302       2.3854      2.00000
    303       2.5707      2.00000
    304       4.5464      0.00000
    305       5.6241      0.00000
```

So r²SCAN+rVV10 has the valence top at Γ and the conduction bottom at Γ, and its gap is 4.5464 − 2.5707 = 1.976 eV. The least direct gap is 1.976 eV, at Γ.

A semilocal functional tends to make gaps too narrow, so the levels were calculated again in the hybrid HSE06. A gap needs fewer k-points than a spectrum does. It was run at 500 eV on a 2×2×2 mesh, with the band edges' own points added at no weight where the mesh lacks them. r²SCAN was run first with the same settings and no rVV10, to give the starting orbitals and a gap to compare with.

```
 k-point     1 :       0.0000    0.0000    0.0000
  band No.  band energies     occupation
    302       2.4042      2.00000
    303       2.5878      2.00000
    304       4.5965      0.00000
    305       5.6726      0.00000
```

Its gap is 4.5965 − 2.5878 = 2.009 eV, and its least direct gap among these few points 2.009 eV. The hybrid then took these settings and cycles.

```
ENCUT = 500
NBANDS = 320
GGA = PE
LHFCALC = True
HFSCREEN = 0.20787
PRECFOCK = Fast
```

```
       N       E                     dE             d eps       ncg     rms          rms(c)
DAV:   1    -0.255145867534E+03   -0.25515E+03   -0.46302E+00  6784   0.542E+01    0.860E+00
DAV:   2    -0.255348469294E+03   -0.20260E+00   -0.19295E+00  6544   0.638E+00    0.759E+00
DAV:   3    -0.255350092899E+03   -0.16236E-02   -0.11501E-01  6784   0.290E+00    0.562E+00
DAV:   4    -0.255346635770E+03    0.34571E-02   -0.18862E-02  5400   0.163E+00    0.405E+00
DAV:   5    -0.255345446600E+03    0.11892E-02   -0.32983E-03  2480   0.664E-01    0.292E+00
DAV:   6    -0.255345081422E+03    0.36518E-03   -0.20699E-03  2392   0.297E-01    0.223E+00
DAV:   7    -0.255345008163E+03    0.73258E-04   -0.15155E-03  2264   0.223E-01
   1 F= -.25534501E+03 E0= -.25534501E+03  d E =-.429372E-42
```

These are its levels at every point that was run.

```
 k-point     1 :       0.0000    0.0000    0.0000
  band No.  band energies     occupation
    302       1.6233      2.00000
    303       1.7988      2.00000
    304       5.0458      0.00000
    305       6.1765      0.00000
 k-point     2 :       0.5000    0.0000    0.0000
  band No.  band energies     occupation
    302       1.5862      2.00000
    303       1.7847      2.00000
    304       5.5892      0.00000
    305       5.8045      0.00000
 k-point     3 :       0.0000    0.5000    0.0000
  band No.  band energies     occupation
    302       1.6271      2.00000
    303       1.7714      2.00000
    304       5.5908      0.00000
    305       5.8436      0.00000
 k-point     4 :       0.5000    0.5000    0.0000
  band No.  band energies     occupation
    302       1.6285      2.00000
    303       1.7750      2.00000
    304       5.8505      0.00000
    305       6.0390      0.00000
 k-point     5 :       0.0000    0.0000    0.5000
  band No.  band energies     occupation
    302       1.6499      2.00000
    303       1.7930      2.00000
    304       5.2200      0.00000
    305       5.5489      0.00000
 k-point     6 :       0.5000    0.0000    0.5000
  band No.  band energies     occupation
    302       1.6148      2.00000
    303       1.7829      2.00000
    304       5.6049      0.00000
    305       5.8344      0.00000
```

The valence top lies at Γ and the conduction bottom at Γ, so the gap is 5.0458 − 1.7988 = 3.247 eV. Among these points the least direct gap is 3.247 eV, at Γ. At the same settings the hybrid thus changes the gap by +1.238 eV. Those settings, with no rVV10, a lower cutoff and fewer points, take the gap from r²SCAN+rVV10's 1.976 to 2.009 eV, which no error bar here covers. Against the gap of the spectrum's own bands, HSE06's lies 3.2470 − 1.9757 = 1.2713 eV higher. Moving all their empty levels up by that puts their least direct gap at 1.976 + 1.271 = 3.25 eV.

For an error bar both were run again on a 2×2×1 mesh. First r²SCAN, then HSE06:

```
 k-point     1 :       0.0000    0.0000    0.0000
  band No.  band energies     occupation
    302       2.4051      2.00000
    303       2.5884      2.00000
    304       4.5966      0.00000
    305       5.6728      0.00000
```

```
 k-point     1 :       0.0000    0.0000    0.0000
  band No.  band energies     occupation
    302       1.6239      2.00000
    303       1.7990      2.00000
    304       5.0460      0.00000
    305       6.1768      0.00000
```

Here the gaps are 4.5966 − 2.5884 = 2.008 eV and 5.0460 − 1.7990 = 3.247 eV, so the hybrid's change is +1.239 eV. HSE06's gaps on the two meshes differ by |3.2470 − 3.2470| = 0.0000 eV.

Heavy atoms' orbitals make up part of the band edges, so r²SCAN was also run with spinors and spin–orbit coupling, self-consistently on a 2×2×1 mesh with the band edges' own points added. Without the coupling it gave edges that are already printed above. These are the edges with it, where each level holds one electron.

```
 k-point     1 :       0.0000    0.0000    0.0000
  band No.  band energies     occupation
    603       2.6144      1.00000
    604       2.6144      1.00000
    605       2.7909      1.00000
    606       2.7909      1.00000
    607       4.6002      0.00000
    608       4.6002      0.00000
    609       5.6556      0.00000
    610       5.6556      0.00000
```

The gap goes from 4.5966 − 2.5884 = 2.008 eV to 4.6002 − 2.7909 = 1.809 eV, a change of -0.199 eV. Added to HSE06's gap, that gives 3.05 eV. The spectrum below leaves the coupling out.

#### Which transitions are allowed

A transition's oscillator strength along an axis is f = ΔE |r|² / (ħ²/2m), with r the dipole between its two states, read from VASP's file WAVEDER. It is added up over degenerate levels, for one spin. ħ²/2m is 3.810 eV Å². Here and below, physical constants are CODATA's. V1 is the highest filled band and C1 the lowest empty one. Here a transition counts as allowed if f reaches 0.05 along some axis, as forbidden if it stays under 0.001, and as weak in between. These are the lowest at the points of the further run, among those from at most the 11 highest filled bands to at most the 7 lowest empty ones, with r²SCAN+rVV10's own energies.

At Γ:

| ΔE (eV) | From | To | r² along x, y, z (Å²) | f along x | f along y | f along z | Kind |
| --- | --- | --- | --- | --- | --- | --- | --- |
| 1.976 | V1 (Au d 70% and F p 21%) | C1 (Zn s 25%, F p 15%, F s 14%, Au d 13%, Au s 11% and Tl s 11%) | 0.0002, 0.0000, 0.0001 | 0.0001 | 0.0000 | 0.0000 | forbidden |
| 2.161 | V2 (Au d 71% and F p 20%) | C1 (Zn s 25%, F p 15%, F s 14%, Au d 13%, Au s 11% and Tl s 11%) | 0.0072, 0.0000, 0.0008 | 0.0041 | 0.0000 | 0.0005 | weak |
| 2.215 | V3 (Au d 67% and F p 21%) | C1 (Zn s 25%, F p 15%, F s 14%, Au d 13%, Au s 11% and Tl s 11%) | 0.0085, 0.0000, 0.0003 | 0.0049 | 0.0000 | 0.0001 | weak |
| 2.419 | V4 (Ag d 79% and F p 19%) | C1 (Zn s 25%, F p 15%, F s 14%, Au d 13%, Au s 11% and Tl s 11%) | 0.0000, 0.0000, 0.0000 | 0.0000 | 0.0000 | 0.0000 | forbidden |
| 2.467 | V5 (Ag d 72% and F p 18%) | C1 (Zn s 25%, F p 15%, F s 14%, Au d 13%, Au s 11% and Tl s 11%) | 0.0000, 0.0007, 0.0000 | 0.0000 | 0.0004 | 0.0000 | forbidden |
| 2.485 | V6 (Ag d 79% and F p 17%) | C1 (Zn s 25%, F p 15%, F s 14%, Au d 13%, Au s 11% and Tl s 11%) | 0.0000, 0.0003, 0.0000 | 0.0000 | 0.0002 | 0.0000 | forbidden |
| 2.516 | V7 (Ag d 81% and F p 17%) | C1 (Zn s 25%, F p 15%, F s 14%, Au d 13%, Au s 11% and Tl s 11%) | 0.0000, 0.0000, 0.0000 | 0.0000 | 0.0000 | 0.0000 | forbidden |
| 2.523 | V8 (Ag d 73% and F p 18%) | C1 (Zn s 25%, F p 15%, F s 14%, Au d 13%, Au s 11% and Tl s 11%) | 0.0000, 0.0000, 0.0000 | 0.0000 | 0.0000 | 0.0000 | forbidden |
| 2.550 | V9 (Ag d 72%, F p 17% and Au d 10%) | C1 (Zn s 25%, F p 15%, F s 14%, Au d 13%, Au s 11% and Tl s 11%) | 0.0000, 0.0003, 0.0000 | 0.0000 | 0.0002 | 0.0000 | forbidden |
| 2.711 | V10 (Au d 51%, Ag d 30% and F p 15%) | C1 (Zn s 25%, F p 15%, F s 14%, Au d 13%, Au s 11% and Tl s 11%) | 0.0001, 0.0000, 0.0001 | 0.0000 | 0.0000 | 0.0000 | forbidden |
| 2.768 | V11 (Ag d 37%, F p 24%, Au d 21% and Tl s 17%) | C1 (Zn s 25%, F p 15%, F s 14%, Au d 13%, Au s 11% and Tl s 11%) | 0.0170, 0.0000, 0.0008 | 0.0124 | 0.0000 | 0.0006 | weak |
| 3.053 | V1 (Au d 70% and F p 21%) | C2 (F p 30%, Au s 23%, Au d 14% and Zn s 11%) | 0.0019, 0.0000, 0.0020 | 0.0015 | 0.0000 | 0.0016 | weak |

The lowest transition, at Γ, goes from Au d 70% and F p 21% to Zn s 25%, F p 15%, F s 14%, Au d 13%, Au s 11% and Tl s 11%. It is forbidden. None of the transitions listed is allowed.

#### The spectrum

These are rows of VASP's imaginary part, every 0.1 eV and then every 0.5, on the 3×3×2 mesh, from just under the gap, before any shift.

```
  frequency dependent IMAGINARY DIELECTRIC FUNCTION (independent particle, no local field effects) density-density
     E(ev)      X         Y         Z
    1.700000    0.000000    0.000000    0.000000
    1.800000    0.000004    0.000000    0.000002
    1.900000    0.000050    0.000000    0.000021
    2.000000    0.000409    0.000006    0.000118
    2.100000    0.004125    0.000376    0.001621
    2.200000    0.013348    0.003892    0.014290
    2.300000    0.024236    0.010885    0.042006
    2.400000    0.038042    0.020111    0.073165
    2.500000    0.047000    0.044752    0.084387
    2.600000    0.055726    0.073212    0.091911
    2.700000    0.092510    0.087644    0.102182
    2.800000    0.095982    0.139327    0.109074
    2.900000    0.126844    0.246959    0.139517
    3.000000    0.220732    0.340181    0.216783
    3.100000    0.278564    0.381384    0.256987
    3.200000    0.324327    0.479520    0.332684
    3.300000    0.357219    0.563564    0.492623
    3.400000    0.358688    0.483401    0.611127
    3.500000    0.483681    0.574871    0.763004
    3.600000    0.547643    0.711321    0.813665
    3.700000    0.655773    0.931913    0.909596
    3.800000    0.920747    1.156573    0.971288
    3.900000    0.945595    0.883439    1.005757
    4.000000    0.775519    0.717157    0.951570
    4.100000    0.516963    0.658779    0.905442
    4.200000    0.587624    0.582312    0.807740
    4.300000    0.778428    0.648382    0.714932
    4.400000    0.680033    0.609630    0.566202
    4.500000    1.018228    0.895209    0.571533
    4.600000    0.989180    0.943119    0.511659
    4.700000    0.644768    0.758674    0.466995
    4.800000    0.662925    0.738812    0.499933
    4.900000    0.643054    0.640135    0.443179
    5.000000    0.659239    0.663638    0.460477
    5.100000    0.706025    0.695912    0.479357
    5.200000    0.691257    0.707676    0.605269
    5.300000    0.858096    0.887033    0.886016
    5.400000    1.141432    0.973612    1.099626
    5.500000    1.429894    1.265558    1.439864
    5.600000    1.417336    1.661579    1.820109
    5.700000    1.563855    1.676568    1.888037
    5.800000    1.396037    1.550655    1.651113
    5.900000    1.361948    1.433581    1.516396
    6.000000    1.315720    1.311725    1.428995
    6.100000    1.289233    1.207906    1.490601
    6.200000    1.415182    1.418680    1.591295
    6.300000    1.433889    1.452558    1.597540
    6.400000    1.600863    1.396592    1.615068
    6.500000    1.612163    1.560179    1.673265
    6.600000    1.466538    1.400624    1.937391
    6.700000    1.484436    1.170829    2.315205
    6.800000    1.507906    1.187955    2.111389
    6.900000    1.627369    1.306216    1.726513
    7.000000    1.921965    1.438024    1.616104
    7.100000    1.937121    1.626866    1.656595
    7.200000    2.023498    1.779651    1.699128
    7.300000    2.037381    1.687651    1.829276
    7.400000    2.082363    1.463117    2.071279
    7.500000    2.013536    1.370566    2.281136
    7.600000    2.047024    1.456224    1.963358
    7.700000    2.172267    1.718653    1.795176
    7.800000    2.081091    1.795927    1.761535
    7.900000    2.022250    2.076204    1.750231
    8.000000    2.035065    2.461033    1.703474
    8.100000    2.203172    2.359774    1.785398
    8.200000    2.420019    2.232241    1.905623
    8.300000    2.501847    2.231218    1.946044
    8.400000    2.390360    2.623565    1.953630
    8.500000    2.353094    2.711848    2.013793
    8.600000    2.361455    2.417802    1.938425
    8.700000    2.225756    2.185652    1.937858
    8.800000    2.115447    1.989471    1.958889
    8.900000    2.321421    2.337100    1.946008
    9.000000    2.699420    2.846359    2.168185
    9.100000    2.679956    2.732016    2.487833
    9.200000    2.442501    2.391174    2.524712
    9.300000    2.450662    2.273754    2.565861
    9.400000    2.388755    2.234015    2.499490
    9.500000    2.212381    2.157792    2.598528
    9.600000    2.290495    2.212655    2.660371
    9.700000    2.301236    2.301437    2.390624
    9.800000    2.142761    2.167455    2.217145
    9.900000    2.125198    2.046920    2.294936
   10.000000    2.226988    2.077921    2.519381
   10.100000    2.239851    2.194983    2.578204
   10.200000    2.316264    2.344344    2.627258
   10.300000    2.324383    2.371514    2.487728
   10.400000    2.186876    2.364052    2.180602
   10.500000    2.069561    2.313526    1.938757
   10.600000    1.949550    2.222595    1.809567
   10.700000    1.875765    2.085267    1.823538
   10.800000    1.843994    1.865185    1.907407
   10.900000    1.740504    1.696800    1.875492
   11.000000    1.633805    1.603241    1.634563
   11.100000    1.692774    1.573988    1.697843
   11.200000    1.687760    1.626836    1.790555
   11.300000    1.694056    1.662979    1.651184
   11.400000    1.673981    1.741323    1.553188
   11.500000    1.677016    1.755675    1.486234
   11.600000    1.619148    1.609786    1.314554
   11.700000    1.580688    1.523057    1.316392
   11.800000    1.587971    1.607496    1.472392
   11.900000    1.692943    1.757247    1.594782
   12.000000    1.775731    1.829794    1.611836
   12.500000    1.747712    1.673653    1.760667
   13.000000    1.491168    1.655785    1.668378
   13.500000    1.502771    1.591960    1.541558
   14.000000    1.510233    1.629290    1.426802
   14.500000    1.504813    1.664884    1.629196
   15.000000    1.545759    1.607148    1.486837
   15.500000    1.664585    1.622389    1.596693
   16.000000    1.377851    1.341568    1.423501
   16.500000    1.396874    1.335884    1.447576
   17.000000    1.424430    1.385316    1.457446
   17.500000    1.291586    1.365472    1.286924
   18.000000    1.146262    1.246184    1.161135
   18.500000    0.972298    1.153206    1.058999
   19.000000    0.975390    1.140068    1.067394
   19.500000    1.056320    1.069579    1.052873
   20.000000    1.077807    1.104311    1.156493
   20.500000    1.199572    1.200680    1.364644
   21.000000    1.261750    1.206516    1.341017
   21.500000    1.237983    1.148369    1.204959
   22.000000    1.447835    1.243890    1.599617
   22.500000    1.130736    1.150592    1.146119
   23.000000    1.127224    1.112962    1.028321
   23.500000    1.186340    0.953019    0.993975
```

Every transition under 30 eV was moved up by the 1.271 eV that brings the gap to HSE06's, with its dipole kept, and ε₁ was found again. That takes the mean static permittivity from 2.93 to 2.69, with principal values from 2.69 to 2.70.

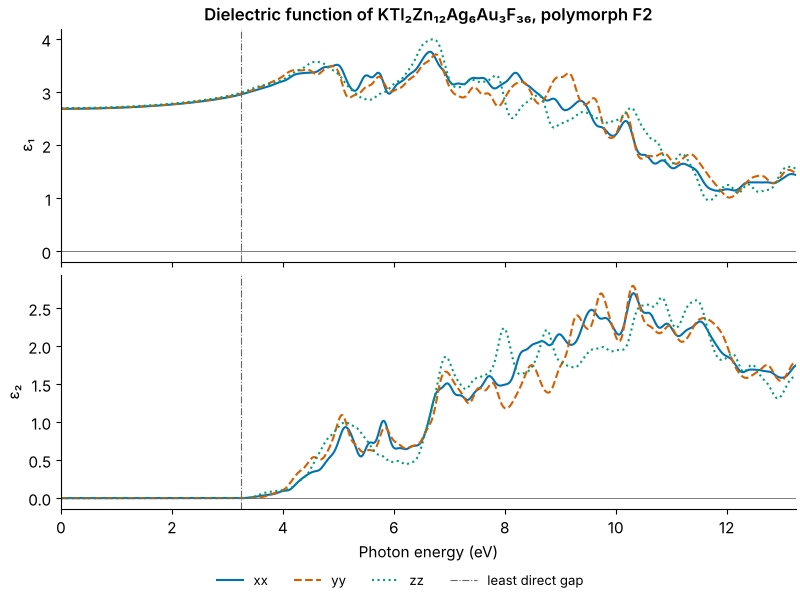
Ordering F2-1 (Cm). The real (top) and imaginary (bottom) diagonal parts of the dielectric tensor from independent transitions in r²SCAN+rVV10, moved up by 1.27 eV to HSE06's gap, smoothed by 0.05 eV.

The table gives the tensor that results, in the axes above, each value as a mean over 0.02 eV. The complex index is n + ik = √ε, the absorption coefficient is α = 4πk/λ, and the reflectance face on is |(√ε − 1)/(√ε + 1)|². In the table n, k and α are those of the mean of the tensor's diagonal, and R is the mean over its three principal polarisations.

| Energy (eV) | ε₁ xx | ε₁ yy | ε₁ zz | ε₁ xz | ε₂ xx | ε₂ yy | ε₂ zz | ε₂ xz | n | k | α (1/µm) | R (%) |
| --- | --- | --- | --- | --- | --- | --- | --- | --- | --- | --- | --- | --- |
| 0.0 | 2.69 | 2.69 | 2.70 | 0.00 | 0.00 | 0.00 | 0.00 | 0.00 | 1.641 | 0.000 | 0.00 | 5.9 |
| 0.5 | 2.69 | 2.69 | 2.70 | 0.00 | 0.00 | 0.00 | 0.00 | 0.00 | 1.642 | 0.000 | 0.00 | 5.9 |
| 1.0 | 2.71 | 2.71 | 2.72 | 0.00 | 0.00 | 0.00 | 0.00 | 0.00 | 1.647 | 0.000 | 0.00 | 6.0 |
| 1.5 | 2.73 | 2.73 | 2.74 | 0.00 | 0.00 | 0.00 | 0.00 | 0.00 | 1.654 | 0.000 | 0.00 | 6.1 |
| 2.0 | 2.77 | 2.77 | 2.78 | 0.00 | 0.00 | 0.00 | 0.00 | 0.00 | 1.666 | 0.000 | 0.00 | 6.2 |
| 2.3 | 2.80 | 2.80 | 2.82 | 0.00 | 0.00 | 0.00 | 0.00 | 0.00 | 1.675 | 0.000 | 0.00 | 6.4 |
| 2.4 | 2.81 | 2.82 | 2.83 | 0.00 | 0.00 | 0.00 | 0.00 | 0.00 | 1.679 | 0.000 | 0.00 | 6.4 |
| 2.5 | 2.82 | 2.83 | 2.84 | 0.00 | 0.00 | 0.00 | 0.00 | 0.00 | 1.683 | 0.000 | 0.00 | 6.5 |
| 2.6 | 2.84 | 2.84 | 2.86 | 0.00 | 0.00 | 0.00 | 0.00 | 0.00 | 1.687 | 0.000 | 0.00 | 6.5 |
| 2.7 | 2.85 | 2.86 | 2.87 | 0.01 | 0.00 | 0.00 | 0.00 | 0.00 | 1.691 | 0.000 | 0.00 | 6.6 |
| 2.8 | 2.87 | 2.87 | 2.89 | 0.01 | 0.00 | 0.00 | 0.00 | 0.00 | 1.696 | 0.000 | 0.00 | 6.7 |
| 2.9 | 2.88 | 2.89 | 2.91 | 0.01 | 0.00 | 0.00 | 0.00 | 0.00 | 1.701 | 0.000 | 0.00 | 6.7 |
| 3.0 | 2.90 | 2.91 | 2.93 | 0.01 | 0.00 | 0.00 | 0.00 | 0.00 | 1.707 | 0.000 | 0.00 | 6.8 |
| 3.1 | 2.92 | 2.93 | 2.95 | 0.01 | 0.00 | 0.00 | 0.00 | 0.00 | 1.713 | 0.000 | 0.00 | 6.9 |
| 3.2 | 2.94 | 2.96 | 2.98 | 0.01 | 0.00 | 0.00 | 0.00 | 0.00 | 1.720 | 0.000 | 0.00 | 7.0 |
| 3.3 | 2.97 | 2.99 | 3.01 | 0.01 | 0.00 | 0.00 | 0.00 | 0.00 | 1.729 | 0.000 | 0.00 | 7.1 |
| 3.4 | 3.00 | 3.02 | 3.04 | 0.02 | 0.01 | 0.00 | 0.00 | 0.00 | 1.739 | 0.001 | 0.03 | 7.3 |
| 3.5 | 3.03 | 3.06 | 3.09 | 0.02 | 0.02 | 0.01 | 0.02 | 0.01 | 1.749 | 0.004 | 0.15 | 7.4 |
| 3.6 | 3.06 | 3.09 | 3.12 | 0.01 | 0.03 | 0.01 | 0.05 | 0.02 | 1.759 | 0.009 | 0.33 | 7.6 |
| 3.7 | 3.09 | 3.14 | 3.14 | 0.01 | 0.04 | 0.02 | 0.08 | 0.02 | 1.768 | 0.013 | 0.50 | 7.7 |
| 3.8 | 3.13 | 3.20 | 3.16 | 0.01 | 0.05 | 0.05 | 0.09 | 0.02 | 1.778 | 0.017 | 0.67 | 7.9 |
| 3.9 | 3.18 | 3.24 | 3.19 | 0.01 | 0.07 | 0.08 | 0.10 | 0.02 | 1.789 | 0.022 | 0.88 | 8.0 |
| 4.0 | 3.20 | 3.30 | 3.23 | 0.00 | 0.10 | 0.10 | 0.10 | 0.03 | 1.802 | 0.028 | 1.13 | 8.2 |
| 4.1 | 3.25 | 3.38 | 3.29 | -0.01 | 0.10 | 0.16 | 0.11 | 0.02 | 1.819 | 0.034 | 1.41 | 8.5 |
| 4.2 | 3.33 | 3.42 | 3.38 | 0.00 | 0.16 | 0.27 | 0.16 | 0.04 | 1.838 | 0.053 | 2.27 | 8.8 |
| 4.3 | 3.35 | 3.40 | 3.42 | -0.04 | 0.23 | 0.35 | 0.23 | 0.05 | 1.843 | 0.074 | 3.22 | 8.9 |
| 4.4 | 3.36 | 3.42 | 3.47 | -0.06 | 0.29 | 0.40 | 0.27 | 0.02 | 1.851 | 0.087 | 3.88 | 9.0 |
| 4.5 | 3.37 | 3.42 | 3.56 | -0.09 | 0.34 | 0.52 | 0.38 | -0.02 | 1.861 | 0.111 | 5.05 | 9.2 |
| 4.6 | 3.37 | 3.31 | 3.57 | -0.02 | 0.36 | 0.54 | 0.53 | -0.08 | 1.853 | 0.128 | 5.97 | 9.1 |
| 4.7 | 3.45 | 3.38 | 3.57 | 0.00 | 0.38 | 0.49 | 0.65 | -0.01 | 1.867 | 0.136 | 6.46 | 9.4 |
| 4.8 | 3.48 | 3.47 | 3.48 | -0.06 | 0.51 | 0.61 | 0.79 | -0.05 | 1.873 | 0.170 | 8.25 | 9.6 |
| 4.9 | 3.49 | 3.50 | 3.42 | 0.00 | 0.57 | 0.76 | 0.84 | -0.15 | 1.873 | 0.193 | 9.59 | 9.7 |
| 5.0 | 3.54 | 3.43 | 3.35 | 0.18 | 0.73 | 1.03 | 0.94 | -0.08 | 1.870 | 0.240 | 12.16 | 9.9 |
| 5.1 | 3.36 | 3.02 | 3.22 | 0.08 | 0.97 | 1.13 | 1.01 | 0.13 | 1.811 | 0.286 | 14.80 | 9.3 |
| 5.2 | 3.10 | 2.86 | 3.07 | -0.09 | 0.89 | 0.80 | 0.98 | -0.03 | 1.754 | 0.253 | 13.36 | 8.3 |
| 5.3 | 2.99 | 2.96 | 3.00 | 0.12 | 0.71 | 0.72 | 0.94 | -0.14 | 1.742 | 0.227 | 12.19 | 8.0 |
| 5.4 | 3.16 | 2.97 | 2.89 | 0.19 | 0.50 | 0.61 | 0.88 | 0.08 | 1.745 | 0.189 | 10.37 | 7.8 |
| 5.5 | 3.37 | 3.13 | 2.87 | 0.02 | 0.67 | 0.62 | 0.77 | 0.14 | 1.777 | 0.194 | 10.79 | 8.3 |
| 5.6 | 3.23 | 3.12 | 2.84 | -0.02 | 0.75 | 0.62 | 0.67 | 0.00 | 1.761 | 0.193 | 10.96 | 8.0 |
| 5.7 | 3.41 | 3.31 | 2.95 | 0.14 | 0.74 | 0.66 | 0.56 | 0.01 | 1.804 | 0.181 | 10.47 | 8.6 |
| 5.8 | 3.25 | 3.25 | 2.98 | 0.10 | 1.10 | 0.95 | 0.57 | 0.22 | 1.795 | 0.243 | 14.28 | 8.8 |
| 5.9 | 2.91 | 3.00 | 3.04 | -0.10 | 0.86 | 0.90 | 0.48 | 0.18 | 1.740 | 0.214 | 12.81 | 7.9 |
| 6.0 | 3.08 | 3.03 | 3.16 | -0.08 | 0.63 | 0.73 | 0.47 | 0.06 | 1.766 | 0.173 | 10.54 | 8.1 |
| 6.1 | 3.19 | 3.07 | 3.21 | -0.06 | 0.67 | 0.72 | 0.50 | 0.08 | 1.785 | 0.177 | 10.92 | 8.3 |
| 6.2 | 3.24 | 3.15 | 3.31 | -0.08 | 0.63 | 0.63 | 0.43 | 0.08 | 1.806 | 0.156 | 9.83 | 8.6 |
| 6.3 | 3.36 | 3.26 | 3.46 | -0.11 | 0.68 | 0.69 | 0.47 | 0.05 | 1.841 | 0.166 | 10.62 | 9.1 |
| 6.4 | 3.41 | 3.32 | 3.64 | -0.08 | 0.69 | 0.68 | 0.48 | 0.01 | 1.867 | 0.166 | 10.74 | 9.5 |
| 6.5 | 3.60 | 3.50 | 3.88 | -0.07 | 0.73 | 0.75 | 0.67 | 0.03 | 1.922 | 0.186 | 12.24 | 10.3 |
| 6.6 | 3.75 | 3.56 | 3.96 | -0.13 | 0.92 | 0.92 | 0.95 | 0.05 | 1.953 | 0.239 | 15.96 | 11.0 |
| 6.7 | 3.78 | 3.67 | 4.01 | -0.15 | 1.26 | 1.02 | 1.19 | -0.03 | 1.976 | 0.293 | 19.87 | 11.6 |
| 6.8 | 3.50 | 3.74 | 3.96 | -0.11 | 1.44 | 1.42 | 1.56 | -0.09 | 1.969 | 0.374 | 25.78 | 12.0 |
| 6.9 | 3.43 | 3.38 | 3.63 | -0.06 | 1.47 | 1.69 | 1.89 | -0.13 | 1.917 | 0.439 | 30.72 | 11.9 |
| 7.0 | 3.19 | 3.09 | 3.20 | 0.06 | 1.53 | 1.65 | 1.82 | -0.09 | 1.834 | 0.454 | 32.21 | 11.0 |
| 7.1 | 3.14 | 2.95 | 3.09 | 0.03 | 1.34 | 1.49 | 1.60 | 0.03 | 1.797 | 0.411 | 29.59 | 10.1 |
| 7.2 | 3.17 | 2.91 | 3.09 | -0.04 | 1.38 | 1.42 | 1.50 | 0.06 | 1.793 | 0.399 | 29.12 | 9.9 |
| 7.3 | 3.14 | 2.89 | 3.17 | -0.12 | 1.28 | 1.27 | 1.41 | 0.00 | 1.790 | 0.368 | 27.22 | 9.6 |
| 7.4 | 3.29 | 3.10 | 3.27 | -0.07 | 1.33 | 1.24 | 1.54 | -0.08 | 1.832 | 0.374 | 28.04 | 10.2 |
| 7.5 | 3.25 | 3.08 | 3.19 | -0.01 | 1.43 | 1.47 | 1.58 | -0.03 | 1.828 | 0.409 | 31.10 | 10.4 |
| 7.6 | 3.29 | 2.93 | 3.19 | -0.05 | 1.47 | 1.42 | 1.61 | 0.02 | 1.818 | 0.412 | 31.75 | 10.3 |
| 7.7 | 3.20 | 3.02 | 3.21 | -0.12 | 1.64 | 1.44 | 1.64 | 0.02 | 1.825 | 0.431 | 33.63 | 10.6 |
| 7.8 | 3.04 | 2.82 | 3.30 | -0.19 | 1.55 | 1.56 | 1.72 | -0.04 | 1.804 | 0.446 | 35.28 | 10.5 |
| 7.9 | 3.12 | 2.70 | 3.33 | -0.18 | 1.47 | 1.30 | 2.09 | -0.18 | 1.803 | 0.449 | 35.96 | 10.5 |
| 8.0 | 3.17 | 2.89 | 2.82 | -0.07 | 1.50 | 1.16 | 2.30 | -0.24 | 1.782 | 0.464 | 37.65 | 10.6 |
| 8.1 | 3.27 | 3.07 | 2.48 | 0.00 | 1.51 | 1.21 | 1.99 | -0.24 | 1.771 | 0.442 | 36.31 | 10.3 |
| 8.2 | 3.41 | 3.17 | 2.55 | 0.11 | 1.73 | 1.34 | 1.66 | -0.21 | 1.799 | 0.438 | 36.41 | 10.4 |
| 8.3 | 3.23 | 3.20 | 2.74 | 0.11 | 1.96 | 1.48 | 1.63 | -0.09 | 1.810 | 0.467 | 39.29 | 10.8 |
| 8.4 | 3.14 | 3.16 | 2.80 | 0.06 | 1.94 | 1.69 | 1.65 | -0.07 | 1.808 | 0.487 | 41.46 | 11.0 |
| 8.5 | 3.05 | 2.93 | 2.91 | 0.02 | 2.04 | 1.78 | 1.73 | -0.09 | 1.797 | 0.515 | 44.35 | 11.1 |
| 8.6 | 2.98 | 2.76 | 2.95 | 0.01 | 2.04 | 1.62 | 1.88 | -0.14 | 1.779 | 0.519 | 45.25 | 11.0 |
| 8.7 | 2.87 | 2.84 | 2.87 | 0.08 | 2.08 | 1.43 | 2.18 | -0.25 | 1.773 | 0.535 | 47.19 | 11.2 |
| 8.8 | 2.84 | 3.04 | 2.42 | 0.25 | 1.98 | 1.36 | 2.22 | -0.18 | 1.746 | 0.532 | 47.44 | 11.0 |
| 8.9 | 2.91 | 3.28 | 2.31 | 0.26 | 2.09 | 1.52 | 1.87 | -0.06 | 1.761 | 0.519 | 46.83 | 11.0 |
| 9.0 | 2.73 | 3.27 | 2.41 | 0.28 | 2.19 | 1.76 | 1.80 | 0.00 | 1.761 | 0.544 | 49.65 | 11.2 |
| 9.1 | 2.64 | 3.32 | 2.45 | 0.25 | 2.05 | 1.83 | 1.75 | 0.11 | 1.757 | 0.534 | 49.23 | 11.0 |
| 9.2 | 2.71 | 3.38 | 2.48 | 0.15 | 2.01 | 2.22 | 1.73 | 0.15 | 1.780 | 0.558 | 52.03 | 11.4 |
| 9.3 | 2.82 | 2.98 | 2.58 | 0.12 | 2.06 | 2.46 | 1.72 | 0.11 | 1.771 | 0.587 | 55.30 | 11.7 |
| 9.4 | 2.85 | 2.76 | 2.64 | 0.13 | 2.26 | 2.30 | 1.82 | 0.16 | 1.764 | 0.603 | 57.44 | 11.8 |
| 9.5 | 2.69 | 2.77 | 2.61 | 0.02 | 2.46 | 2.20 | 1.92 | 0.19 | 1.756 | 0.625 | 60.19 | 12.0 |
| 9.6 | 2.44 | 2.94 | 2.53 | 0.00 | 2.50 | 2.32 | 1.97 | 0.12 | 1.749 | 0.647 | 62.98 | 12.3 |
| 9.7 | 2.34 | 2.72 | 2.50 | 0.02 | 2.34 | 2.73 | 1.96 | 0.12 | 1.727 | 0.679 | 66.80 | 12.5 |
| 9.8 | 2.32 | 2.23 | 2.43 | -0.02 | 2.39 | 2.64 | 2.01 | 0.14 | 1.679 | 0.699 | 69.38 | 12.4 |
| 9.9 | 2.18 | 2.13 | 2.43 | -0.06 | 2.32 | 2.35 | 1.92 | 0.11 | 1.641 | 0.669 | 67.13 | 11.6 |
| 10.0 | 2.17 | 2.16 | 2.48 | -0.07 | 2.18 | 2.12 | 1.95 | 0.06 | 1.635 | 0.637 | 64.58 | 11.1 |
| 10.1 | 2.38 | 2.50 | 2.49 | -0.02 | 2.13 | 2.02 | 1.95 | 0.06 | 1.681 | 0.605 | 61.96 | 11.0 |
| 10.2 | 2.51 | 2.69 | 2.64 | -0.06 | 2.43 | 2.51 | 1.97 | 0.09 | 1.746 | 0.659 | 68.17 | 12.5 |
| 10.3 | 2.20 | 2.22 | 2.74 | -0.09 | 2.76 | 2.87 | 2.28 | 0.07 | 1.724 | 0.765 | 79.84 | 14.0 |
| 10.4 | 1.84 | 1.76 | 2.51 | -0.11 | 2.60 | 2.64 | 2.53 | 0.05 | 1.632 | 0.793 | 83.62 | 13.8 |
| 10.5 | 1.82 | 1.75 | 2.31 | -0.11 | 2.41 | 2.32 | 2.53 | -0.01 | 1.593 | 0.759 | 80.81 | 12.8 |
| 10.6 | 1.78 | 1.82 | 2.16 | -0.09 | 2.47 | 2.28 | 2.56 | 0.01 | 1.584 | 0.769 | 82.65 | 12.9 |
| 10.7 | 1.62 | 1.78 | 2.09 | -0.13 | 2.33 | 2.21 | 2.49 | -0.01 | 1.549 | 0.756 | 81.95 | 12.4 |
| 10.8 | 1.72 | 1.84 | 2.01 | -0.16 | 2.21 | 2.15 | 2.66 | -0.08 | 1.557 | 0.753 | 82.40 | 12.3 |
| 10.9 | 1.71 | 1.87 | 1.66 | -0.08 | 2.32 | 2.24 | 2.59 | -0.18 | 1.533 | 0.777 | 85.89 | 12.7 |
| 11.0 | 1.55 | 1.71 | 1.61 | 0.03 | 2.26 | 2.29 | 2.32 | -0.13 | 1.488 | 0.768 | 85.66 | 12.2 |
| 11.1 | 1.59 | 1.63 | 1.76 | 0.00 | 2.12 | 2.12 | 2.21 | -0.06 | 1.478 | 0.727 | 81.78 | 11.4 |
| 11.2 | 1.67 | 1.75 | 1.87 | -0.04 | 2.16 | 2.04 | 2.37 | -0.11 | 1.512 | 0.723 | 82.09 | 11.5 |
| 11.3 | 1.62 | 1.83 | 1.73 | 0.02 | 2.23 | 2.11 | 2.55 | -0.15 | 1.516 | 0.758 | 86.78 | 12.2 |
| 11.4 | 1.58 | 1.83 | 1.54 | 0.05 | 2.25 | 2.26 | 2.59 | -0.16 | 1.506 | 0.786 | 90.77 | 12.7 |
| 11.5 | 1.47 | 1.68 | 1.28 | 0.17 | 2.34 | 2.36 | 2.62 | -0.18 | 1.472 | 0.829 | 96.68 | 13.5 |
| 11.6 | 1.27 | 1.54 | 0.99 | 0.24 | 2.29 | 2.38 | 2.40 | -0.02 | 1.404 | 0.839 | 98.69 | 13.6 |
| 11.7 | 1.18 | 1.39 | 0.95 | 0.14 | 2.14 | 2.34 | 2.10 | 0.06 | 1.353 | 0.812 | 96.25 | 12.8 |
| 11.8 | 1.14 | 1.26 | 1.03 | 0.12 | 2.03 | 2.28 | 1.89 | 0.05 | 1.324 | 0.780 | 93.31 | 11.9 |
| 11.9 | 1.15 | 1.14 | 1.18 | 0.10 | 1.92 | 2.19 | 1.81 | 0.07 | 1.312 | 0.752 | 90.68 | 11.2 |
| 12.0 | 1.18 | 1.01 | 1.27 | 0.08 | 1.87 | 2.03 | 1.84 | 0.09 | 1.301 | 0.735 | 89.40 | 10.9 |
| 12.1 | 1.15 | 1.02 | 1.22 | 0.02 | 1.83 | 1.81 | 1.92 | 0.09 | 1.285 | 0.722 | 88.49 | 10.5 |
| 12.2 | 1.15 | 1.11 | 1.06 | 0.03 | 1.70 | 1.66 | 1.81 | 0.03 | 1.257 | 0.687 | 84.91 | 9.7 |
| 12.3 | 1.27 | 1.23 | 1.20 | 0.07 | 1.64 | 1.59 | 1.62 | 0.07 | 1.278 | 0.633 | 78.87 | 8.6 |
| 12.4 | 1.30 | 1.35 | 1.29 | 0.00 | 1.70 | 1.58 | 1.74 | 0.10 | 1.313 | 0.638 | 80.15 | 8.8 |
| 12.5 | 1.30 | 1.41 | 1.15 | -0.01 | 1.69 | 1.64 | 1.76 | 0.02 | 1.308 | 0.649 | 82.22 | 9.0 |
| 12.6 | 1.30 | 1.43 | 1.11 | 0.04 | 1.69 | 1.68 | 1.61 | 0.05 | 1.300 | 0.639 | 81.57 | 8.8 |
| 12.7 | 1.31 | 1.41 | 1.16 | 0.02 | 1.67 | 1.77 | 1.54 | 0.07 | 1.303 | 0.636 | 81.91 | 8.7 |
| 12.8 | 1.29 | 1.27 | 1.16 | -0.01 | 1.67 | 1.72 | 1.44 | 0.10 | 1.279 | 0.629 | 81.65 | 8.5 |
| 12.9 | 1.30 | 1.30 | 1.32 | -0.05 | 1.60 | 1.57 | 1.29 | 0.07 | 1.282 | 0.580 | 75.86 | 7.5 |
| 13.0 | 1.37 | 1.45 | 1.54 | -0.07 | 1.58 | 1.53 | 1.35 | 0.04 | 1.328 | 0.560 | 73.75 | 7.4 |
| 13.1 | 1.45 | 1.56 | 1.61 | -0.06 | 1.61 | 1.65 | 1.52 | -0.02 | 1.369 | 0.582 | 77.22 | 8.0 |
| 13.2 | 1.46 | 1.51 | 1.57 | 0.00 | 1.73 | 1.79 | 1.60 | -0.03 | 1.377 | 0.620 | 82.89 | 8.7 |
| 13.5 | 1.32 | 1.27 | 1.47 | 0.03 | 1.83 | 1.71 | 1.92 | -0.02 | 1.347 | 0.676 | 92.53 | 9.7 |
| 14.0 | 1.08 | 1.36 | 1.31 | -0.11 | 1.64 | 1.74 | 1.95 | -0.03 | 1.309 | 0.679 | 96.28 | 9.6 |
| 14.5 | 1.13 | 1.20 | 1.01 | 0.05 | 1.50 | 1.68 | 1.53 | 0.00 | 1.233 | 0.638 | 93.71 | 8.6 |
| 15.0 | 1.19 | 1.22 | 1.07 | 0.05 | 1.60 | 1.69 | 1.56 | 0.02 | 1.254 | 0.644 | 97.94 | 8.7 |
| 15.5 | 1.12 | 1.17 | 1.19 | -0.05 | 1.43 | 1.68 | 1.46 | 0.02 | 1.240 | 0.613 | 96.37 | 8.0 |
| 16.0 | 1.14 | 1.04 | 1.04 | 0.01 | 1.56 | 1.59 | 1.56 | 0.03 | 1.220 | 0.644 | 104.44 | 8.7 |
| 16.5 | 1.03 | 0.95 | 1.15 | -0.04 | 1.66 | 1.63 | 1.55 | 0.00 | 1.218 | 0.663 | 110.87 | 9.1 |
| 17.0 | 0.72 | 0.67 | 0.77 | -0.03 | 1.50 | 1.49 | 1.59 | 0.03 | 1.097 | 0.696 | 119.97 | 10.1 |
| 17.5 | 0.96 | 0.80 | 0.94 | -0.04 | 1.38 | 1.36 | 1.44 | 0.01 | 1.131 | 0.616 | 109.21 | 8.1 |
| 18.0 | 0.83 | 0.86 | 0.84 | 0.01 | 1.52 | 1.36 | 1.51 | -0.03 | 1.125 | 0.649 | 118.34 | 8.8 |
| 18.5 | 0.61 | 0.77 | 0.67 | -0.03 | 1.46 | 1.58 | 1.47 | 0.00 | 1.081 | 0.695 | 130.30 | 10.2 |
| 19.0 | 0.59 | 0.66 | 0.63 | 0.00 | 1.31 | 1.32 | 1.26 | 0.03 | 1.016 | 0.638 | 122.80 | 9.1 |
| 19.5 | 0.55 | 0.68 | 0.62 | -0.04 | 1.04 | 1.21 | 1.09 | -0.03 | 0.973 | 0.573 | 113.29 | 7.8 |
| 20.0 | 0.74 | 0.72 | 0.73 | 0.01 | 0.93 | 1.12 | 1.02 | -0.04 | 0.996 | 0.513 | 104.01 | 6.2 |
| 20.5 | 0.82 | 0.70 | 0.80 | 0.02 | 1.05 | 1.12 | 1.01 | 0.01 | 1.021 | 0.519 | 107.89 | 6.2 |
| 21.0 | 0.86 | 0.77 | 0.87 | 0.00 | 1.04 | 1.11 | 0.99 | -0.01 | 1.042 | 0.503 | 106.98 | 5.8 |
| 21.5 | 0.89 | 0.79 | 0.93 | 0.01 | 1.12 | 1.17 | 1.24 | -0.05 | 1.080 | 0.545 | 118.85 | 6.6 |
| 22.0 | 0.79 | 0.67 | 0.74 | 0.03 | 1.25 | 1.27 | 1.37 | -0.04 | 1.055 | 0.615 | 137.04 | 8.3 |
| 22.5 | 0.68 | 0.58 | 0.54 | 0.05 | 1.15 | 1.16 | 1.20 | 0.01 | 0.979 | 0.598 | 136.35 | 8.4 |
| 23.0 | 0.67 | 0.65 | 0.68 | -0.05 | 1.36 | 1.17 | 1.35 | 0.00 | 1.029 | 0.628 | 146.47 | 8.8 |
| 23.5 | 0.37 | 0.39 | 0.16 | 0.11 | 1.12 | 1.35 | 1.21 | -0.05 | 0.888 | 0.692 | 164.94 | 12.3 |
| 24.0 | 0.48 | 0.38 | 0.29 | 0.08 | 1.22 | 1.20 | 1.11 | 0.00 | 0.901 | 0.653 | 158.83 | 10.9 |
| 24.5 | 0.34 | 0.25 | 0.31 | 0.03 | 1.14 | 1.11 | 1.03 | 0.06 | 0.846 | 0.645 | 160.20 | 11.5 |
| 25.0 | 0.25 | 0.31 | 0.37 | -0.03 | 1.05 | 0.97 | 0.93 | 0.05 | 0.818 | 0.600 | 151.97 | 10.7 |

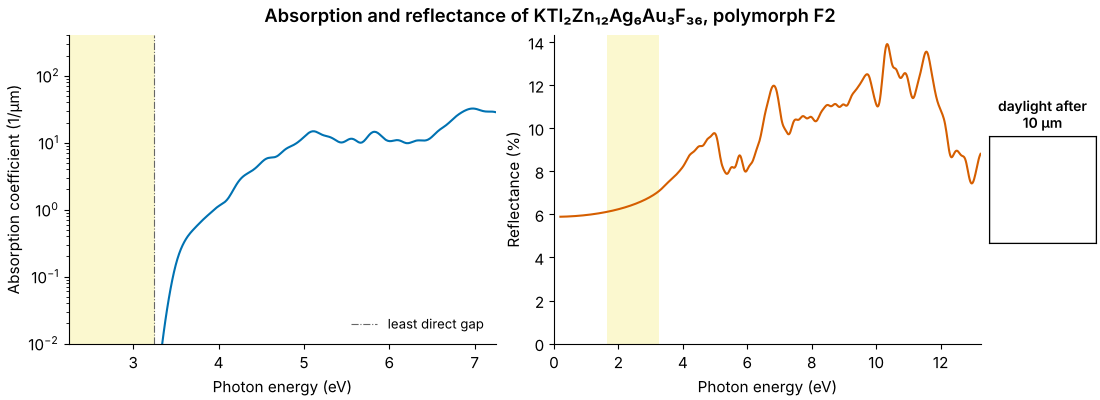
Ordering F2-1 (Cm). The absorption coefficient of the mean permittivity (left), and the reflectance face on as a mean over polarisations, smoothed by 0.05 eV (middle), moved up by 1.27 eV to HSE06's gap. Yellow marks the visible range. The square is the colour of daylight after 10 µm of the crystal, with no loss to reflection.

Daylight that has passed 10 µm of the crystal has the CIELAB coordinates L* 100, a* 0, b* 0, which is colourless. With no shift it has L* 73, a* 45, b* 119, which is orange. Daylight and the eye are the CIE's standards, D65 and the observer of 1931. Excitons, which are left out, absorb below the gap, and so could colour it.

These are the most prominent peaks of the mean ε₂ between bands below 13 eV, after smoothing by 0.1 eV. The shares are those of the transitions within 0.25 eV of each, by the shells on which they start and end.

| Energy (eV) | ε₂ | Largest shares |
| --- | --- | --- |
| 5.10 | 0.93 | Ag d → F p 14% and Ag d → Au s 10% |
| 6.96 | 1.61 | F p → F p 10% |
| 10.38 | 2.54 | F p → F p 10% and F p → Zn s 8% |

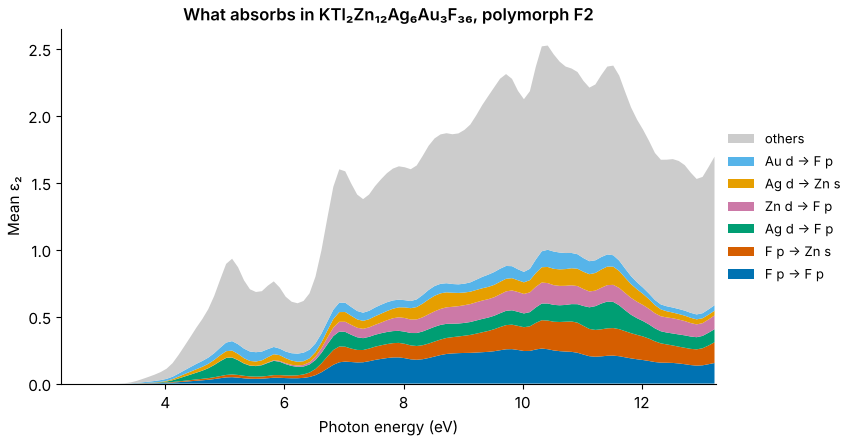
Ordering F2-1 (Cm). The mean ε₂, moved up by 1.27 eV to HSE06's gap, smoothed by 0.1 eV and split by the shells on which its transitions start and end. The shares are those at the coarser mesh's points, by the states' weights in the atoms' spheres.

#### Energy loss and films

A fast electron loses energy in proportion to −Im(1/ε), which peaks at a plasmon, where ε₁ passes through zero. A peak at which ε₁ stays far from zero comes from transitions between bands, and the main plasmon can lie above the range shown. Local fields, which are left out, move such peaks, and transitions above 30 eV count here only by their static part. The curve is highest near the end of its range, and isn't reliable there, since local fields can damp such a rise strongly and the calculated bands are running out.

A free-standing film of thickness d passes the share |(1 − r²) e^(iδ) / (1 − r² e^(2iδ))|² of the light, with r = (√ε − 1)/(√ε + 1) and δ = 2π √ε d/λ. The table gives it in %, for the mean permittivity.

| Wavelength (nm) | 50 nm | 200 nm | 1000 nm |
| --- | --- | --- | --- |
| 193 | 53.8 | 9.7 | 0.0 |
| 248 | 46.8 | 7.4 | 0.0 |
| 355 | 73.8 | 96.5 | 80.4 |
| 405 | 77.0 | 82.2 | 76.4 |
| 486 | 81.1 | 79.3 | 98.7 |
| 589 | 85.3 | 95.5 | 82.3 |
| 656 | 87.4 | 99.9 | 98.7 |
| 1064 | 94.4 | 81.0 | 97.5 |
| 1550 | 97.2 | 79.8 | 96.4 |
| 2500 | 98.9 | 87.4 | 84.4 |

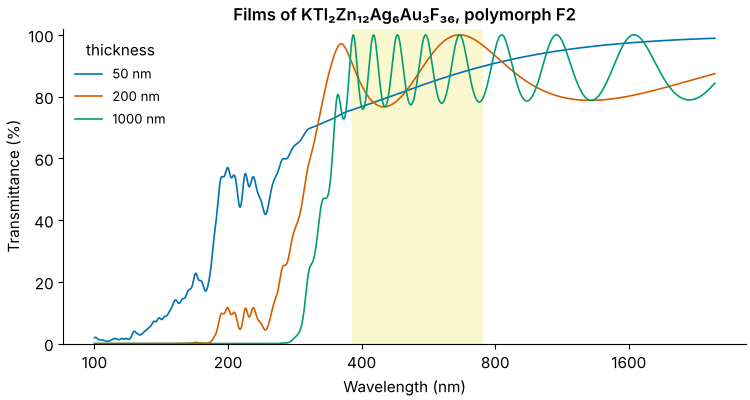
Ordering F2-1 (Cm). The transmittance of free-standing films of fine grains, with their interference fringes, moved up by 1.27 eV to HSE06's gap. Yellow marks the visible range.

#### Refractive index

Under the gap the principal indices are the roots of the tensor's eigenvalues, and the birefringence is the greatest less the least. The lattice's part, which lowers the index in the infrared, is left out.

| Wavelength (nm) | Least | Middle | Greatest | Mean | Birefringence |
| --- | --- | --- | --- | --- | --- |
| 405 | 1.706 | 1.710 | 1.715 | 1.711 | 0.009 |
| 486 | 1.682 | 1.684 | 1.688 | 1.685 | 0.007 |
| 589 | 1.666 | 1.668 | 1.672 | 1.669 | 0.005 |
| 656 | 1.661 | 1.662 | 1.666 | 1.663 | 0.005 |
| 1064 | 1.647 | 1.648 | 1.651 | 1.649 | 0.004 |
| 1550 | 1.643 | 1.644 | 1.647 | 1.644 | 0.004 |
| 2500 | 1.641 | 1.641 | 1.645 | 1.642 | 0.004 |
| 5000 | 1.639 | 1.640 | 1.643 | 1.641 | 0.004 |

The Abbe number is (n₅₈₉ − 1)/(n₄₈₆ − n₆₅₆) = 0.6689/0.02169 = 31. Infrared phonons and excitons, which are missing, would both lower it.

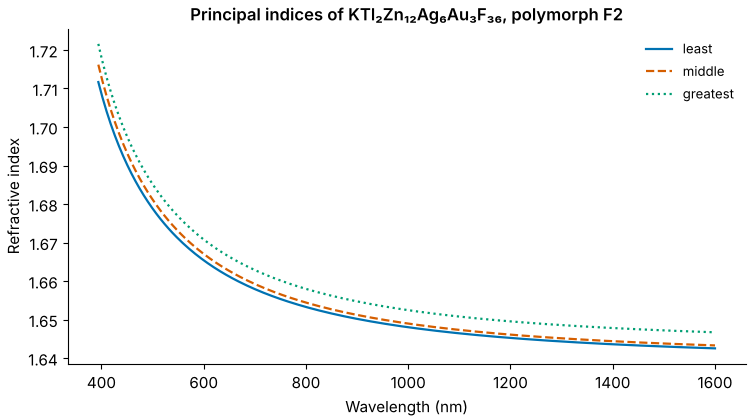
Ordering F2-1 (Cm). The three principal refractive indices where the crystal doesn't absorb by direct transitions, moved up by 1.27 eV to HSE06's gap. The lattice's part is left out.

Up to 2.44 eV the mean permittivity fits Sellmeier's form n² = 1.9461 + 0.7458 λ²/(λ² − 0.03860), with λ in µm, and misses by 4.0e-05 as a root mean square. From it come the group index, n − λ dn/dλ, and the dispersion of the group velocity, λ³/(2πc²) d²n/dλ². The lattice's part, which turns the dispersion negative in the infrared, is left out.

| Wavelength (nm) | Index | Group index | Dispersion (fs²/mm) |
| --- | --- | --- | --- |
| 589 | 1.669 | 1.732 | 227 |
| 656 | 1.663 | 1.711 | 190 |
| 1064 | 1.649 | 1.665 | 98 |
| 1550 | 1.644 | 1.652 | 63 |
| 2500 | 1.642 | 1.645 | 38 |

#### Excitons

The band structure's run gave the edges' curvatures along x, y and z, as inverse masses in units of the free electron's: 0.063, 0.052, 0.042 for holes and 1.008, 0.934, 1.029 for electrons. Their means are 0.052 and 0.990, so the reduced mass is μ = 1/(0.052 + 0.990) = 0.959. With the electronic permittivity ε = 2.69, the hydrogen model binds an exciton by 13.606 eV × μ/ε² = 1801 meV, at a radius of 0.529 Å × ε/μ = 1.5 Å. That radius is under 8 Å, the least at which the model is trusted here, so the number only says that the exciton is tightly bound.

#### As a solar absorber

A film of thickness d with a mirror behind it absorbs the share 1 − exp(−2αd) of each energy in the standard spectrum AM1.5G (ASTM G173, 1000 W/m²), which gives its short-circuit current J. Its dark current is taken as the emission of a perfect absorber with its gap of 3.2470 eV, without spin–orbit coupling, at 300 K: J₀ = 2πq (kT)³ (x² + 2x + 2) exp(−x)/(h³c²) = 1.24e-48 mA/cm², with q the electron's charge and x the gap over kT. So a weak edge lowers the current, and isn't allowed to raise the open-circuit voltage, V = kT ln(J/J₀ + 1)/q. The efficiency is the greatest power on the diode's curve, J × V × the fill factor, over the sunlight's. All the sunlight above the gap would give 1.0 mA/cm² and 2.6%, which is Shockley and Queisser's limit. Defects, reflection and transport are left out.

| Thickness (nm) | J (mA/cm²) | Share of the light above the gap (%) | V (V) | Fill factor | Efficiency (%) |
| --- | --- | --- | --- | --- | --- |
| 50 | 0.02 | 2 | 2.753 | 0.947 | 0.1 |
| 100 | 0.04 | 4 | 2.770 | 0.947 | 0.1 |
| 200 | 0.08 | 8 | 2.787 | 0.948 | 0.2 |
| 500 | 0.17 | 18 | 2.807 | 0.948 | 0.5 |
| 1000 | 0.28 | 30 | 2.819 | 0.948 | 0.8 |
| 2000 | 0.40 | 42 | 2.828 | 0.948 | 1.1 |
| 5000 | 0.54 | 57 | 2.836 | 0.948 | 1.5 |

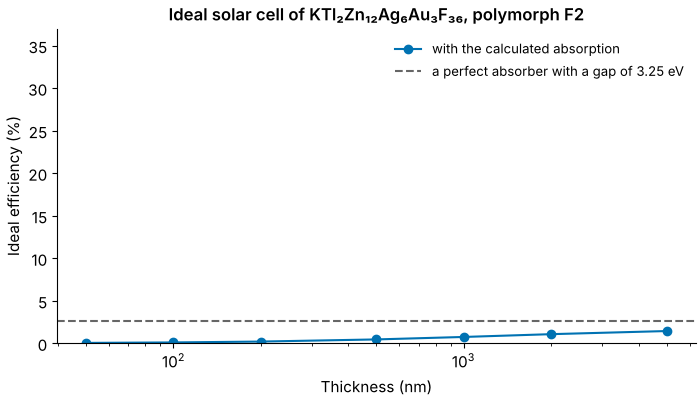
Ordering F2-1 (Cm). An ideal solar cell's efficiency against the film's thickness, with two passes of the light and a perfect absorber's dark current.

#### Error bars

Each value was found again from the coarser mesh's spectrum, and with the gap raised by its own error bar. Its error bar is the root of the sum of the two changes' squares. That covers the sampling of the Brillouin zone alone. The last column has each value with r²SCAN+rVV10's own gap, and so shows how much it hangs on the functional. Neither covers excitons, local fields or the lattice's motion.

|  | Finer mesh | Coarser mesh | Gap raised by its error bar | ± | With no shift |
| --- | --- | --- | --- | --- | --- |
| Mean electronic permittivity after the shift | 2.692 | 2.688 | 2.692 | 0.003 | 2.933 |
| Least principal permittivity | 2.687 | 2.676 | 2.687 | 0.010 | 2.925 |
| Greatest principal permittivity | 2.700 | 2.699 | 2.700 | 0.001 | 2.943 |
| Mean index at 589 nm | 1.6689 | 1.6674 | 1.6689 | 0.0015 | – |
| Birefringence at 589 nm without local fields | 0.0055 | 0.0090 | 0.0055 | 0.0036 | – |
| Abbe number | 30.8 | 31.5 | 30.8 | 0.7 | – |
| Energy at which absorption first reaches 1 per µm (eV) | 3.948 | 3.971 | 3.948 | 0.023 | 2.841 |
| Absorption 0.5 eV above the least direct gap (1/µm) | 0.57 | 0.24 | 0.57 | 0.34 | 0.37 |
| Absorption 1 eV above the least direct gap (1/µm) | 2.77 | 1.30 | 2.77 | 1.47 | 1.91 |
| Ideal solar efficiency of a 500 nm film (%) | 0.47 | 0.24 | 0.47 | 0.22 | 7.60 |
| Ideal solar efficiency of a 2 µm film (%) | 1.08 | 0.72 | 1.08 | 0.37 | 13.16 |
| Solar limit of a perfect absorber with the same gap (%) | 2.58 | 2.58 | 2.58 | 0.00 | 23.36 |
| Reflectance at 589 nm (%) | 6.28 | 6.26 | 6.28 | 0.02 | 7.79 |

The error bar of HSE06's gaps is the 0.0000 eV between its two meshes, and covers the mesh alone.

### Ordering F2-128 (P-1)

#### Set-up

The cell has 60 atoms, and these vectors in Å, which fix the axes x, y and z and all fractional coordinates: a₁ = (7.9816, 0.0054, -0.0005); a₂ = (0.0688, 7.9755, -0.0017); a₃ = (3.9118, 3.8849, 11.9303). The ground state is that of r²SCAN+rVV10 in VASP, at 600 eV on a 3×3×2 mesh, with 606 valence electrons.

```
       N       E                     dE             d eps       ncg     rms          rms(c)
DAV:   1    -0.702262428770E+03   -0.70226E+03   -0.16042E+01 11936   0.306E+01    0.749E+00
DAV:   2    -0.701764001703E+03    0.49843E+00   -0.25836E+00 10976   0.270E+01    0.504E+00
DAV:   3    -0.701766444324E+03   -0.24426E-02   -0.42231E-01 13176   0.682E+00    0.262E+00
DAV:   4    -0.701760326752E+03    0.61176E-02   -0.70774E-02 11984   0.515E+00    0.302E-01
DAV:   5    -0.701759326788E+03    0.99996E-03   -0.10431E-02 10744   0.245E+00    0.110E-01
DAV:   6    -0.701759871188E+03   -0.54440E-03   -0.45802E-03 10840   0.452E-01    0.109E-01
DAV:   7    -0.701759937633E+03   -0.66445E-04   -0.61356E-04  7760   0.202E-01    0.730E-02
DAV:   8    -0.701759988902E+03   -0.51269E-04   -0.32842E-04  7040   0.591E-01    0.355E-02
DAV:   9    -0.701760003377E+03   -0.14475E-04   -0.14162E-04  7648   0.103E-01
   1 F= -.70176000E+03 E0= -.70176000E+03  d E =-.668502E-36
```

Its density was then held while many empty bands were found on other meshes. ε₂ is the sum of the squared dipoles of all the vertical transitions at each energy, broadened by Gaussians of 0.1 eV, since tetrahedra need too much memory in so large a cell. This treats electrons and holes as independent, so it has no excitons, no local fields and no transitions that need a phonon. These are the optical run's main settings.

```
ENCUT = 600
NBANDS = 520
ISMEAR = 0
SIGMA = 0.1
METAGGA = R2SCAN
LUSE_VDW = True
BPARAM = 11.95
CPARAM = 0.0093
ICHARG = 11
LOPTICS = True
OMEGAMAX = 120
NEDOS = 12001
CSHIFT = 1e-06
```

#### Convergence

On the 2×2×1 mesh VASP's real part begins with the static tensor:

```
  frequency dependent      REAL DIELECTRIC FUNCTION (independent particle, no local field effects) density-density
     E(ev)        X           Y           Z
    0.000000    2.941376    2.943189    2.928440
```

On the 3×3×2 mesh VASP's real part begins with the static tensor:

```
  frequency dependent      REAL DIELECTRIC FUNCTION (independent particle, no local field effects) density-density
     E(ev)        X           Y           Z
    0.000000    2.944004    2.944027    2.945256
```

| Mesh | Distinct points | Bands | Complete to (eV) | Least direct gap (eV) | ε₁(0) along x | Along y | Along z | Mean |
| --- | --- | --- | --- | --- | --- | --- | --- | --- |
| 2×2×1 | 4 | 528 | 26.44 | 1.803 | 2.941 | 2.943 | 2.928 | 2.937 |
| 3×3×2 | 10 | 528 | 26.45 | 1.803 | 2.944 | 2.944 | 2.945 | 2.944 |

A run is complete up to its top band's lowest level, measured from the valence top. VASP rounds the number of bands up to suit its processors, so two meshes can have unlike numbers. The finer mesh is the one used from here on. As a check, the static limit was also summed directly from the dipoles at the mesh's points, as ε = 1 + (8π e²/V) Σ w r²/ΔE, where r² is the squared dipole as a mean over x, y and z, with e² = 14.400 eV Å, V = 759.51 Å³ and w each point's weight with its spins. That gives 2.944, against 2.944 from VASP. Up to 24 eV, where both runs are complete, this sum is 2.827 on the coarser mesh and 2.834 on the finer. The table shows how this sum and the oscillator strengths build up with the transitions' energy.

| Up to (eV) | ε₁(0) so far | Electrons' worth of strength |
| --- | --- | --- |
| 2 | 1.000 | 0.00 |
| 3 | 1.037 | 0.14 |
| 4 | 1.144 | 0.89 |
| 5 | 1.242 | 1.98 |
| 6 | 1.368 | 4.10 |
| 7 | 1.529 | 7.85 |
| 8 | 1.690 | 12.84 |
| 9 | 1.852 | 19.28 |
| 10 | 2.010 | 27.16 |
| 12 | 2.224 | 41.19 |
| 14 | 2.389 | 56.40 |
| 16 | 2.519 | 72.53 |
| 18 | 2.624 | 89.26 |
| 20 | 2.696 | 103.43 |
| 22 | 2.772 | 121.87 |
| 24 | 2.834 | 140.03 |
| 26 | 2.877 | 154.57 |
| 28 | 2.909 | 167.28 |
| 30 | 2.924 | 174.41 |
| all | 2.944 | 191.84 |

A complete set of bands would give about the cell's 606 electrons, so 414 are missing, all in transitions above 26.45 eV. One electron's strength at the energy ΔE adds (4π e² ħ²/mV)/ΔE² = 1.82 eV²/ΔE² to the static permittivity. So the permittivity here is too low, by at most 414 × 1.82/26.45² = 1.07, and by less as far as those transitions lie higher.

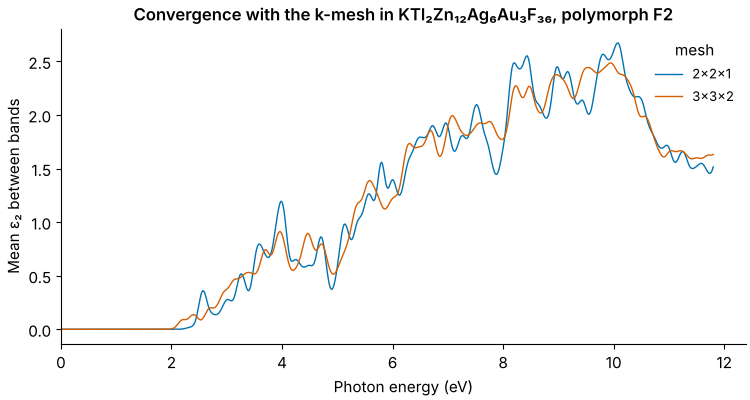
Ordering F2-128 (P-1). The mean ε₂ of transitions between bands on each k-mesh, as calculated, with no shift and no further smoothing.

#### The gap

The band edges were sought on the finer mesh and in a further run at the held density, at Γ and at the band edges' own points. These are VASP's levels in eV round the gap, where the edges and the least direct gap lie.

```
 k-point     2 :      -0.3333    0.3333    0.5000
  band No.  band energies     occupation
    302       2.4090      2.00000
    303       2.6000      2.00000
    304       5.0378      0.00000
    305       5.4626      0.00000
 k-point     1 :       0.0000    0.0000    0.0000
  band No.  band energies     occupation
    302       2.4992      2.00000
    303       2.5790      2.00000
    304       4.3816      0.00000
    305       5.6387      0.00000
```

So r²SCAN+rVV10 has the valence top at (-0.333, 0.333, 0.5) and the conduction bottom at Γ, and its gap is 4.3816 − 2.6000 = 1.782 eV. The least direct gap is 1.803 eV, at Γ.

A semilocal functional tends to make gaps too narrow, so the levels were calculated again in the hybrid HSE06. A gap needs fewer k-points than a spectrum does. It was run at 500 eV on a 2×2×1 mesh, with the band edges' own points added at no weight where the mesh lacks them. r²SCAN was run first with the same settings and no rVV10, to give the starting orbitals and a gap to compare with.

```
 k-point     4 :       0.5000    0.5000    0.0000
  band No.  band energies     occupation
    302       2.3951      2.00000
    303       2.6288      2.00000
    304       5.4239      0.00000
    305       5.5310      0.00000
 k-point     1 :       0.0000    0.0000    0.0000
  band No.  band energies     occupation
    302       2.5174      2.00000
    303       2.5943      2.00000
    304       4.4297      0.00000
    305       5.6914      0.00000
```

Its gap is 4.4297 − 2.6288 = 1.801 eV, and its least direct gap among these few points 1.835 eV. The hybrid then took these settings and cycles.

```
ENCUT = 500
NBANDS = 320
GGA = PE
LHFCALC = True
HFSCREEN = 0.20787
PRECFOCK = Fast
```

```
       N       E                     dE             d eps       ncg     rms          rms(c)
DAV:   1    -0.255063961437E+03   -0.25506E+03   -0.48259E+00  5648   0.546E+01    0.936E+00
DAV:   2    -0.255249201014E+03   -0.18524E+00   -0.17438E+00  5232   0.567E+00    0.736E+00
DAV:   3    -0.255249180563E+03    0.20451E-04   -0.10386E-01  5952   0.294E+00    0.545E+00
DAV:   4    -0.255245520321E+03    0.36602E-02   -0.17127E-02  4480   0.166E+00    0.394E+00
DAV:   5    -0.255244286141E+03    0.12342E-02   -0.28287E-03  2048   0.657E-01    0.287E+00
DAV:   6    -0.255243885288E+03    0.40085E-03   -0.20495E-03  2000   0.294E-01    0.218E+00
DAV:   7    -0.255243790329E+03    0.94959E-04   -0.14960E-03  1904   0.230E-01
   1 F= -.25524379E+03 E0= -.25524379E+03  d E =-.420015E-58
```

These are its levels at every point that was run.

```
 k-point     1 :       0.0000    0.0000    0.0000
  band No.  band energies     occupation
    302       1.7162      2.00000
    303       1.7472      2.00000
    304       4.8734      0.00000
    305       6.1500      0.00000
 k-point     2 :       0.5000    0.0000    0.0000
  band No.  band energies     occupation
    302       1.6409      2.00000
    303       1.7174      2.00000
    304       5.5388      0.00000
    305       5.6120      0.00000
 k-point     3 :       0.0000    0.5000    0.0000
  band No.  band energies     occupation
    302       1.6794      2.00000
    303       1.7101      2.00000
    304       5.5686      0.00000
    305       5.6090      0.00000
 k-point     4 :       0.5000    0.5000    0.0000
  band No.  band energies     occupation
    302       1.5508      2.00000
    303       1.8059      2.00000
    304       5.9386      0.00000
    305       6.0367      0.00000
 k-point     5 :      -0.3333    0.3333    0.5000
  band No.  band energies     occupation
    302       1.5967      2.00000
    303       1.7905      2.00000
    304       5.5706      0.00000
    305       6.0243      0.00000
```

The valence top lies at (0.5, 0.5, 0) and the conduction bottom at Γ, so the gap is 4.8734 − 1.8059 = 3.067 eV. Among these points the least direct gap is 3.126 eV, at Γ. At the same settings the hybrid thus changes the gap by +1.267 eV. Those settings, with no rVV10, a lower cutoff and fewer points, take the gap from r²SCAN+rVV10's 1.782 to 1.801 eV, which no error bar here covers. Against the gap of the spectrum's own bands, HSE06's lies 3.0675 − 1.7816 = 1.2859 eV higher. Moving all their empty levels up by that puts their least direct gap at 1.803 + 1.286 = 3.09 eV.

For an error bar both were run again on a 1×1×1 mesh. First r²SCAN, then HSE06:

```
 k-point     2 :      -0.3333    0.3333    0.5000
  band No.  band energies     occupation
    302       2.4380      2.00000
    303       2.6443      2.00000
    304       5.0908      0.00000
    305       5.5216      0.00000
 k-point     1 :       0.0000    0.0000    0.0000
  band No.  band energies     occupation
    302       2.5111      2.00000
    303       2.6383      2.00000
    304       4.4303      0.00000
    305       5.6879      0.00000
```

```
 k-point     2 :      -0.3333    0.3333    0.5000
  band No.  band energies     occupation
    302       1.6346      2.00000
    303       1.8276      2.00000
    304       5.5699      0.00000
    305       6.0242      0.00000
 k-point     1 :       0.0000    0.0000    0.0000
  band No.  band energies     occupation
    302       1.7187      2.00000
    303       1.7593      2.00000
    304       4.8902      0.00000
    305       6.1516      0.00000
```

Here the gaps are 4.4303 − 2.6443 = 1.786 eV and 4.8902 − 1.8276 = 3.063 eV, so the hybrid's change is +1.277 eV. HSE06's gaps on the two meshes differ by |3.0675 − 3.0626| = 0.0049 eV.

Heavy atoms' orbitals make up part of the band edges, so r²SCAN was also run with spinors and spin–orbit coupling, self-consistently on a 2×2×1 mesh with the band edges' own points added. Without the coupling it gave edges that are already printed above. These are the edges with it, where each level holds one electron.

```
 k-point     4 :       0.5000    0.5000    0.0000
  band No.  band energies     occupation
    603       2.6270      1.00000
    604       2.6270      1.00000
    605       2.8412      1.00000
    606       2.8412      1.00000
    607       5.4098      0.00000
    608       5.4098      0.00000
    609       5.5144      0.00000
    610       5.5144      0.00000
 k-point     1 :       0.0000    0.0000    0.0000
  band No.  band energies     occupation
    603       2.7147      1.00000
    604       2.7147      1.00000
    605       2.8276      1.00000
    606       2.8276      1.00000
    607       4.4332      0.00000
    608       4.4332      0.00000
    609       5.6780      0.00000
    610       5.6780      0.00000
```

The gap goes from 4.4297 − 2.6288 = 1.801 eV to 4.4332 − 2.8412 = 1.592 eV, a change of -0.209 eV. Added to HSE06's gap, that gives 2.86 eV. The spectrum below leaves the coupling out.

#### Which transitions are allowed

A transition's oscillator strength along an axis is f = ΔE |r|² / (ħ²/2m), with r the dipole between its two states, read from VASP's file WAVEDER. It is added up over degenerate levels, for one spin. ħ²/2m is 3.810 eV Å². Here and below, physical constants are CODATA's. V1 is the highest filled band and C1 the lowest empty one. Here a transition counts as allowed if f reaches 0.05 along some axis, as forbidden if it stays under 0.001, and as weak in between. These are the lowest at the points of the further run, among those from at most the 11 highest filled bands to at most the 7 lowest empty ones, with r²SCAN+rVV10's own energies.

At Γ:

| ΔE (eV) | From | To | r² along x, y, z (Å²) | f along x | f along y | f along z | Kind |
| --- | --- | --- | --- | --- | --- | --- | --- |
| 1.803 | V1 (Au d 77% and F p 20%) | C1 (Zn s 20%, Au d 19%, F p 18%, Au s 16% and F s 12%) | 0.0000, 0.0000, 0.0000 | 0.0000 | 0.0000 | 0.0000 | forbidden |
| 1.882 | V2 (Au d 73% and F p 20%) | C1 (Zn s 20%, Au d 19%, F p 18%, Au s 16% and F s 12%) | 0.0000, 0.0000, 0.0000 | 0.0000 | 0.0000 | 0.0000 | forbidden |
| 2.145 | V3 (Au d 65% and F p 20%) | C1 (Zn s 20%, Au d 19%, F p 18%, Au s 16% and F s 12%) | 0.0000, 0.0000, 0.0000 | 0.0000 | 0.0000 | 0.0000 | forbidden |
| 2.258 | V4 (Ag d 73% and F p 19%) | C1 (Zn s 20%, Au d 19%, F p 18%, Au s 16% and F s 12%) | 0.0000, 0.0000, 0.0000 | 0.0000 | 0.0000 | 0.0000 | forbidden |
| 2.313 | V5+6 (Ag d 79% and F p 18%) | C1 (Zn s 20%, Au d 19%, F p 18%, Au s 16% and F s 12%) | 0.0001, 0.0136, 0.0005 | 0.0001 | 0.0083 | 0.0003 | weak |
| 2.340 | V7 (Ag d 80% and F p 19%) | C1 (Zn s 20%, Au d 19%, F p 18%, Au s 16% and F s 12%) | 0.0000, 0.0000, 0.0000 | 0.0000 | 0.0000 | 0.0000 | forbidden |
| 2.358 | V8 (Ag d 81% and F p 18%) | C1 (Zn s 20%, Au d 19%, F p 18%, Au s 16% and F s 12%) | 0.0023, 0.0001, 0.0000 | 0.0014 | 0.0001 | 0.0000 | weak |
| 2.371 | V9 (Ag d 81% and F p 18%) | C1 (Zn s 20%, Au d 19%, F p 18%, Au s 16% and F s 12%) | 0.0105, 0.0000, 0.0000 | 0.0066 | 0.0000 | 0.0000 | weak |
| 2.477 | V10 (Au d 72% and F p 15%) | C1 (Zn s 20%, Au d 19%, F p 18%, Au s 16% and F s 12%) | 0.0000, 0.0000, 0.0000 | 0.0000 | 0.0000 | 0.0000 | forbidden |
| 2.614 | V11 (Ag d 50%, F p 27% and Tl s 22%) | C1 (Zn s 20%, Au d 19%, F p 18%, Au s 16% and F s 12%) | 0.0000, 0.0004, 0.0973 | 0.0000 | 0.0003 | 0.0668 | allowed |
| 3.060 | V1 (Au d 77% and F p 20%) | C2 (F p 27%, Zn s 20%, Ag s 14% and F s 13%) | 0.0000, 0.0000, 0.0000 | 0.0000 | 0.0000 | 0.0000 | forbidden |
| 3.139 | V2 (Au d 73% and F p 20%) | C2 (F p 27%, Zn s 20%, Ag s 14% and F s 13%) | 0.0000, 0.0000, 0.0000 | 0.0000 | 0.0000 | 0.0000 | forbidden |

At (-0.333, 0.333, 0.5):

| ΔE (eV) | From | To | r² along x, y, z (Å²) | f along x | f along y | f along z | Kind |
| --- | --- | --- | --- | --- | --- | --- | --- |
| 2.438 | V1 (Au d 76% and F p 20%) | C1 (F p 29%, Au s 24%, Au d 17% and Zn s 11%) | 0.0069, 0.0248, 0.0049 | 0.0044 | 0.0159 | 0.0031 | weak |
| 2.629 | V2 (Au d 73% and F p 19%) | C1 (F p 29%, Au s 24%, Au d 17% and Zn s 11%) | 0.0000, 0.0086, 0.0066 | 0.0000 | 0.0060 | 0.0046 | weak |
| 2.784 | V3 (Au d 62%, F p 20% and Ag d 12%) | C1 (F p 29%, Au s 24%, Au d 17% and Zn s 11%) | 0.0525, 0.0077, 0.0055 | 0.0383 | 0.0056 | 0.0040 | weak |
| 2.863 | V1 (Au d 76% and F p 20%) | C2 (F p 33% and Au s 30%) | 0.0004, 0.0017, 0.0009 | 0.0003 | 0.0013 | 0.0006 | weak |
| 2.954 | V4 (Ag d 78% and F p 18%) | C1 (F p 29%, Au s 24%, Au d 17% and Zn s 11%) | 0.0012, 0.0015, 0.0145 | 0.0009 | 0.0012 | 0.0112 | weak |
| 2.959 | V5 (Ag d 75% and F p 18%) | C1 (F p 29%, Au s 24%, Au d 17% and Zn s 11%) | 0.0032, 0.0054, 0.0035 | 0.0025 | 0.0042 | 0.0027 | weak |
| 3.011 | V6 (Ag d 77% and F p 18%) | C1 (F p 29%, Au s 24%, Au d 17% and Zn s 11%) | 0.0002, 0.0003, 0.0059 | 0.0001 | 0.0002 | 0.0047 | weak |
| 3.043 | V7 (Ag d 79% and F p 18%) | C1 (F p 29%, Au s 24%, Au d 17% and Zn s 11%) | 0.0025, 0.0007, 0.0015 | 0.0020 | 0.0006 | 0.0012 | weak |
| 3.047 | V8 (Ag d 72% and F p 18%) | C1 (F p 29%, Au s 24%, Au d 17% and Zn s 11%) | 0.0068, 0.0015, 0.0019 | 0.0054 | 0.0012 | 0.0015 | weak |
| 3.051 | V9 (Ag d 79% and F p 18%) | C1 (F p 29%, Au s 24%, Au d 17% and Zn s 11%) | 0.0001, 0.0045, 0.0000 | 0.0001 | 0.0036 | 0.0000 | weak |
| 3.054 | V2 (Au d 73% and F p 19%) | C2 (F p 33% and Au s 30%) | 0.0001, 0.0346, 0.0000 | 0.0001 | 0.0277 | 0.0000 | weak |
| 3.118 | V1 (Au d 76% and F p 20%) | C3 (F p 27%, Zn s 20%, Ag s 18% and F s 14%) | 0.0198, 0.0038, 0.0048 | 0.0162 | 0.0031 | 0.0039 | weak |

The lowest transition, at Γ, goes from Au d 77% and F p 20% to Zn s 20%, Au d 19%, F p 18%, Au s 16% and F s 12%. It is forbidden. The lowest allowed one at the points listed lies 0.811 eV higher, at Γ.

#### The spectrum

These are rows of VASP's imaginary part, every 0.1 eV and then every 0.5, on the 3×3×2 mesh, from just under the gap, before any shift.

```
  frequency dependent IMAGINARY DIELECTRIC FUNCTION (independent particle, no local field effects) density-density
     E(ev)      X         Y         Z
    1.600000    0.000000    0.000000    0.000000
    1.700000    0.000000    0.000000    0.000000
    1.800000    0.000002    0.000000    0.000000
    1.900000    0.000082    0.000055    0.000007
    2.000000    0.005466    0.004587    0.000615
    2.100000    0.054910    0.061826    0.009518
    2.200000    0.092159    0.149493    0.023548
    2.300000    0.115836    0.159424    0.015041
    2.400000    0.222683    0.160369    0.031395
    2.500000    0.111010    0.091914    0.073239
    2.600000    0.117632    0.094298    0.178376
    2.700000    0.254940    0.123544    0.211200
    2.800000    0.270715    0.167274    0.180699
    2.900000    0.281583    0.251224    0.384520
    3.000000    0.300375    0.421975    0.407882
    3.100000    0.458320    0.532517    0.336694
    3.200000    0.492462    0.453039    0.478891
    3.300000    0.463638    0.458849    0.595930
    3.400000    0.494539    0.472652    0.634951
    3.500000    0.435637    0.440017    0.660068
    3.600000    0.565393    0.482393    0.776694
    3.700000    0.704638    0.681350    0.870180
    3.800000    0.615111    0.746000    0.712615
    3.900000    0.807041    0.785724    0.943995
    4.000000    0.808532    0.912895    0.916020
    4.100000    0.606368    0.758964    0.625498
    4.200000    0.560834    0.551890    0.546426
    4.300000    0.648452    0.515225    0.710567
    4.400000    0.926058    0.735332    0.783509
    4.500000    1.006542    0.913496    0.677196
    4.600000    0.780678    0.847781    0.589797
    4.700000    0.885826    0.860475    0.666232
    4.800000    0.703808    0.719793    0.630753
    4.900000    0.502233    0.574167    0.487489
    5.000000    0.532991    0.549803    0.585748
    5.100000    0.662852    0.649663    0.762801
    5.200000    0.789057    0.830921    0.914563
    5.300000    1.089014    1.048689    1.093182
    5.400000    1.181903    1.161460    1.199784
    5.500000    1.306761    1.380150    1.235305
    5.600000    1.429363    1.397871    1.334587
    5.700000    1.314148    1.264787    1.270679
    5.800000    1.122531    1.219795    1.143187
    5.900000    0.975981    1.144748    1.287411
    6.000000    1.097191    1.157012    1.383177
    6.100000    1.298902    1.299080    1.248475
    6.200000    1.587979    1.568337    1.469828
    6.300000    1.693768    1.758879    1.746497
    6.400000    1.640347    1.781515    1.670792
    6.500000    1.679051    1.747398    1.673401
    6.600000    1.886850    1.722167    1.718492
    6.700000    1.983425    1.757140    1.840189
    6.800000    1.727951    1.659306    1.616747
    6.900000    1.727414    1.641123    1.567358
    7.000000    1.921067    1.902536    1.824294
    7.100000    1.933671    2.148362    1.890955
    7.200000    1.913503    1.983930    1.801060
    7.300000    1.908470    1.843817    1.711803
    7.400000    1.991727    1.757323    1.701202
    7.500000    2.034968    1.789821    1.864832
    7.600000    1.948807    1.804832    2.008812
    7.700000    1.872855    1.945151    1.937363
    7.800000    1.932677    1.995850    1.832914
    7.900000    1.748233    1.966598    1.703716
    8.000000    1.764946    1.827991    1.725858
    8.100000    2.033172    1.847141    2.005605
    8.200000    2.333458    2.141943    2.276827
    8.300000    2.223677    2.266369    2.146024
    8.400000    2.175926    2.230769    2.180168
    8.500000    2.143638    2.145774    2.464282
    8.600000    1.950905    2.061054    2.230301
    8.700000    1.964006    2.064531    2.047560
    8.800000    2.151140    2.166773    2.267776
    8.900000    2.326200    2.274482    2.440606
    9.000000    2.335843    2.337280    2.448420
    9.100000    2.283950    2.302706    2.374617
    9.200000    2.144437    2.182921    2.274775
    9.300000    2.135310    2.155077    2.199619
    9.400000    2.409517    2.375882    2.221135
    9.500000    2.434796    2.565694    2.317719
    9.600000    2.323898    2.520634    2.473149
    9.700000    2.355861    2.415756    2.413741
    9.800000    2.345799    2.437175    2.473425
    9.900000    2.335516    2.516886    2.552986
   10.000000    2.369256    2.616111    2.406912
   10.100000    2.280192    2.624213    2.254011
   10.200000    2.366650    2.498380    2.204188
   10.300000    2.364533    2.262374    2.221793
   10.400000    2.201386    1.995265    2.133209
   10.500000    1.925162    1.878454    2.149059
   10.600000    1.894819    1.856522    2.174958
   10.700000    1.808712    1.687082    2.011086
   10.800000    1.640720    1.599975    1.815241
   10.900000    1.644314    1.576003    1.609711
   11.000000    1.807897    1.552634    1.606535
   11.100000    1.769666    1.588253    1.613430
   11.200000    1.755560    1.619146    1.619956
   11.300000    1.718098    1.508939    1.687646
   11.400000    1.576552    1.520320    1.672008
   11.500000    1.560544    1.663819    1.578825
   11.600000    1.506754    1.695352    1.582816
   11.700000    1.537028    1.638786    1.697222
   11.800000    1.593322    1.605433    1.690992
   12.000000    1.678611    1.764542    1.707933
   12.500000    1.651447    1.814649    1.923844
   13.000000    1.785491    1.695986    1.616916
   13.500000    1.454957    1.503899    1.575324
   14.000000    1.545129    1.402603    1.420429
   14.500000    1.568314    1.614336    1.494070
   15.000000    1.616946    1.553398    1.500652
   15.500000    1.500293    1.518950    1.547695
   16.000000    1.456381    1.540453    1.478191
   16.500000    1.448808    1.472521    1.437975
   17.000000    1.464678    1.319844    1.372846
   17.500000    1.236883    1.296779    1.347216
   18.000000    1.218364    1.245705    1.247104
   18.500000    1.070846    1.026285    0.996542
   19.000000    1.037654    0.971635    1.065834
   19.500000    1.014633    1.030387    1.042493
   20.000000    1.180238    1.165517    1.164587
   20.500000    1.396374    1.296818    1.281431
   21.000000    1.311859    1.261374    1.281407
   21.500000    1.152096    1.194411    1.238222
   22.000000    1.296486    1.204983    1.222779
   22.500000    1.196391    1.290752    1.108992
   23.000000    1.164542    1.110464    1.158121
   23.500000    0.997407    0.983728    1.157881
```

Every transition under 30 eV was moved up by the 1.286 eV that brings the gap to HSE06's, with its dipole kept, and ε₁ was found again. That takes the mean static permittivity from 2.94 to 2.70, with principal values from 2.69 to 2.70.

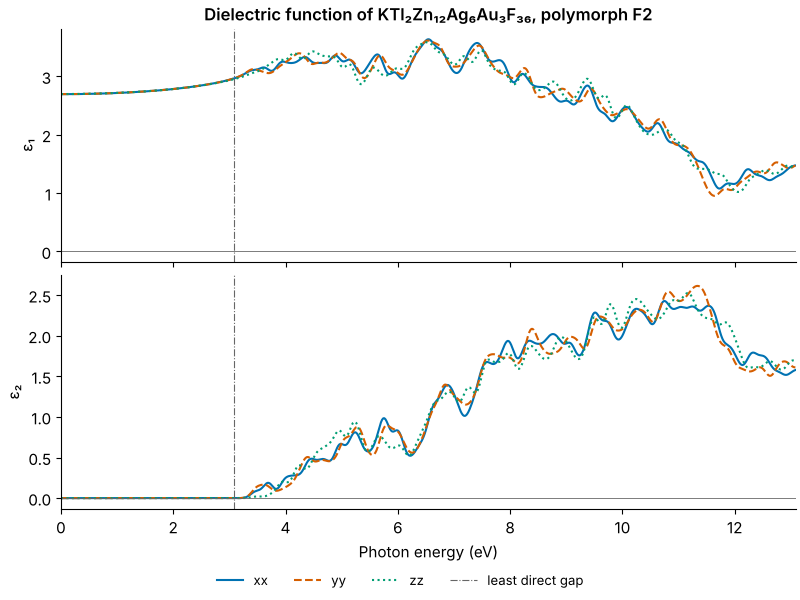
Ordering F2-128 (P-1). The real (top) and imaginary (bottom) diagonal parts of the dielectric tensor from independent transitions in r²SCAN+rVV10, moved up by 1.29 eV to HSE06's gap, smoothed by 0.05 eV.

The table gives the tensor that results, in the axes above, each value as a mean over 0.02 eV. The complex index is n + ik = √ε, the absorption coefficient is α = 4πk/λ, and the reflectance face on is |(√ε − 1)/(√ε + 1)|². In the table n, k and α are those of the mean of the tensor's diagonal, and R is the mean over its three principal polarisations.

| Energy (eV) | ε₁ xx | ε₁ yy | ε₁ zz | ε₁ xy | ε₁ xz | ε₁ yz | ε₂ xx | ε₂ yy | ε₂ zz | ε₂ xy | ε₂ xz | ε₂ yz | n | k | α (1/µm) | R (%) |
| --- | --- | --- | --- | --- | --- | --- | --- | --- | --- | --- | --- | --- | --- | --- | --- | --- |
| 0.0 | 2.69 | 2.70 | 2.70 | 0.00 | 0.00 | 0.00 | 0.00 | 0.00 | 0.00 | 0.00 | 0.00 | 0.00 | 1.642 | 0.000 | 0.00 | 5.9 |
| 0.5 | 2.70 | 2.70 | 2.70 | 0.00 | 0.00 | 0.00 | 0.00 | 0.00 | 0.00 | 0.00 | 0.00 | 0.00 | 1.643 | 0.000 | 0.00 | 5.9 |
| 1.0 | 2.71 | 2.72 | 2.72 | 0.00 | 0.00 | 0.00 | 0.00 | 0.00 | 0.00 | 0.00 | 0.00 | 0.00 | 1.648 | 0.000 | 0.00 | 6.0 |
| 1.5 | 2.74 | 2.74 | 2.74 | 0.01 | 0.00 | 0.00 | 0.00 | 0.00 | 0.00 | 0.00 | 0.00 | 0.00 | 1.656 | 0.000 | 0.00 | 6.1 |
| 2.0 | 2.78 | 2.78 | 2.78 | 0.01 | -0.01 | 0.00 | 0.00 | 0.00 | 0.00 | 0.00 | 0.00 | 0.00 | 1.668 | 0.000 | 0.00 | 6.3 |
| 2.1 | 2.79 | 2.79 | 2.79 | 0.01 | -0.01 | 0.00 | 0.00 | 0.00 | 0.00 | 0.00 | 0.00 | 0.00 | 1.671 | 0.000 | 0.00 | 6.3 |
| 2.2 | 2.80 | 2.80 | 2.80 | 0.01 | -0.01 | 0.00 | 0.00 | 0.00 | 0.00 | 0.00 | 0.00 | 0.00 | 1.675 | 0.000 | 0.00 | 6.4 |
| 2.3 | 2.82 | 2.82 | 2.82 | 0.01 | -0.01 | 0.00 | 0.00 | 0.00 | 0.00 | 0.00 | 0.00 | 0.00 | 1.678 | 0.000 | 0.00 | 6.4 |
| 2.4 | 2.83 | 2.83 | 2.83 | 0.01 | -0.01 | 0.00 | 0.00 | 0.00 | 0.00 | 0.00 | 0.00 | 0.00 | 1.682 | 0.000 | 0.00 | 6.5 |
| 2.5 | 2.84 | 2.84 | 2.84 | 0.01 | -0.01 | -0.01 | 0.00 | 0.00 | 0.00 | 0.00 | 0.00 | 0.00 | 1.686 | 0.000 | 0.00 | 6.5 |
| 2.6 | 2.86 | 2.86 | 2.86 | 0.01 | -0.01 | -0.01 | 0.00 | 0.00 | 0.00 | 0.00 | 0.00 | 0.00 | 1.691 | 0.000 | 0.00 | 6.6 |
| 2.7 | 2.88 | 2.88 | 2.87 | 0.01 | -0.01 | -0.01 | 0.00 | 0.00 | 0.00 | 0.00 | 0.00 | 0.00 | 1.696 | 0.000 | 0.00 | 6.7 |
| 2.8 | 2.90 | 2.90 | 2.89 | 0.01 | -0.01 | -0.01 | 0.00 | 0.00 | 0.00 | 0.00 | 0.00 | 0.00 | 1.701 | 0.000 | 0.00 | 6.7 |
| 2.9 | 2.92 | 2.92 | 2.91 | 0.01 | -0.01 | -0.01 | 0.00 | 0.00 | 0.00 | 0.00 | 0.00 | 0.00 | 1.707 | 0.000 | 0.00 | 6.8 |
| 3.0 | 2.94 | 2.94 | 2.93 | 0.02 | -0.01 | -0.01 | 0.00 | 0.00 | 0.00 | 0.00 | 0.00 | 0.00 | 1.714 | 0.000 | 0.00 | 6.9 |
| 3.1 | 2.97 | 2.97 | 2.96 | 0.02 | -0.01 | -0.01 | 0.00 | 0.00 | 0.00 | 0.00 | 0.00 | 0.00 | 1.722 | 0.000 | 0.00 | 7.0 |
| 3.2 | 3.01 | 3.01 | 2.98 | 0.02 | -0.02 | -0.01 | 0.00 | 0.00 | 0.00 | 0.00 | 0.00 | 0.00 | 1.732 | 0.000 | 0.00 | 7.2 |
| 3.3 | 3.06 | 3.06 | 3.02 | 0.02 | -0.02 | -0.01 | 0.01 | 0.01 | 0.00 | 0.00 | 0.00 | 0.00 | 1.745 | 0.001 | 0.05 | 7.4 |
| 3.4 | 3.11 | 3.13 | 3.06 | 0.04 | -0.03 | -0.01 | 0.06 | 0.07 | 0.01 | 0.00 | -0.01 | 0.01 | 1.761 | 0.014 | 0.47 | 7.6 |
| 3.5 | 3.11 | 3.11 | 3.08 | 0.06 | -0.02 | -0.03 | 0.09 | 0.15 | 0.02 | 0.03 | -0.02 | 0.00 | 1.761 | 0.026 | 0.91 | 7.6 |
| 3.6 | 3.17 | 3.08 | 3.13 | 0.03 | -0.02 | -0.03 | 0.13 | 0.17 | 0.02 | 0.07 | -0.02 | -0.01 | 1.768 | 0.030 | 1.09 | 7.7 |
| 3.7 | 3.11 | 3.04 | 3.20 | -0.02 | -0.01 | -0.02 | 0.22 | 0.15 | 0.04 | 0.04 | -0.03 | -0.02 | 1.766 | 0.038 | 1.43 | 7.7 |
| 3.8 | 3.09 | 3.09 | 3.27 | 0.01 | -0.01 | -0.01 | 0.10 | 0.08 | 0.08 | 0.00 | -0.01 | -0.02 | 1.776 | 0.025 | 0.97 | 7.8 |
| 3.9 | 3.26 | 3.18 | 3.31 | 0.03 | -0.02 | -0.02 | 0.14 | 0.10 | 0.19 | 0.03 | -0.03 | -0.01 | 1.803 | 0.040 | 1.58 | 8.2 |
| 4.0 | 3.24 | 3.24 | 3.26 | 0.01 | 0.02 | -0.02 | 0.26 | 0.13 | 0.20 | 0.02 | -0.02 | -0.03 | 1.803 | 0.055 | 2.24 | 8.2 |
| 4.1 | 3.22 | 3.31 | 3.39 | 0.07 | 0.00 | -0.01 | 0.28 | 0.18 | 0.20 | 0.02 | 0.00 | -0.04 | 1.819 | 0.060 | 2.49 | 8.5 |
| 4.2 | 3.24 | 3.40 | 3.39 | 0.06 | -0.02 | 0.00 | 0.28 | 0.27 | 0.41 | 0.11 | -0.01 | -0.04 | 1.831 | 0.088 | 3.74 | 8.7 |
| 4.3 | 3.33 | 3.39 | 3.26 | 0.00 | -0.01 | 0.02 | 0.31 | 0.44 | 0.38 | 0.14 | -0.03 | -0.03 | 1.828 | 0.104 | 4.53 | 8.7 |
| 4.4 | 3.32 | 3.25 | 3.38 | -0.08 | 0.00 | 0.02 | 0.48 | 0.53 | 0.35 | 0.12 | -0.02 | 0.01 | 1.825 | 0.124 | 5.54 | 8.7 |
| 4.5 | 3.22 | 3.20 | 3.45 | -0.09 | -0.01 | -0.04 | 0.48 | 0.44 | 0.50 | 0.06 | -0.03 | 0.00 | 1.818 | 0.130 | 5.95 | 8.6 |
| 4.6 | 3.24 | 3.25 | 3.37 | -0.11 | 0.03 | -0.03 | 0.47 | 0.47 | 0.60 | 0.04 | -0.05 | -0.05 | 1.818 | 0.141 | 6.58 | 8.7 |
| 4.7 | 3.22 | 3.22 | 3.35 | -0.08 | 0.03 | 0.03 | 0.49 | 0.47 | 0.63 | -0.03 | 0.02 | -0.06 | 1.812 | 0.146 | 6.96 | 8.6 |
| 4.8 | 3.28 | 3.28 | 3.34 | -0.03 | -0.04 | 0.02 | 0.43 | 0.45 | 0.68 | -0.02 | 0.00 | 0.00 | 1.822 | 0.142 | 6.93 | 8.7 |
| 4.9 | 3.40 | 3.38 | 3.33 | -0.04 | -0.01 | -0.02 | 0.60 | 0.50 | 0.81 | 0.01 | -0.04 | -0.01 | 1.844 | 0.172 | 8.57 | 9.2 |
| 5.0 | 3.23 | 3.41 | 3.12 | -0.04 | 0.00 | -0.04 | 0.69 | 0.70 | 0.84 | 0.00 | -0.03 | -0.06 | 1.816 | 0.204 | 10.33 | 8.9 |
| 5.1 | 3.29 | 3.28 | 3.22 | -0.03 | -0.01 | 0.02 | 0.64 | 0.75 | 0.72 | 0.01 | -0.03 | -0.11 | 1.817 | 0.193 | 9.96 | 8.8 |
| 5.2 | 3.26 | 3.28 | 3.17 | -0.08 | 0.01 | 0.11 | 0.82 | 0.82 | 0.97 | 0.01 | -0.05 | -0.05 | 1.815 | 0.240 | 12.65 | 9.1 |
| 5.3 | 3.04 | 3.09 | 2.86 | -0.05 | 0.01 | 0.04 | 0.79 | 0.91 | 0.89 | -0.07 | -0.02 | 0.05 | 1.749 | 0.246 | 13.23 | 8.2 |
| 5.4 | 3.07 | 2.93 | 2.88 | 0.00 | -0.01 | -0.01 | 0.59 | 0.71 | 0.59 | -0.04 | -0.04 | -0.03 | 1.730 | 0.183 | 9.99 | 7.6 |
| 5.5 | 3.23 | 3.06 | 3.11 | 0.01 | 0.01 | 0.05 | 0.56 | 0.53 | 0.56 | -0.02 | -0.06 | -0.03 | 1.777 | 0.155 | 8.67 | 8.1 |
| 5.6 | 3.38 | 3.27 | 3.17 | 0.02 | 0.03 | 0.04 | 0.68 | 0.52 | 0.74 | 0.01 | -0.07 | 0.01 | 1.818 | 0.178 | 10.08 | 8.8 |
| 5.7 | 3.36 | 3.40 | 3.03 | -0.03 | 0.06 | 0.00 | 0.97 | 0.78 | 0.77 | 0.06 | -0.06 | 0.03 | 1.821 | 0.231 | 13.36 | 9.1 |
| 5.8 | 3.02 | 3.19 | 3.00 | -0.10 | 0.09 | -0.03 | 0.97 | 0.93 | 0.66 | -0.01 | -0.03 | -0.03 | 1.769 | 0.241 | 14.19 | 8.4 |
| 5.9 | 3.07 | 3.11 | 3.10 | -0.04 | 0.07 | 0.03 | 0.78 | 0.85 | 0.59 | -0.10 | 0.02 | -0.07 | 1.771 | 0.208 | 12.46 | 8.3 |
| 6.0 | 3.04 | 3.06 | 3.15 | 0.07 | 0.04 | 0.09 | 0.88 | 0.84 | 0.66 | -0.08 | 0.01 | -0.01 | 1.771 | 0.225 | 13.67 | 8.4 |
| 6.1 | 2.92 | 3.01 | 3.11 | 0.07 | 0.04 | 0.02 | 0.66 | 0.69 | 0.61 | 0.05 | 0.01 | 0.06 | 1.745 | 0.188 | 11.60 | 7.8 |
| 6.2 | 3.15 | 3.14 | 3.28 | 0.00 | 0.04 | -0.04 | 0.50 | 0.56 | 0.49 | 0.06 | 0.00 | 0.01 | 1.791 | 0.144 | 9.06 | 8.3 |
| 6.3 | 3.36 | 3.35 | 3.49 | -0.01 | 0.06 | -0.02 | 0.56 | 0.56 | 0.62 | 0.05 | 0.03 | -0.05 | 1.850 | 0.156 | 9.99 | 9.2 |
| 6.4 | 3.48 | 3.52 | 3.54 | -0.04 | 0.02 | 0.04 | 0.67 | 0.68 | 0.77 | 0.08 | 0.06 | -0.06 | 1.884 | 0.188 | 12.19 | 9.8 |
| 6.5 | 3.64 | 3.62 | 3.59 | -0.13 | -0.03 | 0.03 | 0.81 | 0.86 | 0.92 | 0.05 | 0.02 | -0.02 | 1.915 | 0.226 | 14.88 | 10.4 |
| 6.6 | 3.62 | 3.60 | 3.57 | -0.15 | 0.00 | 0.04 | 1.12 | 1.07 | 1.12 | -0.10 | -0.01 | -0.05 | 1.918 | 0.288 | 19.26 | 10.8 |
| 6.7 | 3.48 | 3.56 | 3.42 | 0.03 | 0.00 | 0.07 | 1.19 | 1.18 | 1.21 | -0.16 | 0.00 | -0.02 | 1.893 | 0.315 | 21.42 | 10.6 |
| 6.8 | 3.45 | 3.46 | 3.40 | 0.12 | -0.01 | 0.06 | 1.34 | 1.41 | 1.23 | -0.01 | -0.03 | -0.01 | 1.887 | 0.351 | 24.20 | 10.8 |
| 6.9 | 3.22 | 3.19 | 3.30 | 0.00 | 0.03 | 0.05 | 1.42 | 1.38 | 1.33 | 0.09 | -0.04 | 0.00 | 1.838 | 0.374 | 26.17 | 10.3 |
| 7.0 | 3.06 | 3.17 | 3.17 | -0.06 | 0.05 | 0.03 | 1.29 | 1.26 | 1.26 | 0.01 | -0.03 | 0.00 | 1.805 | 0.353 | 25.02 | 9.7 |
| 7.1 | 3.06 | 3.17 | 3.27 | -0.01 | 0.05 | 0.03 | 1.09 | 1.20 | 1.15 | 0.01 | 0.00 | -0.01 | 1.807 | 0.317 | 22.80 | 9.4 |
| 7.2 | 3.29 | 3.25 | 3.38 | -0.04 | 0.02 | 0.02 | 0.98 | 1.14 | 1.33 | 0.03 | 0.02 | -0.02 | 1.845 | 0.312 | 22.73 | 9.9 |
| 7.3 | 3.49 | 3.39 | 3.21 | -0.05 | 0.00 | 0.03 | 1.13 | 1.18 | 1.38 | 0.01 | -0.02 | -0.06 | 1.864 | 0.329 | 24.37 | 10.3 |
| 7.4 | 3.60 | 3.52 | 3.33 | -0.05 | 0.04 | 0.09 | 1.34 | 1.32 | 1.25 | 0.01 | -0.02 | -0.05 | 1.898 | 0.343 | 25.74 | 10.8 |
| 7.5 | 3.51 | 3.53 | 3.50 | -0.09 | 0.02 | 0.12 | 1.63 | 1.61 | 1.53 | 0.02 | -0.02 | -0.02 | 1.919 | 0.414 | 31.48 | 11.7 |
| 7.6 | 3.29 | 3.32 | 3.24 | -0.10 | 0.07 | 0.12 | 1.69 | 1.76 | 1.74 | -0.06 | -0.07 | 0.04 | 1.870 | 0.463 | 35.68 | 11.5 |
| 7.7 | 3.24 | 3.17 | 3.13 | -0.03 | 0.12 | 0.08 | 1.63 | 1.78 | 1.67 | -0.05 | -0.01 | 0.04 | 1.842 | 0.460 | 35.88 | 11.1 |
| 7.8 | 3.29 | 3.06 | 3.09 | -0.04 | 0.09 | 0.08 | 1.70 | 1.75 | 1.67 | -0.02 | 0.05 | 0.05 | 1.834 | 0.465 | 36.78 | 11.1 |
| 7.9 | 3.23 | 3.04 | 3.11 | -0.05 | 0.03 | 0.06 | 1.90 | 1.72 | 1.73 | -0.01 | 0.04 | 0.02 | 1.834 | 0.486 | 38.93 | 11.3 |
| 8.0 | 2.94 | 2.98 | 2.91 | -0.12 | 0.05 | 0.10 | 1.96 | 1.75 | 1.82 | -0.04 | -0.04 | 0.04 | 1.791 | 0.514 | 41.68 | 11.1 |
| 8.1 | 2.88 | 2.96 | 2.84 | -0.06 | 0.16 | 0.08 | 1.70 | 1.65 | 1.60 | -0.12 | -0.01 | 0.06 | 1.764 | 0.467 | 38.37 | 10.2 |
| 8.2 | 3.08 | 3.12 | 3.06 | -0.02 | 0.16 | 0.11 | 1.76 | 1.68 | 1.59 | -0.08 | 0.10 | 0.07 | 1.817 | 0.462 | 38.37 | 10.8 |
| 8.3 | 2.98 | 3.16 | 3.04 | -0.05 | 0.08 | 0.11 | 1.95 | 1.97 | 1.85 | -0.06 | 0.15 | 0.14 | 1.827 | 0.527 | 44.29 | 11.6 |
| 8.4 | 2.84 | 2.83 | 2.83 | -0.06 | 0.02 | 0.00 | 1.92 | 2.13 | 1.88 | -0.14 | 0.14 | 0.20 | 1.773 | 0.558 | 47.52 | 11.4 |
| 8.5 | 2.82 | 2.63 | 2.75 | 0.05 | -0.01 | -0.07 | 1.90 | 1.93 | 1.78 | -0.16 | 0.10 | 0.11 | 1.739 | 0.538 | 46.35 | 10.8 |
| 8.6 | 2.82 | 2.65 | 2.79 | 0.07 | -0.01 | -0.06 | 1.91 | 1.82 | 1.71 | -0.07 | 0.05 | 0.05 | 1.739 | 0.521 | 45.42 | 10.5 |
| 8.7 | 2.78 | 2.70 | 2.89 | 0.03 | 0.03 | -0.02 | 2.01 | 1.76 | 1.72 | -0.03 | 0.06 | 0.00 | 1.750 | 0.524 | 46.17 | 10.7 |
| 8.8 | 2.64 | 2.74 | 2.93 | -0.02 | 0.01 | 0.02 | 2.03 | 1.79 | 1.89 | -0.06 | 0.08 | 0.00 | 1.750 | 0.543 | 48.47 | 10.9 |
| 8.9 | 2.54 | 2.79 | 2.75 | 0.02 | 0.02 | 0.08 | 1.93 | 1.82 | 2.01 | -0.11 | 0.06 | 0.01 | 1.733 | 0.554 | 50.01 | 10.9 |
| 9.0 | 2.61 | 2.77 | 2.60 | 0.06 | 0.04 | 0.11 | 1.89 | 1.97 | 1.94 | -0.09 | 0.10 | 0.10 | 1.725 | 0.560 | 51.06 | 10.8 |
| 9.1 | 2.51 | 2.64 | 2.57 | 0.05 | 0.00 | 0.05 | 1.93 | 1.99 | 1.80 | -0.04 | 0.14 | 0.17 | 1.700 | 0.561 | 51.72 | 10.6 |
| 9.2 | 2.55 | 2.57 | 2.69 | 0.03 | -0.05 | -0.03 | 1.74 | 1.96 | 1.70 | -0.08 | 0.10 | 0.13 | 1.698 | 0.529 | 49.31 | 10.2 |
| 9.3 | 2.78 | 2.59 | 2.90 | 0.10 | -0.02 | -0.01 | 1.79 | 1.82 | 1.75 | -0.06 | 0.09 | 0.14 | 1.738 | 0.514 | 48.41 | 10.5 |
| 9.4 | 2.89 | 2.81 | 2.99 | 0.07 | -0.04 | -0.11 | 2.08 | 1.89 | 2.07 | -0.01 | 0.14 | 0.15 | 1.792 | 0.561 | 53.49 | 11.7 |
| 9.5 | 2.60 | 2.75 | 2.72 | 0.05 | -0.11 | -0.12 | 2.34 | 2.19 | 2.28 | -0.02 | 0.11 | 0.01 | 1.762 | 0.644 | 61.96 | 12.4 |
| 9.6 | 2.39 | 2.53 | 2.58 | 0.03 | -0.08 | 0.02 | 2.20 | 2.25 | 2.11 | 0.00 | 0.04 | -0.03 | 1.706 | 0.641 | 62.35 | 11.8 |
| 9.7 | 2.37 | 2.41 | 2.74 | -0.01 | -0.08 | 0.09 | 2.19 | 2.22 | 2.23 | -0.06 | 0.09 | 0.15 | 1.711 | 0.647 | 63.60 | 11.9 |
| 9.8 | 2.20 | 2.32 | 2.43 | 0.05 | -0.14 | -0.11 | 2.12 | 2.12 | 2.46 | -0.13 | 0.04 | 0.22 | 1.663 | 0.671 | 66.68 | 11.8 |
| 9.9 | 2.28 | 2.36 | 2.24 | 0.18 | -0.09 | -0.16 | 1.93 | 2.06 | 2.18 | -0.07 | -0.03 | 0.08 | 1.639 | 0.627 | 62.94 | 11.0 |
| 10.0 | 2.46 | 2.41 | 2.43 | 0.14 | -0.03 | -0.14 | 1.98 | 2.07 | 2.05 | 0.07 | -0.01 | 0.05 | 1.674 | 0.607 | 61.57 | 11.0 |
| 10.1 | 2.49 | 2.45 | 2.54 | 0.02 | -0.04 | -0.11 | 2.18 | 2.18 | 2.31 | 0.06 | 0.04 | 0.01 | 1.708 | 0.650 | 66.58 | 11.9 |
| 10.2 | 2.34 | 2.37 | 2.33 | 0.02 | -0.08 | -0.09 | 2.34 | 2.29 | 2.46 | -0.02 | 0.05 | 0.03 | 1.685 | 0.701 | 72.44 | 12.5 |
| 10.3 | 2.17 | 2.24 | 2.15 | 0.08 | -0.12 | -0.14 | 2.32 | 2.33 | 2.45 | -0.03 | 0.02 | 0.05 | 1.644 | 0.719 | 75.09 | 12.5 |
| 10.4 | 2.07 | 2.13 | 2.03 | 0.10 | -0.11 | -0.18 | 2.28 | 2.30 | 2.35 | 0.03 | -0.04 | -0.06 | 1.609 | 0.718 | 75.65 | 12.1 |
| 10.5 | 2.04 | 2.09 | 1.99 | 0.08 | -0.06 | -0.08 | 2.13 | 2.17 | 2.27 | 0.04 | -0.06 | -0.12 | 1.587 | 0.690 | 73.45 | 11.4 |
| 10.6 | 2.23 | 2.25 | 2.02 | 0.05 | -0.04 | 0.00 | 2.17 | 2.17 | 2.19 | 0.10 | -0.05 | -0.08 | 1.618 | 0.674 | 72.37 | 11.4 |
| 10.7 | 2.14 | 2.27 | 2.09 | -0.04 | -0.01 | -0.03 | 2.43 | 2.41 | 2.23 | 0.06 | -0.04 | 0.00 | 1.639 | 0.719 | 78.02 | 12.4 |
| 10.8 | 1.89 | 2.05 | 2.10 | -0.01 | -0.03 | -0.05 | 2.41 | 2.57 | 2.35 | -0.01 | -0.02 | -0.05 | 1.609 | 0.759 | 83.08 | 12.8 |
| 10.9 | 1.86 | 1.85 | 1.95 | 0.00 | -0.02 | -0.01 | 2.31 | 2.50 | 2.46 | 0.00 | -0.06 | -0.04 | 1.575 | 0.770 | 85.02 | 12.8 |
| 11.0 | 1.83 | 1.82 | 1.86 | 0.02 | 0.04 | -0.01 | 2.36 | 2.41 | 2.41 | -0.03 | -0.05 | -0.04 | 1.558 | 0.768 | 85.60 | 12.6 |
| 11.1 | 1.73 | 1.82 | 1.81 | 0.05 | 0.05 | 0.00 | 2.34 | 2.45 | 2.50 | -0.01 | 0.02 | -0.01 | 1.550 | 0.784 | 88.25 | 12.9 |
| 11.2 | 1.70 | 1.74 | 1.59 | 0.05 | 0.00 | -0.02 | 2.35 | 2.54 | 2.54 | 0.02 | 0.04 | -0.03 | 1.528 | 0.811 | 92.11 | 13.3 |
| 11.3 | 1.56 | 1.56 | 1.41 | 0.01 | -0.02 | 0.00 | 2.36 | 2.62 | 2.37 | 0.02 | 0.01 | -0.01 | 1.482 | 0.826 | 94.64 | 13.4 |
| 11.4 | 1.55 | 1.33 | 1.42 | 0.04 | 0.00 | -0.02 | 2.28 | 2.61 | 2.25 | -0.03 | 0.01 | -0.01 | 1.451 | 0.821 | 94.84 | 13.1 |
| 11.5 | 1.47 | 1.08 | 1.42 | 0.08 | 0.01 | -0.01 | 2.38 | 2.47 | 2.21 | 0.04 | 0.02 | -0.05 | 1.418 | 0.830 | 96.74 | 13.3 |
| 11.6 | 1.26 | 0.95 | 1.37 | 0.03 | 0.01 | 0.06 | 2.36 | 2.23 | 2.21 | 0.04 | 0.08 | -0.02 | 1.369 | 0.828 | 97.31 | 13.1 |
| 11.7 | 1.04 | 0.97 | 1.32 | 0.05 | -0.08 | 0.04 | 2.15 | 1.97 | 2.13 | 0.05 | 0.09 | 0.07 | 1.317 | 0.790 | 93.68 | 12.2 |
| 11.8 | 1.13 | 1.09 | 1.32 | 0.02 | -0.11 | -0.06 | 1.91 | 1.88 | 2.17 | 0.07 | 0.02 | 0.08 | 1.321 | 0.751 | 89.81 | 11.2 |
| 11.9 | 1.18 | 1.05 | 1.14 | -0.04 | -0.09 | -0.10 | 1.89 | 1.84 | 2.15 | 0.06 | -0.01 | 0.00 | 1.300 | 0.754 | 90.90 | 11.2 |
| 12.0 | 1.14 | 1.07 | 1.03 | -0.03 | -0.10 | -0.04 | 1.79 | 1.66 | 1.98 | -0.01 | -0.01 | -0.06 | 1.262 | 0.716 | 87.14 | 10.3 |
| 12.1 | 1.23 | 1.19 | 1.01 | 0.01 | -0.10 | 0.03 | 1.63 | 1.60 | 1.79 | -0.02 | -0.09 | -0.04 | 1.259 | 0.664 | 81.39 | 9.2 |
| 12.2 | 1.43 | 1.25 | 1.14 | 0.04 | -0.02 | 0.02 | 1.66 | 1.57 | 1.60 | 0.01 | -0.10 | 0.02 | 1.289 | 0.624 | 77.20 | 8.4 |
| 12.3 | 1.38 | 1.33 | 1.28 | 0.02 | 0.01 | -0.02 | 1.82 | 1.55 | 1.62 | 0.05 | -0.07 | 0.05 | 1.316 | 0.632 | 78.74 | 8.7 |
| 12.4 | 1.30 | 1.38 | 1.31 | -0.02 | 0.02 | -0.06 | 1.76 | 1.61 | 1.61 | 0.03 | -0.05 | 0.02 | 1.315 | 0.630 | 79.21 | 8.6 |
| 12.5 | 1.29 | 1.33 | 1.39 | -0.01 | 0.03 | -0.05 | 1.76 | 1.61 | 1.62 | -0.01 | -0.02 | -0.03 | 1.317 | 0.632 | 80.09 | 8.7 |
| 12.6 | 1.21 | 1.37 | 1.39 | 0.03 | 0.02 | 0.01 | 1.70 | 1.49 | 1.70 | 0.01 | 0.00 | -0.04 | 1.308 | 0.623 | 79.55 | 8.5 |
| 12.7 | 1.25 | 1.54 | 1.31 | 0.00 | 0.00 | 0.04 | 1.57 | 1.54 | 1.66 | 0.04 | -0.01 | 0.03 | 1.316 | 0.604 | 77.80 | 8.2 |
| 12.8 | 1.31 | 1.52 | 1.37 | -0.02 | 0.02 | -0.04 | 1.56 | 1.67 | 1.57 | 0.02 | 0.00 | 0.07 | 1.327 | 0.603 | 78.22 | 8.1 |
| 12.9 | 1.37 | 1.45 | 1.47 | -0.03 | 0.00 | -0.07 | 1.50 | 1.70 | 1.60 | -0.02 | 0.03 | 0.01 | 1.337 | 0.598 | 78.16 | 8.1 |
| 13.0 | 1.46 | 1.41 | 1.47 | 0.02 | -0.03 | -0.05 | 1.55 | 1.63 | 1.70 | -0.02 | 0.01 | 0.00 | 1.345 | 0.604 | 79.62 | 8.3 |
| 13.5 | 1.40 | 1.45 | 1.40 | 0.06 | -0.06 | -0.04 | 1.78 | 1.70 | 1.75 | 0.00 | 0.05 | -0.06 | 1.353 | 0.644 | 88.13 | 9.1 |
| 14.0 | 1.34 | 1.19 | 1.08 | 0.02 | -0.01 | -0.03 | 1.71 | 1.84 | 1.88 | 0.05 | -0.08 | -0.02 | 1.300 | 0.697 | 98.85 | 10.0 |
| 14.5 | 1.07 | 1.05 | 1.16 | -0.02 | -0.01 | 0.02 | 1.66 | 1.70 | 1.68 | 0.07 | -0.06 | -0.06 | 1.245 | 0.675 | 99.16 | 9.4 |
| 15.0 | 1.10 | 1.06 | 1.01 | -0.05 | 0.02 | 0.03 | 1.59 | 1.49 | 1.55 | -0.04 | -0.03 | 0.02 | 1.209 | 0.638 | 96.97 | 8.5 |
| 15.5 | 1.15 | 1.22 | 1.12 | 0.02 | 0.02 | 0.02 | 1.44 | 1.43 | 1.40 | -0.02 | 0.02 | 0.01 | 1.224 | 0.582 | 91.38 | 7.4 |
| 16.0 | 1.10 | 1.09 | 1.14 | 0.06 | -0.02 | 0.02 | 1.64 | 1.57 | 1.56 | 0.03 | -0.03 | 0.02 | 1.235 | 0.644 | 104.37 | 8.7 |
| 16.5 | 0.93 | 1.02 | 1.01 | 0.00 | -0.01 | 0.01 | 1.59 | 1.64 | 1.53 | 0.01 | -0.02 | 0.04 | 1.195 | 0.664 | 111.11 | 9.1 |
| 17.0 | 1.00 | 1.00 | 0.97 | -0.01 | 0.01 | 0.02 | 1.48 | 1.50 | 1.49 | 0.04 | -0.04 | -0.03 | 1.178 | 0.632 | 108.91 | 8.4 |
| 17.5 | 0.86 | 0.88 | 0.87 | -0.02 | 0.02 | 0.05 | 1.44 | 1.50 | 1.47 | -0.01 | 0.01 | -0.03 | 1.134 | 0.648 | 114.86 | 8.8 |
| 18.0 | 0.85 | 0.71 | 0.76 | 0.02 | -0.04 | 0.00 | 1.44 | 1.51 | 1.51 | 0.03 | 0.01 | 0.04 | 1.107 | 0.671 | 122.37 | 9.5 |
| 18.5 | 0.64 | 0.70 | 0.69 | -0.01 | -0.01 | 0.00 | 1.56 | 1.49 | 1.48 | 0.02 | -0.01 | 0.00 | 1.080 | 0.700 | 131.17 | 10.3 |
| 19.0 | 0.69 | 0.69 | 0.64 | 0.01 | 0.00 | 0.00 | 1.29 | 1.31 | 1.27 | 0.00 | -0.01 | 0.04 | 1.032 | 0.624 | 120.14 | 8.6 |
| 19.5 | 0.59 | 0.57 | 0.52 | 0.01 | 0.03 | -0.03 | 1.15 | 1.17 | 1.17 | 0.01 | 0.00 | 0.00 | 0.961 | 0.605 | 119.48 | 8.7 |
| 20.0 | 0.73 | 0.71 | 0.74 | 0.02 | 0.01 | -0.01 | 1.03 | 1.01 | 1.01 | -0.01 | 0.00 | 0.02 | 0.995 | 0.512 | 103.73 | 6.2 |
| 20.5 | 0.77 | 0.81 | 0.76 | 0.00 | 0.02 | -0.01 | 1.08 | 1.02 | 1.01 | -0.01 | 0.01 | -0.01 | 1.020 | 0.508 | 105.63 | 6.0 |
| 21.0 | 0.90 | 0.88 | 0.90 | -0.02 | -0.01 | 0.00 | 0.98 | 1.07 | 1.09 | 0.02 | 0.01 | 0.00 | 1.064 | 0.491 | 104.51 | 5.4 |
| 21.5 | 0.96 | 0.87 | 0.87 | 0.00 | 0.03 | 0.02 | 1.23 | 1.19 | 1.25 | 0.02 | 0.00 | 0.01 | 1.101 | 0.556 | 121.21 | 6.8 |
| 22.0 | 0.72 | 0.72 | 0.74 | -0.01 | -0.01 | -0.03 | 1.31 | 1.41 | 1.28 | 0.00 | -0.01 | -0.01 | 1.059 | 0.629 | 140.21 | 8.6 |
| 22.5 | 0.55 | 0.60 | 0.67 | -0.02 | -0.03 | -0.01 | 1.27 | 1.31 | 1.28 | 0.01 | -0.04 | -0.03 | 1.007 | 0.639 | 145.72 | 9.2 |
| 23.0 | 0.60 | 0.59 | 0.56 | 0.00 | 0.01 | 0.03 | 1.16 | 1.14 | 1.15 | 0.01 | -0.01 | -0.02 | 0.969 | 0.593 | 138.35 | 8.4 |
| 23.5 | 0.51 | 0.54 | 0.50 | 0.03 | 0.03 | 0.04 | 1.19 | 1.26 | 1.20 | 0.04 | 0.00 | 0.02 | 0.959 | 0.634 | 151.10 | 9.6 |
| 24.0 | 0.38 | 0.39 | 0.49 | -0.08 | 0.00 | -0.02 | 1.17 | 1.14 | 1.14 | -0.01 | 0.05 | 0.00 | 0.907 | 0.635 | 154.37 | 10.3 |
| 24.5 | 0.23 | 0.30 | 0.35 | 0.03 | -0.04 | 0.05 | 1.07 | 1.05 | 1.14 | -0.06 | 0.01 | 0.00 | 0.843 | 0.646 | 160.30 | 11.6 |
| 25.0 | 0.29 | 0.31 | 0.24 | -0.01 | -0.02 | -0.01 | 0.99 | 0.99 | 1.00 | 0.01 | -0.01 | 0.01 | 0.809 | 0.613 | 155.20 | 11.3 |

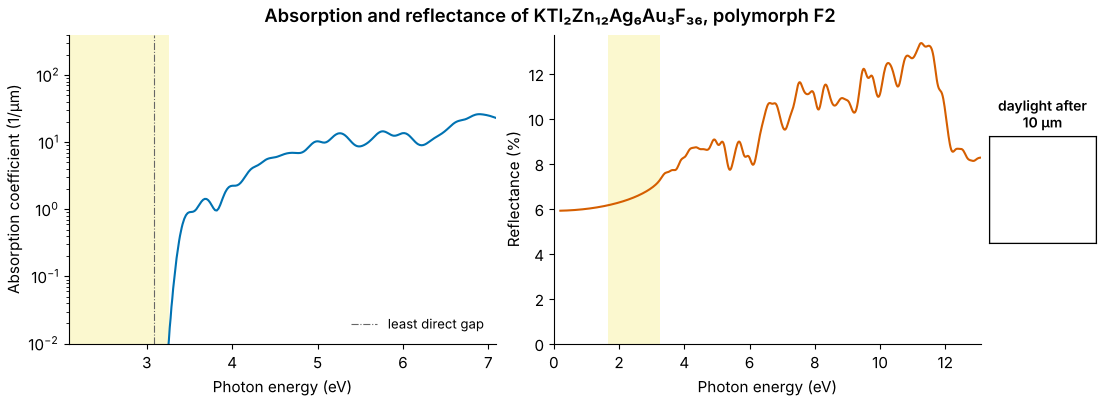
Ordering F2-128 (P-1). The absorption coefficient of the mean permittivity (left), and the reflectance face on as a mean over polarisations, smoothed by 0.05 eV (middle), moved up by 1.29 eV to HSE06's gap. Yellow marks the visible range. The square is the colour of daylight after 10 µm of the crystal, with no loss to reflection.

Daylight that has passed 10 µm of the crystal has the CIELAB coordinates L* 100, a* 0, b* 0, which is colourless. With no shift it has L* 43, a* 80, b* 73, which is red. Daylight and the eye are the CIE's standards, D65 and the observer of 1931. Excitons, which are left out, absorb below the gap, and so could colour it.

These are the most prominent peaks of the mean ε₂ between bands below 13 eV, after smoothing by 0.1 eV. The shares are those of the transitions within 0.25 eV of each, by the shells on which they start and end.

| Energy (eV) | ε₂ | Largest shares |
| --- | --- | --- |
| 5.22 | 0.81 | Ag d → F p 11% and Au d → F p 9% |
| 5.78 | 0.81 | Ag d → F p 13% and Au d → F p 9% |
| 11.20 | 2.45 | F p → F p 9%, F p → Zn s 9% and Ag d → F p 8% |

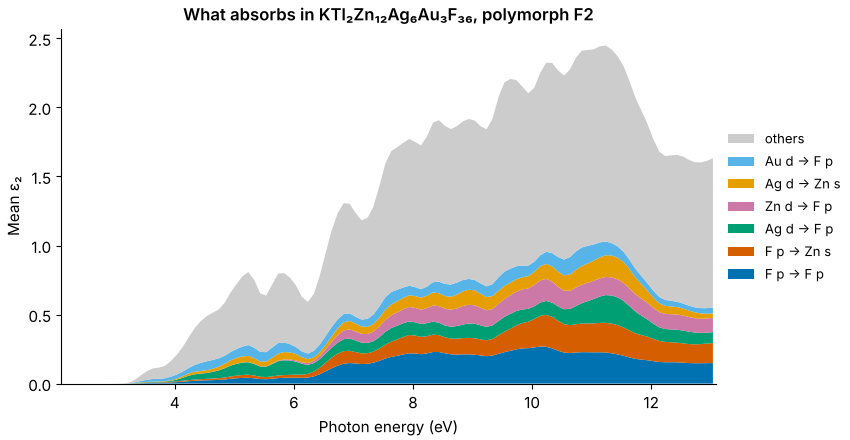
Ordering F2-128 (P-1). The mean ε₂, moved up by 1.29 eV to HSE06's gap, smoothed by 0.1 eV and split by the shells on which its transitions start and end. The shares are those at the coarser mesh's points, by the states' weights in the atoms' spheres.

#### Energy loss and films

A fast electron loses energy in proportion to −Im(1/ε), which peaks at a plasmon, where ε₁ passes through zero. A peak at which ε₁ stays far from zero comes from transitions between bands, and the main plasmon can lie above the range shown. Local fields, which are left out, move such peaks, and transitions above 30 eV count here only by their static part. The curve is highest near the end of its range, and isn't reliable there, since local fields can damp such a rise strongly and the calculated bands are running out.

A free-standing film of thickness d passes the share |(1 − r²) e^(iδ) / (1 − r² e^(2iδ))|² of the light, with r = (√ε − 1)/(√ε + 1) and δ = 2π √ε d/λ. The table gives it in %, for the mean permittivity.

| Wavelength (nm) | 50 nm | 200 nm | 1000 nm |
| --- | --- | --- | --- |
| 193 | 48.3 | 6.6 | 0.0 |
| 248 | 51.3 | 10.9 | 0.0 |
| 355 | 71.0 | 81.3 | 36.8 |
| 405 | 76.6 | 82.4 | 75.6 |
| 486 | 80.9 | 79.0 | 99.2 |
| 589 | 85.2 | 95.3 | 82.7 |
| 656 | 87.3 | 99.9 | 98.4 |
| 1064 | 94.4 | 80.9 | 97.4 |
| 1550 | 97.2 | 79.7 | 96.3 |
| 2500 | 98.9 | 87.4 | 84.3 |

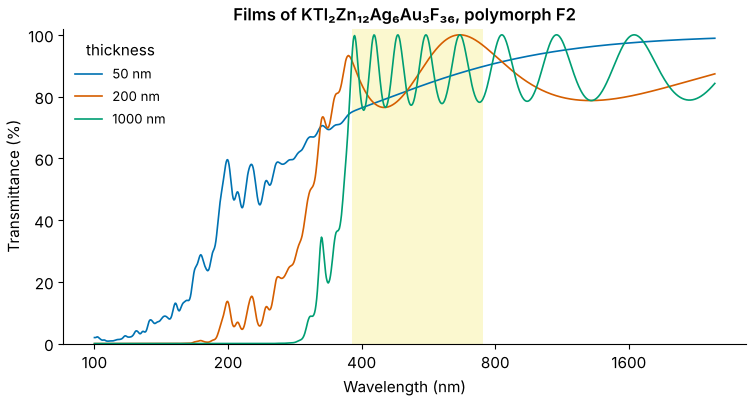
Ordering F2-128 (P-1). The transmittance of free-standing films of fine grains, with their interference fringes, moved up by 1.29 eV to HSE06's gap. Yellow marks the visible range.

#### Refractive index

Under the gap the principal indices are the roots of the tensor's eigenvalues, and the birefringence is the greatest less the least. The lattice's part, which lowers the index in the infrared, is left out.

| Wavelength (nm) | Least | Middle | Greatest | Mean | Birefringence |
| --- | --- | --- | --- | --- | --- |
| 486 | 1.686 | 1.687 | 1.693 | 1.688 | 0.007 |
| 589 | 1.669 | 1.670 | 1.675 | 1.671 | 0.006 |
| 656 | 1.663 | 1.664 | 1.668 | 1.665 | 0.005 |
| 1064 | 1.648 | 1.650 | 1.653 | 1.650 | 0.004 |
| 1550 | 1.644 | 1.645 | 1.648 | 1.646 | 0.004 |
| 2500 | 1.642 | 1.643 | 1.645 | 1.643 | 0.004 |
| 5000 | 1.641 | 1.642 | 1.644 | 1.642 | 0.004 |

The Abbe number is (n₅₈₉ − 1)/(n₄₈₆ − n₆₅₆) = 0.6714/0.02331 = 29. Infrared phonons and excitons, which are missing, would both lower it.

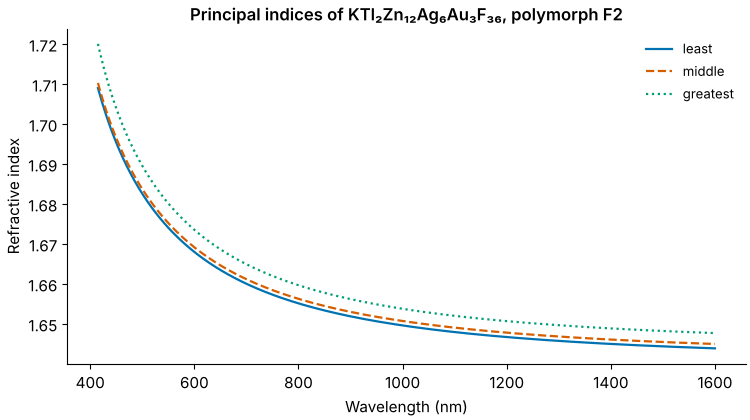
Ordering F2-128 (P-1). The three principal refractive indices where the crystal doesn't absorb by direct transitions, moved up by 1.29 eV to HSE06's gap. The lattice's part is left out.

Up to 2.32 eV the mean permittivity fits Sellmeier's form n² = 2.0019 + 0.6940 λ²/(λ² − 0.04290), with λ in µm, and misses by 4.3e-05 as a root mean square. From it come the group index, n − λ dn/dλ, and the dispersion of the group velocity, λ³/(2πc²) d²n/dλ². The lattice's part, which turns the dispersion negative in the infrared, is left out.

| Wavelength (nm) | Index | Group index | Dispersion (fs²/mm) |
| --- | --- | --- | --- |
| 589 | 1.671 | 1.738 | 246 |
| 656 | 1.665 | 1.716 | 203 |
| 1064 | 1.650 | 1.667 | 102 |
| 1550 | 1.646 | 1.654 | 66 |
| 2500 | 1.643 | 1.646 | 39 |

#### Excitons

The gap is indirect, so this is the exciton between the two band edges, and not the one that light makes directly. The band structure's run gave the edges' curvatures along x, y and z, as inverse masses in units of the free electron's: 0.194, 0.220, 0.010 for holes and 1.102, 1.144, 0.199 for electrons. Their means are 0.141 and 0.815, so the reduced mass is μ = 1/(0.141 + 0.815) = 1.046. With the electronic permittivity ε = 2.70, the hydrogen model binds an exciton by 13.606 eV × μ/ε² = 1958 meV, at a radius of 0.529 Å × ε/μ = 1.4 Å. That radius is under 8 Å, the least at which the model is trusted here, so the number only says that the exciton is tightly bound.

#### As a solar absorber

A film of thickness d with a mirror behind it absorbs the share 1 − exp(−2αd) of each energy in the standard spectrum AM1.5G (ASTM G173, 1000 W/m²), which gives its short-circuit current J. Its dark current is taken as the emission of a perfect absorber with its gap of 3.0675 eV, without spin–orbit coupling, at 300 K: J₀ = 2πq (kT)³ (x² + 2x + 2) exp(−x)/(h³c²) = 1.15e-45 mA/cm², with q the electron's charge and x the gap over kT. So a weak edge lowers the current, and isn't allowed to raise the open-circuit voltage, V = kT ln(J/J₀ + 1)/q. The efficiency is the greatest power on the diode's curve, J × V × the fill factor, over the sunlight's. All the sunlight above the gap would give 1.5 mA/cm² and 3.8%, which is Shockley and Queisser's limit. Defects, reflection and transport are left out.

| Thickness (nm) | J (mA/cm²) | Share of the light above the gap (%) | V (V) | Fill factor | Efficiency (%) |
| --- | --- | --- | --- | --- | --- |
| 50 | 0.07 | 4 | 2.605 | 0.945 | 0.2 |
| 100 | 0.12 | 8 | 2.621 | 0.945 | 0.3 |
| 200 | 0.23 | 15 | 2.637 | 0.945 | 0.6 |
| 500 | 0.43 | 28 | 2.653 | 0.946 | 1.1 |
| 1000 | 0.60 | 39 | 2.662 | 0.946 | 1.5 |
| 2000 | 0.71 | 47 | 2.666 | 0.946 | 1.8 |
| 5000 | 0.81 | 53 | 2.669 | 0.946 | 2.0 |

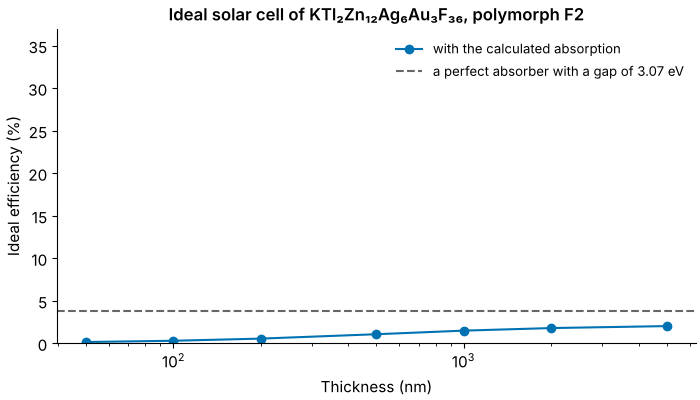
Ordering F2-128 (P-1). An ideal solar cell's efficiency against the film's thickness, with two passes of the light and a perfect absorber's dark current.

#### Error bars

Each value was found again from the coarser mesh's spectrum, and with the gap raised by its own error bar. Its error bar is the root of the sum of the two changes' squares. That covers the sampling of the Brillouin zone alone. The last column has each value with r²SCAN+rVV10's own gap, and so shows how much it hangs on the functional. Neither covers excitons, local fields or the lattice's motion.

|  | Finer mesh | Coarser mesh | Gap raised by its error bar | ± | With no shift |
| --- | --- | --- | --- | --- | --- |
| Mean electronic permittivity after the shift | 2.696 | 2.691 | 2.695 | 0.005 | 2.944 |
| Least principal permittivity | 2.691 | 2.680 | 2.690 | 0.011 | 2.936 |
| Greatest principal permittivity | 2.703 | 2.702 | 2.702 | 0.001 | 2.956 |
| Mean index at 589 nm | 1.6714 | 1.6693 | 1.6711 | 0.0022 | – |
| Birefringence at 589 nm without local fields | 0.0056 | 0.0096 | 0.0056 | 0.0039 | – |
| Abbe number | 28.8 | 29.8 | 28.9 | 1.0 | – |
| Energy at which absorption first reaches 1 per µm (eV) | 3.579 | 3.728 | 3.583 | 0.149 | 2.609 |
| Absorption 0.5 eV above the least direct gap (1/µm) | 1.04 | 0.16 | 1.04 | 0.88 | 0.65 |
| Absorption 1 eV above the least direct gap (1/µm) | 2.41 | 1.58 | 2.42 | 0.83 | 1.62 |
| Ideal solar efficiency of a 500 nm film (%) | 1.08 | 0.49 | 1.06 | 0.59 | 10.78 |
| Ideal solar efficiency of a 2 µm film (%) | 1.80 | 0.78 | 1.78 | 1.03 | 16.75 |
| Solar limit of a perfect absorber with the same gap (%) | 3.84 | 3.84 | 3.78 | 0.06 | 27.49 |
| Reflectance at 589 nm (%) | 6.32 | 6.29 | 6.31 | 0.03 | 8.15 |

The error bar of HSE06's gaps is the 0.0049 eV between its two meshes, and covers the mesh alone.

### Means over the orderings

The weights are scaled to add to one: 0.535 and 0.465. The spread is the weighted standard deviation, and the error bar is the weighted mean of the orderings' own.

|  | F2-1 (Cm) | F2-128 (P-1) | Weighted mean | Spread |
| --- | --- | --- | --- | --- |
| Gap in r²SCAN+rVV10 (eV) | 1.98 | 1.78 | 1.89 | 0.10 |
| Least direct gap in r²SCAN+rVV10 (eV) | 1.98 | 1.80 | 1.90 | 0.09 |
| Gap in HSE06 (eV) | 3.25 | 3.07 | 3.16 ± 0.01 | 0.09 |
| Least direct gap after the shift (eV) | 3.25 | 3.09 | 3.17 ± 0.01 | 0.08 |
| Change of the gap by spin–orbit coupling (eV) | -0.20 | -0.21 | -0.20 | 0.00 |
| Gap in HSE06 with r²SCAN's spin–orbit change (eV) | 3.05 | 2.86 | 2.96 ± 0.01 | 0.09 |
| Mean electronic permittivity after the shift | 2.69 | 2.70 | 2.69 ± 0.01 | 0.00 |
| Most that the missing bands could add to it, by the sum rule | 1.07 | 1.07 | 1.07 | 0.00 |
| Least principal permittivity | 2.69 | 2.69 | 2.69 ± 0.01 | 0.00 |
| Greatest principal permittivity | 2.70 | 2.70 | 2.70 ± 0.01 | 0.00 |
| Mean permittivity with no shift | 2.93 | 2.94 | 2.94 | 0.01 |
| Mean index at 589 nm | 1.669 | 1.671 | 1.670 ± 0.002 | 0.001 |
| Birefringence at 589 nm without local fields | 0.005 | 0.006 | 0.006 ± 0.004 | 0.000 |
| Abbe number | 31 | 29 | 30 ± 1 | 1 |
| Energy at which absorption first reaches 1 per µm (eV) | 3.95 | 3.58 | 3.78 ± 0.08 | 0.18 |
| Absorption 0.5 eV above the least direct gap (1/µm) | 0.6 | 1.0 | 0.8 ± 0.6 | 0.2 |
| Absorption 1 eV above the least direct gap (1/µm) | 2.8 | 2.4 | 2.6 ± 1.2 | 0.2 |
| Exciton's radius in the hydrogen model (Å) | 1.5 | 1.4 | 1.4 | 0.1 |
| Ideal solar efficiency of a 500 nm film (%) | 0.5 | 1.1 | 0.7 ± 0.4 | 0.3 |
| Ideal solar efficiency of a 2 µm film (%) | 1.1 | 1.8 | 1.4 ± 0.7 | 0.4 |
| Solar limit of a perfect absorber with the same gap (%) | 2.6 | 3.8 | 3.2 ± 0.1 | 0.6 |
| Reflectance at 589 nm (%) | 6.3 | 6.3 | 6.3 ± 0.1 | 0.0 |

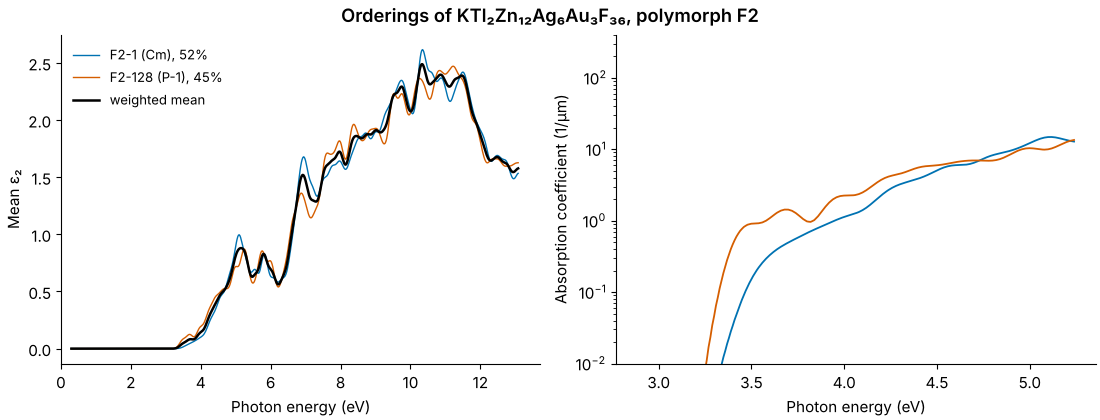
The mean ε₂ of each ordering, with the weight that it stands for at 300 K, and their weighted mean, smoothed by 0.05 eV (left), and each one's absorption near its edge (right). Any shift is each ordering's own.

### Limits

The shift rests on HSE06. Another hybrid can give another gap, which the error bars don't cover.

The exciton's radius is too small for the hydrogen model, so its binding is only a rough size.

Local fields differ between the axes, so they can change the birefringence by far more than its error bar here. A self-consistent response to a field includes them, and this spectrum doesn't.

Gaussians at a few k-points give the absorption just above the edge as separate bumps, and what they spill under the least direct gap is cut from ε₂ but kept in ε₁. So the onset and any thin film's efficiency are rough.



Further known sources of error: the limited number of empty bands.

## Carrier masses of KTl2Zn12Ag6Au3F36 (F2)

The bands are VASP's, in r²SCAN, with a Hubbard U where the polymorph has one.

The values are those of one ordering, F2-1, which stands for 52% of the polymorph at 300 K. The other orderings are left out, and so is the scattering by disorder.

### The bands

The cell, in Å, is the one relaxed in r²SCAN+rVV10, with 60 atoms. Tensors below are in its Cartesian frame, directions in square brackets are the nearest short multiples of its vectors, within 8°, and k-points are fractions of its reciprocal vectors.

```
    2.3785     0.0000    -7.4685
    0.0000    -8.0876     0.0000
  -12.5686     4.0438    -0.0096
```

The density was found in r²SCAN without spin–orbit coupling, in VASP, with plane waves to 500 eV on a 4×4×4 mesh. rVV10, which serves the forces, is left out.

VASP printed these iterations, with the energy, its change and the residuals:

```
       N       E                     dE             d eps       ncg     rms          rms(c)
DAV:   1    -0.722015956190E+03   -0.72202E+03   -0.12145E+01 26992   0.179E+01    0.674E+00
DAV:   2    -0.721801881110E+03    0.21408E+00   -0.11175E+00 27088   0.138E+01    0.463E+00
DAV:   3    -0.721780641906E+03    0.21239E-01   -0.51510E-01 26992   0.116E+01    0.170E+00
DAV:   4    -0.721768675486E+03    0.11966E-01   -0.14238E-01 25400   0.826E+00    0.708E-01
DAV:   5    -0.721769241075E+03   -0.56559E-03   -0.33884E-02 26872   0.202E+00    0.285E-01
DAV:   6    -0.721769855085E+03   -0.61401E-03   -0.12399E-02 23368   0.812E-01    0.284E-01
DAV:   7    -0.721770000321E+03   -0.14524E-03   -0.12562E-03 16720   0.240E-01    0.283E-01
DAV:   8    -0.721770174108E+03   -0.17379E-03   -0.47077E-04 15032   0.624E-01    0.124E-01
DAV:   9    -0.721770518942E+03   -0.34483E-03   -0.15759E-04 11632   0.383E-01    0.568E-02
DAV:  10    -0.721770519719E+03   -0.77709E-06   -0.85513E-05 10728   0.206E-01
   1 F= -.72177052E+03 E0= -.72177052E+03  d E =-.165570E-29
```

Transport needs the bands' slopes within a few kT of each edge, which a uniform mesh smooths over where a valley is narrow. So the levels were found on a 6×6×6 mesh. No band bends sharply enough near an edge to need a finer spacing there. The mesh has 68 distinct k-points. 31 valence and 3 conduction bands come within 1.2 eV of the edges, and BoltzTraP2 fitted each by a Fourier series that reaches 133 Å in real space. The density, the levels and the fit took 7301 s on 16 CPUs (AMD EPYC).

These are the levels in eV that VASP returned at those k-points, beginning with the nearest to either edge. V1 is the highest valence level and C1 the lowest conduction level.

| k | V3 | V2 | V1 | C1 | C2 | C3 |
| --- | --- | --- | --- | --- | --- | --- |
| (0, 0, 0) | 2.3495 | 2.4031 | 2.5874 | 4.5964 | 5.6723 | 5.7971 |
| (0, 0, 0.167) | 2.3438 | 2.4062 | 2.5861 | 4.6251 | 5.4458 | 5.9740 |
| (0.167, 0, 0) | 2.3423 | 2.3929 | 2.5848 | 4.6730 | 5.6148 | 5.7899 |
| (0, 0.167, 0) | 2.3454 | 2.4046 | 2.5843 | 4.6642 | 5.6348 | 5.8970 |
| (0.167, 0, −0.167) | 2.3389 | 2.4004 | 2.5837 | 4.6772 | 5.5675 | 5.8388 |
| (0, 0, 0.333) | 2.3330 | 2.4112 | 2.5836 | 4.7044 | 5.1965 | 6.0818 |
| (0.167, 0.167, −0.167) | 2.3434 | 2.3993 | 2.5831 | 4.7275 | 5.7211 | 5.7826 |
| (0.167, 0, 0.167) | 2.3353 | 2.3939 | 2.5830 | 4.7269 | 5.3637 | 5.9088 |
| (0, 0, 0.5) | 2.3278 | 2.4134 | 2.5824 | 4.7722 | 5.0684 | 6.1060 |
| (0, 0.167, 0.167) | 2.3380 | 2.4086 | 2.5821 | 4.7232 | 5.3664 | 5.9680 |
| (0.167, 0.167, 0) | 2.3423 | 2.3965 | 2.5820 | 4.7541 | 5.5433 | 5.8500 |
| (0.5, 0.333, 0.333) | 2.3559 | 2.4140 | 2.5820 | 5.3279 | 5.4464 | 5.6570 |
| (0.5, 0.5, 0.167) | 2.3710 | 2.4210 | 2.5818 | 5.3882 | 5.4813 | 5.7539 |
| (0.5, 0.5, 0) | 2.3710 | 2.4210 | 2.5817 | 5.3647 | 5.5360 | 5.7118 |
| (0.167, 0.167, −0.333) | 2.3375 | 2.4063 | 2.5815 | 4.7624 | 5.4995 | 5.8848 |
| (0.333, 0.333, 0.5) | 2.3515 | 2.4119 | 2.5811 | 5.1238 | 5.5847 | 5.6881 |
| (0.167, 0, −0.333) | 2.3303 | 2.4074 | 2.5810 | 4.7390 | 5.3240 | 5.9450 |
| (0.5, 0.333, 0.167) | 2.3573 | 2.4121 | 2.5809 | 5.3080 | 5.4814 | 5.6384 |
| (0.333, 0.333, −0.333) | 2.3546 | 2.4079 | 2.5805 | 5.0849 | 5.6266 | 5.7573 |
| (0.167, 0, 0.333) | 2.3262 | 2.4012 | 2.5803 | 4.8228 | 5.1507 | 5.9529 |
| (0, 0.167, 0.333) | 2.3312 | 2.4115 | 2.5801 | 4.8206 | 5.1512 | 5.9606 |
| (0.333, 0.333, 0.333) | 2.3504 | 2.4132 | 2.5799 | 5.2232 | 5.4836 | 5.5746 |
| (0.333, 0.5, 0) | 2.3620 | 2.4170 | 2.5799 | 5.3190 | 5.4832 | 5.6653 |
| (0.333, 0.5, 0.167) | 2.3620 | 2.4171 | 2.5799 | 5.3158 | 5.4973 | 5.6489 |
| (0.333, 0.5, 0.333) | 2.3619 | 2.4172 | 2.5799 | 5.3683 | 5.3913 | 5.7350 |
| (0.167, 0.333, −0.333) | 2.3436 | 2.4074 | 2.5797 | 4.9151 | 5.7159 | 5.7650 |
| (0.167, 0.167, 0.167) | 2.3351 | 2.4006 | 2.5796 | 4.8379 | 5.2986 | 5.8672 |
| (0.167, 0, 0.5) | 2.3243 | 2.4075 | 2.5794 | 4.8356 | 5.1285 | 5.9655 |
| (0.333, 0.167, −0.333) | 2.3338 | 2.3952 | 2.5794 | 4.9376 | 5.5566 | 5.7112 |
| (0.167, 0.167, 0.5) | 2.3313 | 2.4096 | 2.5791 | 4.8529 | 5.2653 | 5.8831 |
| (0, 0.333, −0.167) | 2.3399 | 2.4050 | 2.5790 | 4.8369 | 5.7879 | 5.8195 |
| (0.167, 0.333, −0.167) | 2.3454 | 2.4047 | 2.5790 | 4.9110 | 5.7282 | 5.7786 |
| (0.5, 0.333, 0) | 2.3603 | 2.4082 | 2.5790 | 5.3027 | 5.4576 | 5.6778 |
| (0.333, 0.167, −0.167) | 2.3383 | 2.3868 | 2.5788 | 4.9300 | 5.5865 | 5.6968 |
| (0.333, 0.333, −0.167) | 2.3563 | 2.4053 | 2.5785 | 5.1097 | 5.5798 | 5.7354 |
| (0.167, 0.333, 0.5) | 2.3402 | 2.4108 | 2.5784 | 4.9841 | 5.5302 | 5.6511 |
| (0.333, 0, −0.167) | 2.3259 | 2.3819 | 2.5784 | 4.8699 | 5.5545 | 5.6767 |
| (0.167, 0.167, 0.333) | 2.3300 | 2.4067 | 2.5782 | 4.9286 | 5.1436 | 5.8682 |
| (0.333, 0.167, 0.5) | 2.3293 | 2.4007 | 2.5781 | 5.0040 | 5.4253 | 5.6762 |
| (0, 0.333, 0) | 2.3378 | 2.4068 | 2.5780 | 4.8691 | 5.6443 | 5.7170 |
| (0.333, 0.333, 0.167) | 2.3520 | 2.4106 | 2.5780 | 5.3261 | 5.3762 | 5.5346 |
| (0.5, 0.333, −0.167) | 2.3618 | 2.4062 | 2.5780 | 5.3165 | 5.4142 | 5.7218 |
| (0.333, 0, 0) | 2.3284 | 2.3739 | 2.5779 | 4.8910 | 5.5124 | 5.6486 |
| (0.333, 0.333, 0) | 2.3550 | 2.4068 | 2.5773 | 5.1951 | 5.5051 | 5.6025 |
| (0.333, 0, −0.333) | 2.3200 | 2.3917 | 2.5772 | 4.9063 | 5.4496 | 5.6906 |
| (0.5, 0.167, 0.333) | 2.3277 | 2.3948 | 2.5772 | 5.1974 | 5.3933 | 5.5416 |
| (0.167, 0.333, 0) | 2.3435 | 2.4056 | 2.5771 | 4.9719 | 5.5741 | 5.6416 |
| (0.333, 0.167, 0) | 2.3376 | 2.3847 | 2.5770 | 4.9814 | 5.4827 | 5.6535 |
| (0.167, 0.333, 0.333) | 2.3391 | 2.4107 | 2.5767 | 5.1049 | 5.3202 | 5.5905 |
| (0.167, 0.5, 0) | 2.3438 | 2.4102 | 2.5766 | 5.1954 | 5.3759 | 5.7037 |
| (0.167, 0.5, 0.167) | 2.3442 | 2.4097 | 2.5766 | 5.1779 | 5.5000 | 5.5250 |
| (0.167, 0.5, 0.333) | 2.3437 | 2.4103 | 2.5765 | 5.1939 | 5.3821 | 5.6881 |
| (0, 0.333, 0.167) | 2.3346 | 2.4087 | 2.5763 | 4.9611 | 5.3971 | 5.6236 |
| (0.333, 0.167, 0.333) | 2.3286 | 2.3987 | 2.5763 | 5.1157 | 5.2674 | 5.6405 |
| (0.167, 0.333, 0.167) | 2.3407 | 2.4082 | 2.5761 | 5.0880 | 5.3472 | 5.5882 |
| (0.333, 0, 0.167) | 2.3233 | 2.3771 | 2.5761 | 4.9666 | 5.3485 | 5.6437 |
| (0.5, 0.167, 0.167) | 2.3314 | 2.3879 | 2.5761 | 5.1864 | 5.3919 | 5.5574 |
| (0.333, 0.167, 0.167) | 2.3324 | 2.3910 | 2.5758 | 5.0839 | 5.3129 | 5.6318 |
| (0, 0.333, 0.333) | 2.3334 | 2.4090 | 2.5757 | 5.0543 | 5.2459 | 5.5931 |
| (0.333, 0, 0.5) | 2.3161 | 2.3938 | 2.5753 | 4.9954 | 5.2900 | 5.6685 |
| (0, 0.5, 0.167) | 2.3351 | 2.4068 | 2.5751 | 5.1148 | 5.4125 | 5.5828 |
| (0.5, 0.167, 0) | 2.3358 | 2.3802 | 2.5750 | 5.1858 | 5.3570 | 5.6069 |
| (0, 0.5, 0) | 2.3345 | 2.4076 | 2.5749 | 5.1268 | 5.3419 | 5.7671 |
| (0.333, 0, 0.333) | 2.3174 | 2.3870 | 2.5749 | 5.0650 | 5.2012 | 5.6482 |
| (0.5, 0, 0.5) | 2.3114 | 2.3861 | 2.5743 | 5.1456 | 5.3555 | 5.5049 |
| (0.5, 0, 0.333) | 2.3137 | 2.3814 | 2.5742 | 5.1391 | 5.3592 | 5.5085 |
| (0.5, 0, 0.167) | 2.3188 | 2.3709 | 2.5738 | 5.1322 | 5.3394 | 5.5445 |
| (0.5, 0, 0) | 2.3219 | 2.3651 | 2.5737 | 5.1314 | 5.3220 | 5.5715 |

BoltzTraP2 returned 2.5874 eV for the valence band's top and 4.5964 eV for the conduction band's bottom. Their difference is a gap of 2.009 eV, against 1.976 eV in the run that relaxed the cell, which had rVV10 and other settings. A semilocal gap is too narrow, and a hybrid functional widens it by mixing in exact exchange. In separate runs in our DFT code, the dielectric-dependent hybrid of r²SCAN made this state's gap 2.948 eV wider than r²SCAN did, so for transport the two sides were moved that much further apart. That matters only for carriers that heat excites across it, and leaves the masses as they are.

A series can swing between its points, so 24 further k-points beside the edges were calculated and kept out of the fit:

| k | V1 calculated | V1 fitted | C1 calculated | C1 fitted |
| --- | --- | --- | --- | --- |
| (0.005, −0.012, −0.007) | 2.5874 | 2.5874 | 4.5969 | 4.5970 |
| (−0.026, −0.009, 0.019) | 2.5873 | 2.5873 | 4.5983 | 4.5989 |
| (−0.016, 0.032, −0.047) | 2.5872 | 2.5872 | 4.6008 | 4.6019 |
| (−0.068, 0.059, 0.038) | 2.5864 | 2.5864 | 4.6174 | 4.6214 |
| (0.005, −0.012, 0.159) | 2.5863 | 2.5863 | 4.6219 | 4.6219 |
| (−0.026, −0.009, 0.185) | 2.5858 | 2.5858 | 4.6282 | 4.6283 |
| (−0.016, 0.032, 0.12) | 2.5864 | 2.5864 | 4.6165 | 4.6170 |
| (−0.068, 0.059, 0.205) | 2.5843 | 2.5843 | 4.6595 | 4.6615 |
| (0.005, −0.012, 0.326) | 2.5837 | 2.5838 | 4.6986 | 4.6986 |
| (−0.026, −0.009, 0.352) | 2.5832 | 2.5833 | 4.7084 | 4.7089 |
| (−0.016, 0.032, 0.286) | 2.5838 | 2.5839 | 4.6862 | 4.6866 |
| (−0.068, 0.059, 0.371) | 2.5819 | 2.5820 | 4.7479 | 4.7503 |
| (0.005, 0.155, −0.007) | 2.5847 | 2.5847 | 4.6541 | 4.6557 |
| (−0.026, 0.158, 0.019) | 2.5844 | 2.5844 | 4.6604 | 4.6615 |
| (−0.016, 0.199, −0.047) | 2.5835 | 2.5835 | 4.6848 | 4.6812 |
| (−0.068, 0.226, 0.038) | 2.5819 | 2.5819 | 4.7351 | 4.7270 |
| (0.171, −0.012, −0.007) | 2.5846 | 2.5847 | 4.6758 | 4.6756 |
| (0.14, −0.009, 0.019) | 2.5855 | 2.5855 | 4.6531 | 4.6553 |
| (0.15, 0.032, −0.047) | 2.5852 | 2.5852 | 4.6578 | 4.6602 |
| (0.099, 0.059, 0.038) | 2.5859 | 2.5859 | 4.6415 | 4.6458 |
| (0.171, −0.012, −0.174) | 2.5834 | 2.5834 | 4.6840 | 4.6835 |
| (0.14, −0.009, −0.148) | 2.5845 | 2.5845 | 4.6563 | 4.6581 |
| (0.15, 0.032, −0.214) | 2.5836 | 2.5836 | 4.6756 | 4.6768 |
| (0.099, 0.059, −0.129) | 2.5857 | 2.5857 | 4.6324 | 4.6369 |

Over all the bands, weighted by how near each level is to its edge, the root mean square miss is 1.3 meV. The series doesn't overshoot the calculated edges.

### Valleys and band edges

A valley is a minimum of a band's distance from the gap. Minima with a barrier of under 15 meV between them count as one valley, which is placed at a point of symmetry if it holds one, and its depth is that of its lowest point. These lie within 0.3 eV of their edge. Copies are those that symmetry makes, less any that are joined in that way, and more copies or bands hold more carriers at the same energy.

| Carriers | k | Depth (eV) | Copies | Bands |
| --- | --- | --- | --- | --- |
| holes | (0, 0, 0) | 0.000 | 1 | 1 |
| holes | (0.5, 0.5, 0.5) | 0.166 | 1 | 1 |
| holes | (0.5, 0.5, 0.5) | 0.216 | 1 | 1 |
| electrons | (0, 0, 0) | 0.000 | 1 | 1 |

The highest valence band is 0.01 eV wide among the calculated points, and the lowest conduction band 0.79 eV.

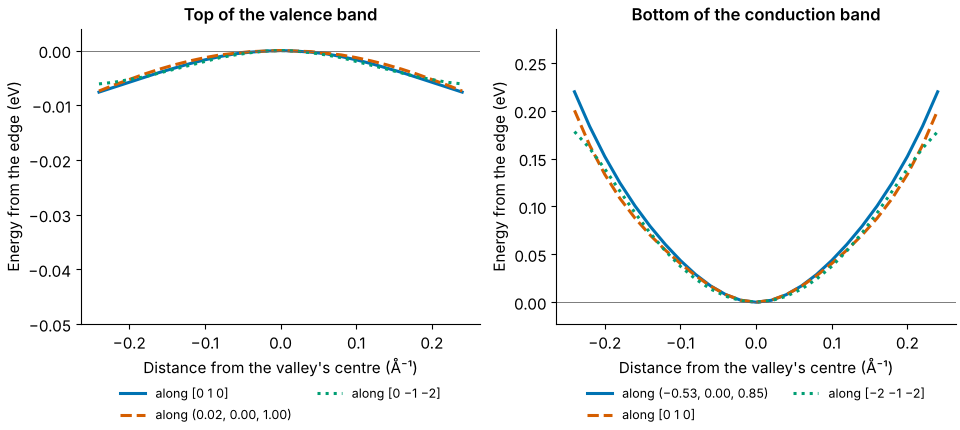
The interpolated bands of KTl2Zn12Ag6Au3F36 (F2) near each edge, in r²SCAN, along the three principal axes of that side's conductivity. Thick lines are the band at the edge, and thin ones any of the next three that come into view. The two panels have their own scales.

The band at the holes' edge, in eV from that edge, through k = (0, 0, 0):

| Distance (Å⁻¹) | Along [0 1 0] | Along (0.02, 0.00, 1.00) | Along [0 −1 −2] |
| --- | --- | --- | --- |
| −0.24 | −0.0076 | −0.0074 | −0.0061 |
| −0.22 | −0.0067 | −0.0063 | −0.0058 |
| −0.20 | −0.0058 | −0.0053 | −0.0053 |
| −0.18 | −0.0049 | −0.0043 | −0.0048 |
| −0.16 | −0.0040 | −0.0034 | −0.0041 |
| −0.14 | −0.0032 | −0.0026 | −0.0034 |
| −0.12 | −0.0024 | −0.0019 | −0.0027 |
| −0.10 | −0.0017 | −0.0013 | −0.0020 |
| −0.08 | −0.0011 | −0.0008 | −0.0013 |
| −0.06 | −0.0006 | −0.0005 | −0.0008 |
| −0.04 | −0.0003 | −0.0002 | −0.0004 |
| −0.02 | −0.0001 | −0.0001 | −0.0001 |
| 0.00 | 0.0000 | 0.0000 | 0.0000 |
| 0.02 | −0.0001 | −0.0001 | −0.0001 |
| 0.04 | −0.0003 | −0.0002 | −0.0004 |
| 0.06 | −0.0006 | −0.0005 | −0.0008 |
| 0.08 | −0.0011 | −0.0008 | −0.0013 |
| 0.10 | −0.0017 | −0.0013 | −0.0020 |
| 0.12 | −0.0024 | −0.0019 | −0.0027 |
| 0.14 | −0.0032 | −0.0026 | −0.0034 |
| 0.16 | −0.0040 | −0.0034 | −0.0041 |
| 0.18 | −0.0049 | −0.0043 | −0.0048 |
| 0.20 | −0.0058 | −0.0053 | −0.0053 |
| 0.22 | −0.0067 | −0.0063 | −0.0058 |
| 0.24 | −0.0076 | −0.0074 | −0.0061 |

Its rise is its mean move away from the gap at ±0.04 Å⁻¹, and a parabola has m/mₑ = 3.81 eV Å² × k² over that rise. These masses are the fitted series' at this one point, and the next section's average over all the warm carriers. A rise that is smaller than the fit's miss of 1.3 meV gives only a rough one.

| Along | Rise (meV) | Mass (mₑ) |
| --- | --- | --- |
| [0 1 0] | 0.30 | 20 |
| (0.02, 0.00, 1.00) | 0.20 | flat |
| [0 −1 −2] | 0.40 | 15 |

The band at the electrons' edge, in eV from that edge, through k = (0, 0, 0):

| Distance (Å⁻¹) | Along (−0.53, 0.00, 0.85) | Along [0 1 0] | Along [−2 −1 −2] |
| --- | --- | --- | --- |
| −0.24 | 0.2198 | 0.2004 | 0.1782 |
| −0.22 | 0.1838 | 0.1640 | 0.1608 |
| −0.20 | 0.1523 | 0.1336 | 0.1393 |
| −0.18 | 0.1247 | 0.1085 | 0.1161 |
| −0.16 | 0.1006 | 0.0878 | 0.0933 |
| −0.14 | 0.0793 | 0.0701 | 0.0723 |
| −0.12 | 0.0604 | 0.0545 | 0.0536 |
| −0.10 | 0.0436 | 0.0404 | 0.0375 |
| −0.08 | 0.0290 | 0.0277 | 0.0242 |
| −0.06 | 0.0170 | 0.0167 | 0.0137 |
| −0.04 | 0.0079 | 0.0079 | 0.0062 |
| −0.02 | 0.0020 | 0.0021 | 0.0016 |
| 0.00 | 0.0000 | 0.0000 | 0.0000 |
| 0.02 | 0.0020 | 0.0021 | 0.0016 |
| 0.04 | 0.0079 | 0.0079 | 0.0062 |
| 0.06 | 0.0170 | 0.0167 | 0.0137 |
| 0.08 | 0.0290 | 0.0277 | 0.0242 |
| 0.10 | 0.0436 | 0.0404 | 0.0375 |
| 0.12 | 0.0604 | 0.0545 | 0.0536 |
| 0.14 | 0.0793 | 0.0701 | 0.0723 |
| 0.16 | 0.1006 | 0.0878 | 0.0933 |
| 0.18 | 0.1247 | 0.1085 | 0.1161 |
| 0.20 | 0.1523 | 0.1336 | 0.1393 |
| 0.22 | 0.1838 | 0.1640 | 0.1608 |
| 0.24 | 0.2198 | 0.2004 | 0.1782 |

Its rises and masses are found in the same way.

| Along | Rise (meV) | Mass (mₑ) |
| --- | --- | --- |
| (−0.53, 0.00, 0.85) | 7.90 | 0.77 |
| [0 1 0] | 7.90 | 0.77 |
| [−2 −1 −2] | 6.20 | 0.98 |

### Effective masses

The mass that counts for conduction averages over every valley and band that the carriers occupy. With one time τ between collisions, σ = ne²τ/m, so the calculated σ/τ and n give the tensor 1/m without any knowledge of τ.

For holes at 300 K, BoltzTraP2 returned these densities and conductivities, with σ/τ in 10¹⁶ S/(m s):

| Fermi level into the band (eV) | Holes per cm³ | xx | xy | xz | yy | yz | zz |
| --- | --- | --- | --- | --- | --- | --- | --- |
| −0.310 | 1.18×10¹⁶ | 0.0000 | 0.0000 | 0.0000 | 0.0001 | 0.0000 | 0.0001 |
| −0.290 | 2.56×10¹⁶ | 0.0001 | 0.0000 | 0.0000 | 0.0001 | 0.0000 | 0.0001 |
| −0.270 | 5.54×10¹⁶ | 0.0002 | 0.0000 | 0.0000 | 0.0003 | 0.0000 | 0.0003 |
| −0.250 | 1.20×10¹⁷ | 0.0004 | 0.0000 | 0.0000 | 0.0007 | 0.0000 | 0.0007 |
| −0.230 | 2.60×10¹⁷ | 0.0009 | 0.0000 | 0.0000 | 0.0015 | 0.0000 | 0.0014 |
| −0.210 | 5.64×10¹⁷ | 0.0019 | 0.0000 | 0.0000 | 0.0032 | 0.0000 | 0.0031 |
| −0.190 | 1.22×10¹⁸ | 0.0042 | 0.0000 | 0.0000 | 0.0069 | 0.0000 | 0.0067 |
| −0.170 | 2.65×10¹⁸ | 0.0091 | 0.0000 | 0.0001 | 0.0150 | 0.0000 | 0.0144 |
| −0.150 | 5.74×10¹⁸ | 0.0196 | 0.0000 | 0.0002 | 0.0324 | 0.0000 | 0.0312 |
| −0.130 | 1.24×10¹⁹ | 0.0422 | 0.0000 | 0.0005 | 0.0700 | 0.0000 | 0.0672 |
| −0.110 | 2.67×10¹⁹ | 0.0905 | 0.0000 | 0.0010 | 0.1500 | 0.0000 | 0.1441 |
| −0.090 | 5.73×10¹⁹ | 0.1915 | 0.0000 | 0.0021 | 0.3175 | 0.0000 | 0.3049 |

Between those rows, the 1.0×10¹⁷ holes per cm³ of a net doping of 10¹⁷ have this σ/τ, in the same unit:

```
    0.000342     0.000000     0.000004
    0.000000     0.000567     0.000000
    0.000004     0.000000     0.000544
```

Dividing by ne²/mₑ = 0.2818, also in that unit, gives 1/m in 1/mₑ:

```
    0.00122     0.00000     0.00001
    0.00000     0.00201     0.00000
    0.00001     0.00000     0.00193
```

Its principal masses are over 30 along [0 −1 0], over 30 along (0.02, 0.00, 1.00) and over 30 along [0 −1 −2]. The conductivity mass of grains side by side is their harmonic mean, 582 mₑ, which says only that the band is flat and its carriers are localised. The Fermi level lies 0.255 eV from the edge, inside the gap, where one parabolic band of free electrons would hold 1.32×10¹⁵ per cm³. The density-of-states mass is therefore (1.00×10¹⁷/1.32×10¹⁵)^(2/3) = 17.9 mₑ.

With four different tenths of the k-points left out of the fit, though never the two at the edges, the conductivity mass is 582.9, 586.6, 581.7 and 583.2. Its largest change, 5.1 mₑ, is taken as the error from the sampling.

For electrons at 300 K, BoltzTraP2 returned these densities and conductivities, with σ/τ in 10¹⁶ S/(m s):

| Fermi level into the band (eV) | Electrons per cm³ | xx | xy | xz | yy | yz | zz |
| --- | --- | --- | --- | --- | --- | --- | --- |
| −0.200 | 1.01×10¹⁶ | 0.0277 | 0.0000 | −0.0016 | 0.0270 | 0.0000 | 0.0294 |
| −0.180 | 2.19×10¹⁶ | 0.0600 | 0.0000 | −0.0036 | 0.0586 | 0.0000 | 0.0636 |
| −0.160 | 4.75×10¹⁶ | 0.1300 | 0.0000 | −0.0077 | 0.1270 | 0.0000 | 0.1378 |
| −0.140 | 1.03×10¹⁷ | 0.2817 | 0.0000 | −0.0167 | 0.2750 | 0.0000 | 0.2985 |
| −0.120 | 2.22×10¹⁷ | 0.6095 | −0.0001 | −0.0361 | 0.5949 | −0.0001 | 0.6459 |
| −0.100 | 4.81×10¹⁷ | 1.3162 | −0.0002 | −0.0779 | 1.2843 | −0.0002 | 1.3946 |
| −0.080 | 1.03×10¹⁸ | 2.8306 | −0.0004 | −0.1672 | 2.7601 | −0.0004 | 2.9979 |
| −0.060 | 2.20×10¹⁸ | 6.0339 | −0.0007 | −0.3549 | 5.8752 | −0.0008 | 6.3850 |
| −0.040 | 4.62×10¹⁸ | 12.6375 | −0.0015 | −0.7369 | 12.2705 | −0.0016 | 13.3496 |
| −0.020 | 9.37×10¹⁸ | 25.6184 | −0.0027 | −1.4696 | 24.7456 | −0.0030 | 26.9745 |
| 0.000 | 1.80×10¹⁹ | 49.2399 | −0.0043 | −2.7491 | 47.1721 | −0.0050 | 51.5725 |
| +0.020 | 3.24×10¹⁹ | 87.9820 | −0.0053 | −4.7348 | 83.4057 | −0.0072 | 91.4885 |
| +0.040 | 5.35×10¹⁹ | 144.7140 | −0.0051 | −7.5098 | 135.8860 | −0.0068 | 149.3510 |
| +0.060 | 8.19×10¹⁹ | 219.6330 | −0.0059 | −11.2140 | 205.5220 | −0.0002 | 225.5420 |

Between those rows, the 1.0×10¹⁷ electrons per cm³ of a net doping of 10¹⁷ have this σ/τ, in the same unit:

```
    0.2740     0.0000    -0.0162
    0.0000     0.2674     0.0000
   -0.0162     0.0000     0.2903
```

Dividing by ne²/mₑ = 0.2818, also in that unit, gives 1/m in 1/mₑ:

```
    0.972     0.000    -0.058
    0.000     0.949     0.000
   -0.058     0.000     1.030
```

Its principal masses are 0.94 along (−0.52, 0.00, 0.85), 1.1 along [0 −1 0] and 1.1 along [−2 −1 −2]. The conductivity mass of grains side by side is their harmonic mean, 1.02 mₑ. The Fermi level lies 0.141 eV from the edge, inside the gap, where one parabolic band of free electrons would hold 1.08×10¹⁷ per cm³. The density-of-states mass is therefore (1.00×10¹⁷/1.08×10¹⁷)^(2/3) = 0.948 mₑ.

With four different tenths of the k-points left out of the fit, though never the two at the edges, the conductivity mass is 1.030, 1.015, 1.028 and 1.007. Its largest change, 0.013 mₑ, is taken as the error from the sampling. BoltzTraP2's four fits and sums, for both carriers, took 21 s on 4 CPUs (AMD EPYC).

Hotter carriers reach further from the edge, where a band is no longer a parabola and other valleys begin:

| Carriers | T (K) | Lightest | Middle | Heaviest | Conductivity mass | Density-of-states mass |
| --- | --- | --- | --- | --- | --- | --- |
| holes | 300 | over 30 | over 30 | over 30 | over 30 | 17.9 |
| holes | 600 | over 30 | over 30 | over 30 | over 30 | 10.3 |
| holes | 900 | over 30 | over 30 | over 30 | over 30 | 7.60 |
| electrons | 300 | 0.938 | 1.05 | 1.07 | 1.02 | 0.948 |
| electrons | 600 | 0.986 | 1.08 | 1.18 | 1.08 | 0.997 |
| electrons | 900 | 1.01 | 1.07 | 1.36 | 1.13 | 1.01 |

### The undoped crystal

A band holds carriers as N = 2(m kT/2πħ²)^(3/2) levels at its edge would, with m the density-of-states mass above. Heat then excites nᵢ = √(N_c N_v) exp(−E_g/2kT) of each kind. The gap is 2.009 + 2.948 = 4.957 eV, with the correction from the dielectric-dependent hybrid of r²SCAN, and is kept at its value for atoms at rest. Hybrids differ in how much exact exchange they mix in, and so in the gap. In the calculation of this polymorph's optics, HSE06 widens it by 3.164 − 1.885 = 1.279 eV. That would multiply nᵢ at 300 K by exp((2.948 − 1.279) eV/2kT), which is about 1.0×10¹⁴, and shows how uncertain nᵢ is.

| T (K) | N_c (per cm³) | N_v (per cm³) | E_g/2kT | nᵢ (per cm³) | Fermi level above the valence top (eV) |
| --- | --- | --- | --- | --- | --- |
| 300 | 2.32×10¹⁹ | 1.90×10²¹ | 95.87 | 4.84×10⁻²² | 2.535 |
| 600 | 7.07×10¹⁹ | 2.33×10²¹ | 47.94 | 0.617 | 2.569 |
| 900 | 1.33×10²⁰ | 2.73×10²¹ | 31.96 | 7.96×10⁶ | 2.596 |

### The Hall effect

With one kind of carrier alone, a Hall measurement gives n/r in place of the carriers' density n. With one time between collisions, the factor r is 1 for a single parabolic band, and departs from it where bands are warped or where light and heavy carriers conduct together. The sums were taken on a mesh of 75×63×45. For each carrier, S is the sum of v²(−∂f/∂E) along an axis, in 1/mₑ, and A is that of the slopes times the band's curvature in the plane of two axes, in 1/mₑ². For a field along axis 3, r₃ = A₁₂/(S₁S₂), and likewise for the others. None is given where the carriers would have to move along an axis with a mass over 3, since they would hop. A time that changes with energy would raise r. The fit and these sums took 10 s on 16 CPUs (AMD EPYC).

For electrons, axes 1, 2 and 3 lie along (−0.52, 0.00, 0.85), [0 −1 0] and [2 1 2].

| T (K) | Per cm³ | S₁ | S₂ | S₃ | A₂₃ | A₁₃ | A₁₂ | r₁ | r₂ | r₃ |
| --- | --- | --- | --- | --- | --- | --- | --- | --- | --- | --- |
| 300 | 10¹⁷ | 1.066 | 0.9491 | 0.9367 | 0.8869 | 0.9963 | 1.013 | 1.00 | 1.00 | 1.00 |
| 300 | 10¹⁹ | 1.057 | 0.9364 | 0.9344 | 0.8720 | 0.9845 | 0.9897 | 1.00 | 1.00 | 1.00 |
| 300 | 10²⁰ | 1.007 | 0.8866 | 0.9086 | 0.7951 | 0.9057 | 0.8910 | 0.99 | 0.99 | 1.00 |
| 600 | 10¹⁷ | 1.013 | 0.9236 | 0.8469 | 0.7645 | 0.8418 | 0.9355 | 0.98 | 0.98 | 1.00 |
| 600 | 10¹⁹ | 1.011 | 0.9226 | 0.8428 | 0.7589 | 0.8347 | 0.9322 | 0.98 | 0.98 | 1.00 |
| 600 | 10²⁰ | 0.9963 | 0.9238 | 0.8016 | 0.7154 | 0.7732 | 0.9197 | 0.97 | 0.97 | 1.00 |
| 900 | 10¹⁷ | 0.9845 | 0.9340 | 0.7418 | 0.6701 | 0.7055 | 0.9203 | 0.97 | 0.97 | 1.00 |
| 900 | 10¹⁹ | 0.9834 | 0.9343 | 0.7379 | 0.6664 | 0.7002 | 0.9196 | 0.97 | 0.97 | 1.00 |
| 900 | 10²⁰ | 0.9743 | 0.9390 | 0.7017 | 0.6342 | 0.6532 | 0.9161 | 0.96 | 0.96 | 1.00 |

### Limits

A mass's error bar is its largest change when a tenth of the k-points is left out of the fit. That covers the sampling alone, and not the functional or the model. Spin–orbit coupling is left out of F2-1, though heavy elements make up much of a band edge in the run that relaxed the cell, so that side's mass is uncertain. No Boltzmann mobility is given for holes. The holes' conductivity mass is over 3 electron masses, so they would go only about an atomic spacing between collisions, and band transport doesn't describe them. No Boltzmann mobility is given for electrons. It would need the static permittivity and the elastic constants of this cell from DFT. Whether the crystal can be doped is a question for its defects.

